# Simulated properties of ZnCr2CuI2Br8, polymorph F3

The nominal charges in ZnCr2CuI2Br8 are Zn +2, Cr +3, Cu +2, I -1 and Br -1. A structure search gave the polymorphs and their orderings their names. “The learned potential” is the interatomic potential of that search. Our DFT code, like VASP, is a plane-wave DFT code. r²SCAN+EpsX is a hybrid whose share of exact exchange is set by the crystal's calculated ε∞. These logs supplement a report on the compound, whose other calculations supply the inputs that aren't derived here.

F3-15, an ordering of polymorph F3, as relaxed in r²SCAN+rVV10 with no U, in fractional coordinates:
P1; a 9.815, b 11.801, c 11.807, α 107.1, β 112.5, γ 98.5
Zn 0.660 0.226 0.766
Zn 0.338 0.750 0.207
Zn 0.997 0.908 0.121
Cr 0.338 0.960 0.037
Cr 0.666 0.031 0.968
Cr 0.001 0.294 0.698
Cr 0.339 0.360 0.641
Cr 0.660 0.625 0.352
Cr 0.992 0.698 0.289
Cu 0.336 0.563 0.424
Cu 0.995 0.093 0.897
Cu 0.678 0.437 0.573
I 0.544 0.571 0.692
I 0.186 0.294 0.940
I 0.158 0.359 0.395
I 0.189 0.697 0.526
I 0.139 0.955 0.796
I 0.805 0.296 0.460
Br 0.506 0.956 0.259
Br 0.500 0.025 0.742
Br 0.467 0.437 0.314
Br 0.521 0.359 0.860
Br 0.484 0.619 0.128
Br 0.529 0.152 0.076
Br 0.474 0.839 0.926
Br 0.811 0.906 0.870
Br 0.203 0.085 0.145
Br 0.180 0.896 0.339
Br 0.151 0.762 0.989
Br 0.202 0.484 0.747
Br 0.135 0.169 0.587
Br 0.478 0.237 0.535
Br 0.871 0.423 0.807
Br 0.828 0.626 0.577
Br 0.826 0.703 0.068
Br 0.855 0.223 0.004
Br 0.806 0.102 0.653
Br 0.847 0.040 0.193
Br 0.856 0.818 0.401
Br 0.797 0.504 0.243
Br 0.128 0.573 0.182
Br 0.521 0.755 0.453
Zn has 5 or 6 Br at 2.48–2.95 Å (uncounted ones from 2.98); Cr has 6 I/Br at 2.51–2.76 Å; Cu has 5 or 6 I/Br at 2.47–3.00 Å (uncounted ones from 2.89).
By those neighbours, the Zn polyhedra share corners with one another and form isolated groups; the Cr polyhedra share edges with one another and form isolated groups; the Cu polyhedra share corners with one another and form isolated groups. All the bonds between cations and anions together form sheets.

F3-262, an ordering of polymorph F3, as relaxed in r²SCAN+rVV10 with no U, in fractional coordinates:
P1; a 9.801, b 11.803, c 11.811, α 107.2, β 98.0, γ 112.7
Zn 0.348 0.236 0.774
Zn 0.008 0.897 0.103
Zn 0.313 0.429 0.564
Cr 0.665 0.966 0.038
Cr 0.339 0.033 0.967
Cr 0.005 0.309 0.700
Cr 0.657 0.366 0.634
Cr 0.335 0.638 0.374
Cr 0.010 0.712 0.308
Cu 0.675 0.780 0.248
Cu 0.657 0.562 0.441
Cu 0.002 0.104 0.902
I 0.480 0.726 0.044
I 0.200 0.152 0.109
I 0.819 0.065 0.699
I 0.811 0.472 0.306
I 0.857 0.206 0.038
I 0.870 0.429 0.844
Br 0.509 0.260 0.971
Br 0.464 0.317 0.441
Br 0.519 0.671 0.567
Br 0.479 0.145 0.634
Br 0.524 0.857 0.376
Br 0.470 0.918 0.845
Br 0.529 0.076 0.159
Br 0.800 0.857 0.913
Br 0.824 0.590 0.630
Br 0.817 0.669 0.115
Br 0.852 0.013 0.233
Br 0.800 0.261 0.515
Br 0.523 0.471 0.764
Br 0.133 0.200 0.566
Br 0.158 0.414 0.369
Br 0.179 0.932 0.302
Br 0.150 0.000 0.776
Br 0.199 0.348 0.890
Br 0.149 0.813 0.961
Br 0.184 0.530 0.701
Br 0.142 0.598 0.184
Br 0.205 0.755 0.497
Br 0.870 0.817 0.431
Br 0.473 0.529 0.252
Zn has 6 I/Br at 2.48–2.85 Å; Cr has 6 I/Br at 2.50–2.74 Å; Cu has 5 or 6 I/Br at 2.43–2.88 Å.
By those neighbours, the Zn polyhedra share edges with one another and form isolated groups; the Cr polyhedra share edges with one another and form isolated groups; the Cu polyhedra share corners with one another and form isolated groups. All the bonds between cations and anions together form sheets.

F3-566, an ordering of polymorph F3, as relaxed in r²SCAN+rVV10 with no U, in fractional coordinates:
P1; a 9.869, b 11.736, c 11.794, α 106.4, β 97.8, γ 113.2
Zn 0.637 0.773 0.235
Zn 0.002 0.879 0.097
Zn 0.331 0.451 0.576
Cr 0.648 0.958 0.034
Cr 0.328 0.028 0.966
Cr 0.017 0.314 0.710
Cr 0.690 0.382 0.648
Cr 0.331 0.641 0.370
Cr 0.000 0.703 0.305
Cu 0.343 0.244 0.775
Cu 0.683 0.574 0.447
Cu 0.995 0.098 0.898
I 0.489 0.329 0.434
I 0.483 0.137 0.641
I 0.189 0.146 0.108
I 0.788 0.844 0.895
I 0.806 0.461 0.298
I 0.848 0.199 0.034
Br 0.477 0.734 0.034
Br 0.497 0.255 0.965
Br 0.524 0.676 0.561
Br 0.513 0.867 0.380
Br 0.461 0.919 0.843
Br 0.518 0.073 0.157
Br 0.847 0.087 0.708
Br 0.855 0.603 0.647
Br 0.813 0.659 0.110
Br 0.829 0.997 0.232
Br 0.820 0.268 0.523
Br 0.882 0.420 0.836
Br 0.542 0.479 0.766
Br 0.152 0.210 0.580
Br 0.165 0.416 0.373
Br 0.160 0.931 0.306
Br 0.136 0.991 0.779
Br 0.210 0.353 0.896
Br 0.152 0.805 0.967
Br 0.195 0.538 0.710
Br 0.139 0.602 0.183
Br 0.192 0.744 0.495
Br 0.852 0.794 0.433
Br 0.461 0.541 0.233
Zn has 6 I/Br at 2.46–2.96 Å; Cr has 6 I/Br at 2.47–2.76 Å; Cu has 5 or 6 I/Br at 2.45–2.92 Å (uncounted ones from 2.93).
By those neighbours, the Zn polyhedra share edges with one another and form isolated groups; the Cr polyhedra share edges with one another and form isolated groups; the Cu polyhedra share edges with one another and form isolated groups. All the bonds between cations and anions together form sheets.

F3-1, one ordering of polymorph F3, as relaxed in r²SCAN+rVV10 with no U, in fractional coordinates:
P1; a 9.791, b 11.799, c 11.813, α 107.3, β 112.5, γ 98.0
Zn 0.666 0.238 0.787
Zn 0.015 0.093 0.888
Zn 0.979 0.888 0.087
Cr 0.327 0.961 0.019
Cr 0.666 0.030 0.963
Cr 0.010 0.293 0.707
Cr 0.342 0.363 0.644
Cr 0.665 0.628 0.361
Cr 0.990 0.695 0.286
Cu 0.318 0.760 0.219
Cu 0.340 0.563 0.427
Cu 0.669 0.427 0.575
I 0.508 0.964 0.264
I 0.468 0.626 0.122
I 0.161 0.360 0.398
I 0.195 0.702 0.526
I 0.851 0.628 0.603
I 0.808 0.289 0.467
Br 0.502 0.032 0.740
Br 0.534 0.552 0.683
Br 0.474 0.437 0.320
Br 0.518 0.367 0.867
Br 0.526 0.152 0.069
Br 0.470 0.839 0.916
Br 0.802 0.900 0.858
Br 0.191 0.092 0.122
Br 0.180 0.295 0.929
Br 0.174 0.890 0.323
Br 0.134 0.771 0.976
Br 0.152 0.957 0.796
Br 0.199 0.485 0.746
Br 0.144 0.171 0.594
Br 0.482 0.235 0.542
Br 0.872 0.418 0.814
Br 0.817 0.692 0.062
Br 0.854 0.225 0.008
Br 0.826 0.096 0.664
Br 0.849 0.031 0.182
Br 0.861 0.819 0.405
Br 0.798 0.504 0.247
Br 0.129 0.572 0.182
Br 0.531 0.753 0.470
Zn has 6 Br at 2.47–2.90 Å; Cr has 6 I/Br at 2.50–2.75 Å; Cu has 5 I/Br at 2.49–2.89 Å (uncounted ones from 2.94).
By those neighbours, the Zn polyhedra share edges with one another and form isolated groups; the Cr polyhedra share edges with one another and form isolated groups; the Cu polyhedra share corners with one another and form isolated groups. All the bonds between cations and anions together form sheets.

A calculation below may use another cell or other axes, or relax the structure again.

## Magnetism of ZnCr2CuI2Br8, polymorph F3

These runs look for the magnetic ground state. They fix a Hubbard U, try several fillings of the open shells, and go on to compare spin orders where there are any to compare.

Starting structure, polymorph F3 (state F3-1), as r²SCAN+rVV10 relaxed it
atoms  volume (Å³ an atom)
42     27.465

Our DFT code, linear response in r²SCAN+U, polymorph F3, in a first state, with U in = Cr 4.0 eV, Cu 4.0 eV, cell repeated 1×1×1
Crystal: 42 atoms, lattice volume = 1153.523 Å³
Cr (atom 0 and its equivalents): n₀ = 4.5077, χ₀ = -0.3382 eV⁻¹, χ = -0.1500 eV⁻¹, U = 3.710 eV
Cr (atom 1 and its equivalents): n₀ = 4.4783, χ₀ = -0.3351 eV⁻¹, χ = -0.1498 eV⁻¹, U = 3.694 eV
Cr (atom 2 and its equivalents): n₀ = 4.5060, χ₀ = -0.3378 eV⁻¹, χ = -0.1501 eV⁻¹, U = 3.704 eV
Cr (atom 3 and its equivalents): n₀ = 4.5106, χ₀ = -0.3413 eV⁻¹, χ = -0.1503 eV⁻¹, U = 3.723 eV
Cr (atom 4 and its equivalents): n₀ = 4.5417, χ₀ = -0.3382 eV⁻¹, χ = -0.1496 eV⁻¹, U = 3.728 eV
Cr (atom 5 and its equivalents): n₀ = 4.5099, χ₀ = -0.3415 eV⁻¹, χ = -0.1503 eV⁻¹, U = 3.723 eV
Cu (atom 6 and its equivalents): n₀ = 9.6698, χ₀ = -0.1488 eV⁻¹, χ = -0.0887 eV⁻¹, U = 4.556 eV
Cu (atom 7 and its equivalents): n₀ = 9.6466, χ₀ = -0.1402 eV⁻¹, χ = -0.0882 eV⁻¹, U = 4.210 eV
(the other sites' lines are left out, though they count in each element's mean)

Our DFT code, linear response in r²SCAN+U, polymorph F3, in the lowest state of the search below, with U in = Cr 3.71 eV, Cu 4.36 eV, cell repeated 1×1×1
Crystal: 42 atoms, lattice volume = 1153.523 Å³
Cr (atom 0 and its equivalents): n₀ = 4.5116, χ₀ = -0.3436 eV⁻¹, χ = -0.1514 eV⁻¹, U = 3.695 eV
Cr (atom 1 and its equivalents): n₀ = 4.4831, χ₀ = -0.3394 eV⁻¹, χ = -0.1509 eV⁻¹, U = 3.680 eV
Cr (atom 2 and its equivalents): n₀ = 4.5100, χ₀ = -0.3433 eV⁻¹, χ = -0.1515 eV⁻¹, U = 3.689 eV
Cr (atom 3 and its equivalents): n₀ = 4.5144, χ₀ = -0.3467 eV⁻¹, χ = -0.1517 eV⁻¹, U = 3.708 eV
Cr (atom 4 and its equivalents): n₀ = 4.5449, χ₀ = -0.3454 eV⁻¹, χ = -0.1513 eV⁻¹, U = 3.714 eV
Cr (atom 5 and its equivalents): n₀ = 4.5137, χ₀ = -0.3470 eV⁻¹, χ = -0.1518 eV⁻¹, U = 3.707 eV
Cu (atom 6 and its equivalents): n₀ = 9.6800, χ₀ = -0.1454 eV⁻¹, χ = -0.0868 eV⁻¹, U = 4.647 eV
Cu (atom 7 and its equivalents): n₀ = 9.6554, χ₀ = -0.1375 eV⁻¹, χ = -0.0866 eV⁻¹, U = 4.278 eV
(the other sites' lines are left out, though they count in each element's mean)

U by element, polymorph F3. The U used comes from the state before the last search, as the mean over that element's sites, and the last column is how far it moves when recalculated in that search's lowest state
element  U used (eV)  from             change (eV)
Cr       3.71         linear response  -0.01
Cu       4.36         linear response  0.08

Occupation-matrix control in r²SCAN+U, polymorph F3, Cr with 3 electrons: 12 of 12 starts converged, and the lowest 10 end within 1 meV an ion of each other
above lowest (eV an ion)  gap (eV)  moments (μB)
0.0000                    0.44      Cr |m| 3.10 to 3.18 Cu |m| 0.33 to 0.36 Br |m| 0.00 to 0.11

Occupation-matrix control in r²SCAN+U, polymorph F3, Cu with 9 electrons: 5 of 5 starts converged (the shell has 5 high-spin fillings), and the lowest 5 are listed
start                                  above lowest (eV an ion)  gap (eV)  moments (μB)
↑ z2 xz yz x2-y2 xy, ↓ z2 xz yz x2-y2  0.0000                    0.49      Cr |m| 3.09 to 3.20 Cu |m| 0.31 to 0.35 Br |m| 0.06 to 0.13 I |m| 0.21 to 0.23
↑ z2 xz yz x2-y2 xy, ↓ z2 xz x2-y2 xy  0.0139                    0.54      Cr |m| 3.09 to 3.20 Cu |m| 0.31 to 0.36 Br |m| 0.00 to 0.13 I |m| 0.03 to 0.22
↑ z2 xz yz x2-y2 xy, ↓ xz yz x2-y2 xy  0.0355                    0.50      Cr |m| 3.10 to 3.19 Cu |m| 0.31 to 0.36 Br |m| 0.00 to 0.12 I |m| 0.02 to 0.22
↑ z2 xz yz x2-y2 xy, ↓ z2 yz x2-y2 xy  0.0355                    0.50      Cr |m| 3.10 to 3.19 Cu |m| 0.31 to 0.36 Br |m| 0.00 to 0.12 I |m| 0.02 to 0.22
↑ z2 xz yz x2-y2 xy, ↓ z2 xz yz xy     0.0594                    0.44      Cr |m| 3.10 to 3.18 Cu |m| 0.33 to 0.36 Br |m| 0.00 to 0.11

U-ramping in r²SCAN+U, polymorph F3
share of U  E (eV)         gap (eV)
0           -162398.11868  0.476
0.1         -162396.69011  0.491
0.2         -162395.2778   0.5
0.4         -162392.50282  0.499
0.6         -162389.79636  0.487
0.8         -162387.16296  0.467
1           -162384.60879  0.44

The routes to the ground state at that U, polymorph F3. Each is named for its start, which the run is free to leave. The fillings tried have the nominal charge's count of electrons, or one within an electron of it. Where none of them beat the state that the search began with, an element's lowest filling is that state's
route                          E (eV)         gap (eV)  moments (μB)
lowest of all                  -162384.78703  0.49      Cr +3.15,+3.09,+3.14,+3.15,+3.20,+3.15 Cu -0.31,-0.35,-0.33 Br |m| 0.06 to 0.13 I -0.22,-0.23,-0.21,-0.22,-0.23,-0.23
each element's lowest filling  -162384.60878  0.44      Cr +3.14,+3.10,+3.13,+3.14,+3.18,+3.14 Cu +0.33,+0.36,+0.35 Br |m| 0.00 to 0.11
Our code's search              -162384.78703  0.49      Cr +3.15,+3.09,+3.14,+3.15,+3.20,+3.15 Cu -0.31,-0.35,-0.33 Br |m| 0.06 to 0.13 I -0.22,-0.23,-0.21,-0.22,-0.23,-0.23
U-ramping                      -162384.60879  0.44      Cr +3.14,+3.10,+3.13,+3.14,+3.18,+3.14 Cu +0.33,+0.36,+0.35 Br |m| 0.00 to 0.11

Unlike fillings after relaxation of the cell and atoms in r²SCAN+U+D4, polymorph F3. The spin orders are calculated on filling 1
state      atoms  volume (Å³ an atom)  space group  E (eV)         gap (eV)  moments (μB)
filling 1  42     28.12                P1           -162389.52475  0.449     Cr +3.20,+3.15,+3.20,+3.20,+3.25,+3.20 Cu +0.33,+0.36,+0.35 Br |m| 0.00 to 0.12
filling 2  42     28.1                 P1           -162388.12475  0.465     Cr +3.20,+3.15,+3.20,+3.20,+1.03,+3.20 Cu +0.33,+0.36,+0.35 Br |m| 0.00 to 0.12 I +0.05,+0.12,+0.04,+0.04,+0.13,+0.06
filling 3  42     27.895               P1           -162381.74664  0.488     Cr +1.16,+1.11,+1.16,+1.17,+1.22,+1.15 Cu +0.32,+0.35,+0.34

The same in HSE06+D4, polymorph F3
state      E (eV)         gap (eV)  moments (μB)
filling 1  -162080.51658  1.364     Cr +2.99,+2.97,+2.99,+2.99,+3.01,+2.99 Cu +0.47,+0.49,+0.49
filling 2  -162079.41959  1.385     Cr +2.99,+2.97,+2.99,+2.99,+1.03,+2.99 Cu +0.47,+0.49,+0.48
filling 3  -162073.80972  1.38      Cr +1.02,+1.00,+1.02,+1.02,+1.03,+1.01 Cu +0.46,+0.48,+0.47 I +0.10,+0.08,+0.09,+0.07,+0.10,+0.10

The primitive cell to which the supercells and wavevectors below refer, and its spins, polymorph F3
a =   9.8848   0.0105   0.0120  (Å; length 9.885)
b =  -1.6553  11.7257   0.0326  (Å; length 11.842)
c =  -4.5902  -4.2266  10.1700  (Å; length 11.932)
element  fractional position   moment (μB)
Cr       0.3278 0.9611 0.0184  +3.20
Cr       0.6677 0.0307 0.9631  +3.15
Cr       0.0084 0.2919 0.7066  +3.20
Cr       0.3417 0.3636 0.6435  +3.20
Cr       0.6651 0.6284 0.3609  +3.25
Cr       0.9904 0.6954 0.2858  +3.20
Cu       0.3187 0.7602 0.2191  +0.33
Cu       0.3397 0.5637 0.4267  +0.36
Cu       0.6669 0.4265 0.5739  +0.35

Collinear spin orders in r²SCAN+U, polymorph F3: the lowest 14 of 32, each against parallel spins in its own supercell (rows of the matrix on the primitive cell)
supercell    spins      above parallel (meV a primitive cell)  gap (eV)
100/010/001  uuuuuuddd  -178.982                               0.51
100/010/001  uuuuuudud  -135.052                               0.55
100/010/001  uuddddduu  -130.924                               0.50
100/010/001  uuuuuddud  -117.124                               0.57
100/010/001  uuduuuddu  -116.329                               0.56
100/010/001  uuuuuuudd  -112.986                               0.47
100/010/001  uudduddud  -104.698                               0.53
100/010/001  uuuddduuu  -88.054                                0.52
100/010/001  uuuuddudu  -86.189                                0.53
100/010/001  uuddduuuu  -84.899                                0.53
100/010/001  udududdud  -83.465                                0.58
100/010/001  uuuuduudu  -79.936                                0.52
100/010/001  uuuduuduu  -67.473                                0.51
100/010/001  uduudduud  -61.928                                0.54

The order that is called the lowest from here on, polymorph F3
uuuuuuddd in 100/010/001

Heisenberg fit, E = −Σ J s·s′ over pairs of unit spins within 7.0 Å, polymorph F3: 32 orders, rms energy 76.760 meV, rms miss of an order that is left out 7.249 meV
pair   distance (Å)  pairs a cell  J (meV)         error (meV)
Cr–Cr  3.69–3.70     3             12.917          0.866
Cr–Cr  6.39–6.49     2             not determined
Cr–Cr  6.50–6.59     6             0.589           0.462
Cr–Cr  6.62–6.62     1             not determined
Cr–Cr  6.78–6.86     2             not determined
Cr–Cr  6.93–6.93     1             not determined
Cr–Cu  3.63–3.66     3             -1.768          0.701
Cr–Cu  3.86–3.95     3             -13.633         0.646
Cr–Cu  3.97–3.99     3             -12.967         0.544
Cr–Cu  6.20–6.20     1             not determined
Cr–Cu  6.35–6.35     1             not determined
Cr–Cu  6.47–6.56     3             -0.224          0.497
Cr–Cu  6.57–6.65     4             not determined
Cu–Cu  3.84–3.87     2             -1.357          0.873
Cu–Cu  6.91–6.92     1             not determined

Our DFT code, HSE06, polymorph F3, the lowest order, run in supercell 100/010/001
Crystal: 42 atoms, lattice volume = 1181.034 Å³
Magnetization: 15.0000 μB (231.0000 up, 216.0000 down)
Absolute magnetization: 25.7411 μB (∫|ρ↑−ρ↓|, with the PAW one-centre terms)
E sigma→0 (E₀):  -162068.827828 eV

Our DFT code, HSE06, polymorph F3, a rival (uuuuuudud in 100/010/001), run in supercell 100/010/001
Crystal: 42 atoms, lattice volume = 1181.034 Å³
Magnetization: 17.0000 μB (232.0000 up, 215.0000 down)
Absolute magnetization: 25.5026 μB (∫|ρ↑−ρ↓|, with the PAW one-centre terms)
E sigma→0 (E₀):  -162068.797371 eV

That rival above the lowest order, polymorph F3. It is the closest among the orders that fit one supercell with the lowest, kept their moments before the hybrid and differ from it in the fitted pairs' alignments. The hybrid's difference is rounded to a hundredth of a meV
functional  meV a primitive cell
r²SCAN+U    43.931
HSE06       30.460

Classical Monte Carlo on the fitted couplings, without anisotropy, polymorph F3. Those that aren't determined keep the damped fit's own values. The order parameter m is the root of the spins' share in their strongest wavevector, and the other columns are the largest cell's. χ is from the net moment's mean square with nothing subtracted, so in a cell with a net moment it grows with the cell
T (K)  m, 576 spins  m, 1296 spins  m, 4608 spins  C (k_B a spin)  χ (μB/T a spin)  net moment / saturation  wavevector
7.82   0.885         0.880          0.877          0.99            413              0.786                    0 0 0
10     0.853         0.846          0.845          1.10            300              0.757                    0 0 0
12.8   0.791         0.785          0.788          1.21            203              0.706                    0 0 0
17     0.717         0.722          0.686          1.14            116              0.615                    0 0 0
21.1   0.634         0.623          0.609          1.03            73.6             0.544                    0 0 0
27.9   0.425         0.301          0.261          0.99            10               0.228                    0 0 0
37.1   0.315         0.226          0.137          1.02            0.913            0.075                    0 0.125 0.125
49.2   0.265         0.185          0.110          0.96            0.213            0.041                    0 0 0.125
60.9   0.244         0.172          0.100          0.84            0.104            0.032                    0 0.125 0.125

Peaks in that Monte Carlo, polymorph F3
spins  peak of m's variance (K)  maximum of smoothed C (K)  its height (k_B a spin)
576    26.71                     27.9                       1.17
1296   29.12                     26                         1.25
4608   25.52                     26                         1.21
peak of m's variance for 8 sets of couplings drawn from the fit's errors, each cooled through half as many temperatures, 576 spins (K): 29.48, 8.38, 27.8, 38.6, 5.88, 4.74, 25.08, 17.85
their standard deviation (K): 12.5
m at the lowest temperature (2 K), from the smallest cell to the largest: 0.971, 0.971, 0.970
the largest cell's strongest wavevector at the 33 temperatures below the peak: 0 0 0 at 33
its highest m there: 0.970

The lowest order after its own relaxation in r²SCAN+U+D4, polymorph F3
state         atoms  volume (Å³ an atom)  space group  E (eV)        gap (eV)  moments (μB)
lowest order  42     28.071               P1           -162389.7085  0.501     Cr +3.21,+3.15,+3.20,+3.22,+3.27,+3.22 Cu -0.31,-0.35,-0.33 Br |m| 0.06 to 0.14 I -0.23,-0.24,-0.22,-0.23,-0.24,-0.24



Our DFT code, the lowest of the runs with spin–orbit coupling, polymorph F3. Fully relativistic potentials give this energy a zero of its own.
r²SCAN+U gives a shell that isn't half full too little orbital moment, in an f shell by several times, so its orbital and total moments here are unreliable
Magnetization: |M| = 15.1864 μB,  M = (+3.9400, -4.0152, +14.1061) μB
E sigma→0 (E₀):  -162212.967236 eV
--- Hubbard shell moments (per corrected site; Tr N in electrons; μ in μ_B) ---
  shell 0 (Cr): Tr N=4.4976  μ_S=(+0.9045, -0.9216, +3.2356)  μ_L=(-0.0004, +0.0035, -0.0008)  μ=(+0.9041, -0.9181, +3.2348)
  shell 1 (Cr): Tr N=4.4632  μ_S=(+0.8804, -0.8971, +3.1496)  μ_L=(+0.0003, +0.0006, +0.0018)  μ=(+0.8807, -0.8965, +3.1514)
  shell 2 (Cr): Tr N=4.4955  μ_S=(+0.9011, -0.9192, +3.2253)  μ_L=(-0.0012, +0.0026, -0.0003)  μ=(+0.8999, -0.9166, +3.2250)
  shell 3 (Cr): Tr N=4.4989  μ_S=(+0.9074, -0.9232, +3.2441)  μ_L=(-0.0011, +0.0025, -0.0025)  μ=(+0.9063, -0.9207, +3.2415)
  shell 4 (Cr): Tr N=4.5320  μ_S=(+0.9273, -0.9439, +3.3150)  μ_L=(-0.0029, +0.0054, -0.0043)  μ=(+0.9243, -0.9385, +3.3107)
  (the other shells' lines are left out)

Classical Monte Carlo on the fitted couplings, with an anisotropy of 0.0000, 1.5728, 2.7167 meV a spin (the principal values over the cell's 9 spins), polymorph F3. Those that aren't determined keep the damped fit's own values. The order parameter m is the root of the spins' share in their strongest wavevector, and the other columns are the largest cell's. χ is from the net moment's mean square with nothing subtracted, so in a cell with a net moment it grows with the cell
T (K)  m, 576 spins  m, 1296 spins  m, 4608 spins  C (k_B a spin)  χ (μB/T a spin)  net moment / saturation  wavevector
13.1   0.932         0.931          0.794          1.23            17.5             0.209                    0 0.125 0.125
17.4   0.906         0.906          0.772          1.11            12.4             0.203                    0 0.125 0.125
21.6   0.879         0.879          0.749          1.55            9.35             0.197                    0 0.125 0.125
28.8   0.825         0.816          0.701          1.22            6.18             0.184                    0 0.125 0.125
38.3   0.706         0.702          0.557          1.81            0.665            0.064                    0 0.125 0.125
50     0.298         0.218          0.134          1.51            0.467            0.060                    0 0.375 0.375
63.3   0.249         0.179          0.103          1.09            0.107            0.033                    0 0.125 0.125
78.5   0.233         0.163          0.092          0.90            0.0594           0.027                    0 0.125 0

Peaks in that Monte Carlo, polymorph F3
spins  peak of m's variance (K)  maximum of smoothed C (K)  its height (k_B a spin)
576    41.89                     41.2                       1.82
1296   44.33                     44.2                       1.49
4608   41.35                     41.2                       2.16
peak of m's variance for 8 sets of couplings drawn from the fit's errors, each cooled through half as many temperatures, 576 spins (K): 48.68, 37.82, 41.6, 54.3, 38.67, 29.41, 43.52, 33.64
their standard deviation (K): 7.99
m at the lowest temperature (2 K), from the smallest cell to the largest: 0.990, 0.990, 0.845
the largest cell's strongest wavevector at the 40 temperatures below the peak: 0 0.125 0.125 at 40
its highest m there: 0.845

Our DFT code, high-frequency dielectric tensor by linear response in HSE06, polymorph F3, and the hybrid's share of exact exchange
  5.254    0.099   -0.039
  0.099    4.803   -0.467
 -0.039   -0.467    4.252
3 / trace = 3 / 14.309 = 0.21
Our DFT code warned that the k-mesh looks too coarse for this response.

On the structure relaxed in r2SCAN+EpsX+D4, polymorph F3 (42 atoms, P1, 27.667 Å³ an atom). The gaps are between the points of a coarse k-mesh, and so are upper limits
method and order                E (eV)         gap (eV)  net moment (μB)  moments (μB)
r2SCAN+EpsX+D4, lowest order    -162379.02676  2.085     15.0             Cr +2.95,+2.92,+2.94,+2.95,+2.98,+2.95 Cu -0.49,-0.51,-0.50 I -0.15,-0.15,-0.14,-0.15,-0.15,-0.15
r2SCAN+EpsX+D4, parallel spins  -162378.89218  2.088     21.0             Cr +2.94,+2.92,+2.94,+2.94,+2.96,+2.94 Cu +0.51,+0.52,+0.52
HSE06+D4, lowest order          -162080.95131  1.396     15.0             Cr +2.94,+2.91,+2.94,+2.94,+2.97,+2.94 Cu -0.45,-0.47,-0.47 I -0.15,-0.16,-0.15,-0.15,-0.15,-0.15

The lowest order's own cell after that relaxation, and its moments over 0.3 μB, polymorph F3
a =   9.7877  -0.0126  -0.0057  (Å; length 9.788)
b =  -1.6665  11.7423   0.0868  (Å; length 11.860)
c =  -4.5533  -4.1757  10.0845  (Å; length 11.827)
element  fractional position   moment (μB)
Cr       0.3280 0.9618 0.0192  +2.95
Cr       0.6665 0.0301 0.9630  +2.92
Cr       0.0087 0.2924 0.7059  +2.94
Cr       0.3412 0.3632 0.6427  +2.95
Cr       0.6652 0.6282 0.3606  +2.98
Cr       0.9911 0.6951 0.2869  +2.95
Cu       0.3180 0.7602 0.2186  -0.49
Cu       0.3412 0.5637 0.4284  -0.51
Cu       0.6683 0.4270 0.5744  -0.50

### Limits

An order is the lowest only among the collinear ones that were tried, and on the one state of the open shells that they started from. Any temperature is for classical spins with fitted couplings. For an open f shell that isn't half filled, those leave out the shell's large anisotropy, and the temperature is no prediction.

## Charges and bonding of ZnCr2CuI2Br8 in polymorph F3

Values are weighted means over 3 orderings of this polymorph, ordering F3-15 (P1) (46%), ordering F3-262 (P1) (31%) and ordering F3-566 (P1) (15%), which together stand for 92% of its weight at 300 K. Each one's share includes the orderings that it stands for, which have no DFT of their own.

Bader's analysis divides space at the surfaces across which the electron density has no gradient, so that each nucleus has a basin. The basins were found in the density of all electrons, rebuilt from the projector-augmented waves, with the weights of Yu and Trinkle in critic2. The smooth valence density was then added up in them, since a grid can't resolve the cusps at the nuclei.

### Ordering F3-15 (P1)

The cell has 42 atoms, and these vectors in Å, which fix the axes x, y and z and all fractional coordinates: a₁ = (9.8152, 0.0015, -0.0136); a₂ = (-4.5232, 10.9060, 0.0550); a₃ = (-1.7194, -4.5239, 10.7628). The density is that of r²SCAN+rVV10 in VASP at 600 eV, on a 2×2×2 mesh of k-points, and is tabulated on a grid of 180×200×200 points. A Hubbard U − J of 2.2 eV on the d shell of Cr is added, as calculated in VASP for this composition, chosen within the range tried to match HSE06's moment, and the structure is kept as it was relaxed, without a U and with the relaxation's own spins. The spins are parallel, as in the relaxation, which need not be the lowest order.

```
       N       E                     dE             d eps       ncg     rms          rms(c)
DAV:   1     0.685095459675E+04    0.68510E+04   -0.13679E+05  8080   0.203E+03
DAV:   2     0.127775259688E+04   -0.55732E+04   -0.52614E+04 10288   0.824E+02
DAV:   3    -0.327805560864E+03   -0.16056E+04   -0.15051E+04 13544   0.518E+02
DAV:   4    -0.671509731100E+03   -0.34370E+03   -0.32189E+03 14848   0.307E+02
DAV:   5    -0.739117852053E+03   -0.67608E+02   -0.65046E+02 14848   0.144E+02
DAV:   6    -0.752403071899E+03   -0.13285E+02   -0.12891E+02 14848   0.931E+01    0.514E+01
DAV:   7    -0.634073956469E+03    0.11833E+03   -0.14653E+02 13712   0.107E+02    0.257E+01
DAV:   8    -0.639594587015E+03   -0.55206E+01   -0.31238E+01 14728   0.398E+01    0.246E+01
DAV:   9    -0.641357990915E+03   -0.17634E+01   -0.88078E+00 14344   0.215E+01    0.167E+01
DAV:  10    -0.642149025217E+03   -0.79103E+00   -0.26832E+00 13992   0.146E+01    0.112E+01
DAV:  11    -0.642322849962E+03   -0.17382E+00   -0.32360E+00 14464   0.109E+01    0.392E+00
DAV:  12    -0.642574839438E+03   -0.25199E+00   -0.62951E-01 13968   0.808E+00    0.191E+00
DAV:  13    -0.642588755199E+03   -0.13916E-01   -0.11279E-01 14792   0.265E+00    0.153E+00
DAV:  14    -0.642590376756E+03   -0.16216E-02   -0.38620E-02 14344   0.177E+00    0.699E-01
DAV:  15    -0.642589886232E+03    0.49052E-03   -0.21858E-02 14648   0.851E-01    0.425E-01
DAV:  16    -0.642589631510E+03    0.25472E-03   -0.65556E-03 14528   0.661E-01    0.248E-01
DAV:  17    -0.642589922129E+03   -0.29062E-03   -0.15037E-03 13752   0.394E-01    0.152E-01
DAV:  18    -0.642589957418E+03   -0.35289E-04   -0.42968E-04 12048   0.158E-01    0.114E-01
DAV:  19    -0.642589954998E+03    0.24203E-05   -0.18630E-04 10032   0.136E-01    0.596E-02
DAV:  20    -0.642589912540E+03    0.42458E-04   -0.42737E-05  7064   0.757E-02    0.224E-02
DAV:  21    -0.642589905803E+03    0.67363E-05   -0.73305E-05  8664   0.537E-02
   1 F= -.64258991E+03 E0= -.64258991E+03  d E =-.469637E-21  mag=    20.9999
```

This is critic2's table, with the atoms in order of atomic number. Volumes are in bohr³, each of 0.14818 Å³. The last column has the valence electrons in each basin, and the columns cp, ncp and mult, which label the sites, aren't used. Nor are Pop and Lap, the sums of the whole density and its Laplacian, which the cusps spoil.

```
* Integrated atomic properties
# Integrable properties 1 to 4
# Id   cp   ncp   Name  Z   mult     Volume            Pop             Lap          electrons
  1    1    1      Cr   24  --   6.93514675E+01  2.22504749E+01 -9.09670373E-02  1.25092494E+01
  2    2    2      Cr   24  --   6.79948435E+01  2.25873828E+01  2.69016692E-01  1.24708497E+01
  3    3    3      Cr   24  --   7.08071988E+01  2.20861534E+01 -4.31145642E-01  1.25507692E+01
  4    4    4      Cr   24  --   7.08976629E+01  2.35656732E+01  2.69373182E-01  1.25498739E+01
  5    5    5      Cr   24  --   6.80169673E+01  2.23043525E+01  2.80100097E-01  1.24706977E+01
  6    6    6      Cr   24  --   6.92629652E+01  2.19268999E+01  1.83868559E-01  1.25101510E+01
  7    7    7      Cu   29  --   8.41478258E+01  2.74358695E+01  4.17481807E-02  1.03187627E+01
  8    8    8      Cu   29  --   8.39578617E+01  2.73521207E+01 -5.13978564E-01  1.03046341E+01
  9    9    9      Cu   29  --   8.46513704E+01  2.75064499E+01  5.38136944E-01  1.02907184E+01
  10   10   10     Zn   30  --   7.90282053E+01  2.86324791E+01 -2.02160468E-01  1.09316726E+01
  11   11   11     Zn   30  --   7.97646304E+01  2.82625850E+01  4.38680848E-02  1.09402983E+01
  12   12   12     Zn   30  --   8.01179980E+01  2.79867918E+01 -5.48234743E-01  1.09399255E+01
  13   13   13     Br   35  --   2.27760476E+02  3.50396723E+01  6.15819503E-02  7.51536802E+00
  14   14   14     Br   35  --   2.30228195E+02  3.48866081E+01  9.34438613E-01  7.52690329E+00
  15   15   15     Br   35  --   2.10388474E+02  3.44630986E+01 -2.32837933E-01  7.50131367E+00
  16   16   16     Br   35  --   2.26124183E+02  3.92787299E+01 -7.57804934E+00  7.52558786E+00
  17   17   17     Br   35  --   2.22946360E+02  3.49506272E+01  3.96727262E-01  7.51449405E+00
  18   18   18     Br   35  --   2.22663321E+02  3.50121475E+01  4.01376529E+00  7.52192199E+00
  19   19   19     Br   35  --   2.21740406E+02  3.45352445E+01  3.79384055E-01  7.51926572E+00
  20   20   20     Br   35  --   2.10312136E+02  4.34750068E+01 -8.78085332E-01  7.50236620E+00
  21   21   21     Br   35  --   2.11237061E+02  3.56522654E+01  4.10398842E-01  7.53414757E+00
  22   22   22     Br   35  --   2.21164908E+02  3.45587286E+01 -1.90179470E-01  7.54107803E+00
  23   23   23     Br   35  --   2.20050109E+02  3.42732220E+01  6.41367839E-01  7.54030770E+00
  24   24   24     Br   35  --   2.25785004E+02  3.43618268E+01  1.62084969E+00  7.52775465E+00
  25   25   25     Br   35  --   2.27876873E+02  3.44495635E+01 -2.86406076E+00  7.52781461E+00
  26   26   26     Br   35  --   2.12090517E+02  3.50503204E+01 -8.10719069E-01  7.50536150E+00
  27   27   27     Br   35  --   2.11981431E+02  3.42103136E+01 -1.34828145E+00  7.53281020E+00
  28   28   28     Br   35  --   2.25058173E+02  3.50151367E+01  1.43035830E+00  7.47914326E+00
  29   29   29     Br   35  --   2.23677481E+02  3.46896748E+01 -4.56064994E-01  7.51434422E+00
  30   30   30     Br   35  --   2.11621077E+02  3.64090177E+01  1.07606221E+00  7.50638229E+00
  31   31   31     Br   35  --   2.19439451E+02  3.44015697E+01  7.39452911E-01  7.54320016E+00
  32   32   32     Br   35  --   2.23750841E+02  3.44525229E+01 -9.00802695E-01  7.52196042E+00
  33   33   33     Br   35  --   2.26255985E+02  3.45871031E+01 -3.02937227E-01  7.51449397E+00
  34   34   34     Br   35  --   2.25593911E+02  3.48034194E+01 -1.71639134E-01  7.52254065E+00
  35   35   35     Br   35  --   2.09426616E+02  3.42873980E+01 -6.38960968E-01  7.53400020E+00
  36   36   36     Br   35  --   2.13935184E+02  3.62721566E+01 -5.30229589E-01  7.49998912E+00
  37   37   37     I    53  --   2.56585678E+02  5.31405880E+01 -1.10214063E-02  7.31442455E+00
  38   38   38     I    53  --   2.63039716E+02  5.18878635E+01  3.19856250E+00  7.26716393E+00
  39   39   39     I    53  --   2.67147417E+02  5.18059273E+01 -2.18776757E+00  7.28355956E+00
  40   40   40     I    53  --   2.71590195E+02  5.22083366E+01 -2.62422519E+00  7.30033787E+00
  41   41   41     I    53  --   2.71129449E+02  5.41467650E+01  3.39042484E+00  7.28586466E+00
  42   42   42     I    53  --   2.69523298E+02  5.68370752E+01  3.59286254E+00  7.28849865E+00
------------------------------------------------------------------------------------------------
  Sum                            7.78812292E+03  1.47103916E+03 -1.51922919E-12  3.63000001E+02
```

critic2 took 23.5 s, reading the grids included, with 16 threads (AMD EPYC).

The basins hold 363.000 of the cell's 363 valence electrons, and fill 1154.08 of its 1154.08 Å³. An atom's charge is the valence count that the calculation gives it, less the electrons N in its basin. Its radius is that of a sphere of the basin's volume.

The moments are sums of VASP's spin density in soft-edged spheres round the atoms, as large as can be without overlapping (radii Cr 1.14 Å, Cu 1.12 Å). They miss the spin between the spheres, so they can lie below VASP's projected moments.

| Site | Atoms | Fractional position | Valence | N | Charge (e) | Volume (Å³) | Radius (Å) | Moment in a sphere (μB) |
| --- | --- | --- | --- | --- | --- | --- | --- | --- |
| Zn1 | 1 | 0.340 0.234 0.774 | 12 | 10.932 | +1.068 | 11.71 | 1.41 | +0.01 |
| Zn2 | 1 | 0.662 0.793 0.250 | 12 | 10.940 | +1.060 | 11.82 | 1.41 | +0.01 |
| Zn3 | 1 | 0.003 0.879 0.092 | 12 | 10.940 | +1.060 | 11.87 | 1.42 | +0.01 |
| Cr1 | 1 | 0.662 0.963 0.040 | 14 | 12.509 | +1.491 | 10.28 | 1.35 | +2.94 |
| Cr2 | 1 | 0.334 0.032 0.969 | 14 | 12.471 | +1.529 | 10.08 | 1.34 | +2.92 |
| Cr3 | 1 | 0.999 0.302 0.706 | 14 | 12.551 | +1.449 | 10.49 | 1.36 | +2.95 |
| Cr4 | 1 | 0.661 0.359 0.640 | 14 | 12.550 | +1.450 | 10.51 | 1.36 | +2.95 |
| Cr5 | 1 | 0.340 0.648 0.375 | 14 | 12.471 | +1.529 | 10.08 | 1.34 | +2.92 |
| Cr6 | 1 | 0.008 0.711 0.302 | 14 | 12.510 | +1.490 | 10.26 | 1.35 | +2.94 |
| Cu1 | 1 | 0.664 0.576 0.437 | 11 | 10.319 | +0.681 | 12.47 | 1.44 | +0.42 |
| Cu2 | 1 | 0.005 0.102 0.907 | 11 | 10.305 | +0.695 | 12.44 | 1.44 | +0.42 |
| Cu3 | 1 | 0.322 0.427 0.563 | 11 | 10.291 | +0.709 | 12.54 | 1.44 | +0.43 |
| I1 | 1 | 0.456 0.308 0.429 | 7 | 7.314 | -0.314 | 38.02 | 2.09 | +0.03 |
| I2 | 1 | 0.814 0.060 0.706 | 7 | 7.267 | -0.267 | 38.98 | 2.10 | +0.08 |
| I3 | 1 | 0.842 0.605 0.641 | 7 | 7.284 | -0.284 | 39.59 | 2.11 | +0.08 |
| I4 | 1 | 0.811 0.474 0.303 | 7 | 7.300 | -0.300 | 40.25 | 2.13 | +0.07 |
| I5 | 1 | 0.861 0.204 0.045 | 7 | 7.286 | -0.286 | 40.18 | 2.12 | +0.08 |
| I6 | 1 | 0.195 0.540 0.704 | 7 | 7.288 | -0.288 | 39.94 | 2.12 | +0.07 |
| Br1 | 1 | 0.494 0.741 0.044 | 7 | 7.515 | -0.515 | 33.75 | 2.00 | -0.02 |
| Br2 | 1 | 0.500 0.258 0.975 | 7 | 7.527 | -0.527 | 34.12 | 2.01 | -0.02 |
| Br3 | 1 | 0.533 0.686 0.563 | 7 | 7.501 | -0.501 | 31.18 | 1.95 | +0.03 |
| Br4 | 1 | 0.479 0.140 0.641 | 7 | 7.526 | -0.526 | 33.51 | 2.00 | -0.02 |
| Br5 | 1 | 0.516 0.872 0.381 | 7 | 7.514 | -0.514 | 33.04 | 1.99 | -0.02 |
| Br6 | 1 | 0.471 0.924 0.848 | 7 | 7.522 | -0.522 | 33.00 | 1.99 | -0.04 |
| Br7 | 1 | 0.526 0.074 0.161 | 7 | 7.519 | -0.519 | 32.86 | 1.99 | -0.04 |
| Br8 | 1 | 0.189 0.130 0.094 | 7 | 7.502 | -0.502 | 31.17 | 1.95 | +0.02 |
| Br9 | 1 | 0.797 0.855 0.915 | 7 | 7.534 | -0.534 | 31.30 | 1.96 | -0.03 |
| Br10 | 1 | 0.820 0.661 0.104 | 7 | 7.541 | -0.541 | 32.77 | 1.99 | -0.03 |
| Br11 | 1 | 0.849 0.011 0.238 | 7 | 7.540 | -0.540 | 32.61 | 1.98 | -0.03 |
| Br12 | 1 | 0.798 0.253 0.516 | 7 | 7.528 | -0.528 | 33.46 | 2.00 | -0.03 |
| Br13 | 1 | 0.865 0.413 0.831 | 7 | 7.528 | -0.528 | 33.77 | 2.01 | -0.03 |
| Br14 | 1 | 0.522 0.465 0.763 | 7 | 7.505 | -0.505 | 31.43 | 1.96 | +0.03 |
| Br15 | 1 | 0.129 0.193 0.577 | 7 | 7.533 | -0.533 | 31.41 | 1.96 | -0.02 |
| Br16 | 1 | 0.172 0.423 0.374 | 7 | 7.479 | -0.479 | 33.35 | 2.00 | +0.07 |
| Br17 | 1 | 0.174 0.932 0.297 | 7 | 7.514 | -0.514 | 33.15 | 1.99 | -0.02 |
| Br18 | 1 | 0.145 0.996 0.777 | 7 | 7.506 | -0.506 | 31.36 | 1.96 | +0.02 |
| Br19 | 1 | 0.194 0.347 0.898 | 7 | 7.543 | -0.543 | 32.52 | 1.98 | -0.03 |
| Br20 | 1 | 0.153 0.807 0.960 | 7 | 7.522 | -0.522 | 33.16 | 1.99 | -0.01 |
| Br21 | 1 | 0.144 0.599 0.182 | 7 | 7.514 | -0.514 | 33.53 | 2.00 | -0.03 |
| Br22 | 1 | 0.203 0.757 0.496 | 7 | 7.522 | -0.522 | 33.43 | 2.00 | -0.04 |
| Br23 | 1 | 0.872 0.818 0.427 | 7 | 7.534 | -0.534 | 31.03 | 1.95 | -0.03 |
| Br24 | 1 | 0.479 0.547 0.245 | 7 | 7.500 | -0.500 | 31.70 | 1.96 | +0.03 |

For an error bar the charges were found again in r²SCAN+U with lighter settings: 500 eV, a 1×1×1 mesh, a grid of 144×180×162 points and no rVV10.

```
* Integrated atomic properties
# Integrable properties 1 to 4
# Id   cp   ncp   Name  Z   mult     Volume            Pop             Lap          electrons
  1    1    1      Cr   24  --   6.91801697E+01  2.16478642E+01  3.37934035E-01  1.25027725E+01
  2    2    2      Cr   24  --   6.78470523E+01  2.30674856E+01 -2.83440528E-01  1.24662231E+01
  3    3    3      Cr   24  --   7.05835496E+01  2.17353171E+01  4.40649179E-01  1.25428383E+01
  4    4    4      Cr   24  --   7.06363955E+01  2.17511470E+01  8.53698962E-02  1.25412161E+01
  5    5    5      Cr   24  --   6.78450841E+01  2.26791278E+01 -3.83221145E-01  1.24655193E+01
  6    6    6      Cr   24  --   6.90593843E+01  2.57206323E+01 -9.89435745E-02  1.25024510E+01
  7    7    7      Cu   29  --   8.39445805E+01  2.83012960E+01  3.46731896E-01  1.03132150E+01
  8    8    8      Cu   29  --   8.36714743E+01  2.75798464E+01 -9.38053204E-02  1.02985186E+01
  9    9    9      Cu   29  --   8.44495559E+01  2.70962770E+01  1.15303612E+00  1.02827204E+01
  10   10   10     Zn   30  --   7.88070413E+01  2.83467218E+01  3.52716545E-01  1.09260446E+01
  11   11   11     Zn   30  --   7.94996143E+01  2.75608925E+01  1.08045628E+00  1.09345331E+01
  12   12   12     Zn   30  --   7.98563636E+01  2.81693591E+01  3.09802122E-01  1.09347774E+01
  13   13   13     Br   35  --   2.27808385E+02  3.60240671E+01 -9.74294180E-01  7.51753413E+00
  14   14   14     Br   35  --   2.30315875E+02  3.47454881E+01 -7.40163234E-01  7.52928007E+00
  15   15   15     Br   35  --   2.10548980E+02  3.41135963E+01  8.39768128E-02  7.50530085E+00
  16   16   16     Br   35  --   2.26363838E+02  3.55812746E+01  5.11067419E-01  7.52901495E+00
  17   17   17     Br   35  --   2.23118742E+02  3.40719489E+01  1.58609580E+00  7.51704054E+00
  18   18   18     Br   35  --   2.22450908E+02  3.41832092E+01 -1.43319349E+00  7.52231775E+00
  19   19   19     Br   35  --   2.21584187E+02  3.42674756E+01 -7.10267358E-01  7.51876005E+00
  20   20   20     Br   35  --   2.10296882E+02  3.50677348E+01  8.68735584E-01  7.50344862E+00
  21   21   21     Br   35  --   2.11267448E+02  3.47009715E+01 -4.13694673E-01  7.53546710E+00
  22   22   22     Br   35  --   2.21220455E+02  3.86330056E+01  6.41386879E-01  7.54202851E+00
  23   23   23     Br   35  --   2.20087479E+02  3.41483214E+01 -1.22887788E+00  7.54118166E+00
  24   24   24     Br   35  --   2.25766708E+02  3.42618270E+01 -7.91760156E-01  7.52960244E+00
  25   25   25     Br   35  --   2.27803601E+02  3.40607249E+01  2.32509738E-01  7.52894536E+00
  26   26   26     Br   35  --   2.12097097E+02  3.41674659E+01 -5.54751611E-01  7.50654475E+00
  27   27   27     Br   35  --   2.11969908E+02  3.40724016E+01 -2.88077813E-01  7.53597286E+00
  28   28   28     Br   35  --   2.25112513E+02  3.39937421E+01  1.34135216E+00  7.48007751E+00
  29   29   29     Br   35  --   2.23851396E+02  3.70748199E+01  1.33647243E+00  7.51738580E+00
  30   30   30     Br   35  --   2.11857510E+02  3.53180611E+01  7.43415937E-01  7.51085396E+00
  31   31   31     Br   35  --   2.19463329E+02  3.41437544E+01  2.91917546E+00  7.54427210E+00
  32   32   32     Br   35  --   2.23921794E+02  3.41718113E+01  3.07865305E-01  7.52449416E+00
  33   33   33     Br   35  --   2.26130524E+02  3.41449975E+01  4.78908477E-01  7.51518684E+00
  34   34   34     Br   35  --   2.25389563E+02  3.58646007E+01 -6.21359188E+00  7.52270353E+00
  35   35   35     Br   35  --   2.09451680E+02  3.43320223E+01  9.75904034E-01  7.53522190E+00
  36   36   36     Br   35  --   2.14031994E+02  3.41500596E+01 -8.68241648E-01  7.50160434E+00
  37   37   37     I    53  --   2.56812968E+02  5.13096155E+01  5.26304135E-01  7.32151235E+00
  38   38   38     I    53  --   2.63366452E+02  5.15090073E+01 -2.78184025E-01  7.27482758E+00
  39   39   39     I    53  --   2.67440887E+02  5.21035985E+01  5.43183580E+00  7.28967021E+00
  40   40   40     I    53  --   2.71877578E+02  5.22143884E+01 -9.94428539E-01  7.30575988E+00
  41   41   41     I    53  --   2.71481489E+02  5.17135425E+01 -3.10197417E-01  7.29016664E+00
  42   42   42     I    53  --   2.69852488E+02  6.77746623E+01 -5.43256758E+00  7.29299621E+00
------------------------------------------------------------------------------------------------
  Sum                            7.78812292E+03  1.46557416E+03  2.02007300E-11  3.63000002E+02
```

critic2 took 17.2 s, reading the grids included, with 16 threads (AMD EPYC).

Then they were found with those settings in the hybrid HSE06, with no U.

```
       N       E                     dE             d eps       ncg     rms          rms(c)
DAV:   1    -0.200292882521E+03   -0.20029E+03   -0.51301E+00  1504   0.322E+01    0.148E+00
DAV:   2    -0.200541111362E+03   -0.24823E+00   -0.22561E+00  1600   0.823E+00    0.146E+00
DAV:   3    -0.200544836860E+03   -0.37255E-02   -0.11626E-01  1568   0.287E+00    0.134E+00
DAV:   4    -0.200541349222E+03    0.34876E-02   -0.35445E-02  1520   0.129E+00    0.942E-01
DAV:   5    -0.200539448780E+03    0.19004E-02   -0.16328E-02  1472   0.104E+00    0.632E-01
DAV:   6    -0.200538089103E+03    0.13597E-02   -0.10420E-02  1216   0.887E-01    0.455E-01
DAV:   7    -0.200537740179E+03    0.34892E-03   -0.44843E-03   864   0.513E-01    0.351E-01
DAV:   8    -0.200537575352E+03    0.16483E-03   -0.21216E-03   624   0.425E-01    0.232E-01
DAV:   9    -0.200537498870E+03    0.76481E-04   -0.10426E-03   512   0.396E-01    0.169E-01
DAV:  10    -0.200537493477E+03    0.53936E-05   -0.82615E-04   512   0.357E-01    0.130E-01
DAV:  11    -0.200537531035E+03   -0.37558E-04   -0.70259E-04   512   0.321E-01    0.106E-01
DAV:  12    -0.200537580634E+03   -0.49599E-04   -0.57028E-04   464   0.288E-01    0.855E-02
DAV:  13    -0.200537630617E+03   -0.49982E-04   -0.47203E-04   464   0.256E-01    0.700E-02
DAV:  14    -0.200537674976E+03   -0.44360E-04   -0.38073E-04   464   0.235E-01
   1 F= -.20053767E+03 E0= -.20053767E+03  d E =-.413881E-14  mag=    21.0000
```

```
* Integrated atomic properties
# Integrable properties 1 to 4
# Id   cp   ncp   Name  Z   mult     Volume            Pop             Lap          electrons
  1    1    1      Cr   24  --   7.04519317E+01  2.16849251E+01  3.36447182E-01  1.25395954E+01
  2    2    2      Cr   24  --   6.90229570E+01  2.31027352E+01 -1.93206572E-01  1.25011881E+01
  3    3    3      Cr   24  --   7.19530181E+01  2.17736642E+01  1.70867366E-01  1.25810362E+01
  4    4    4      Cr   24  --   7.20034913E+01  2.17895239E+01  8.36775442E-02  1.25794851E+01
  5    5    5      Cr   24  --   6.90133639E+01  2.27140223E+01 -2.12534807E-01  1.25001798E+01
  6    6    6      Cr   24  --   7.03318329E+01  2.57578280E+01  1.16600617E-01  1.25392384E+01
  7    7    7      Cu   29  --   8.30387155E+01  2.82747566E+01  3.49429043E-01  1.02867346E+01
  8    8    8      Cu   29  --   8.27121749E+01  2.75544623E+01 -8.18477991E-02  1.02726478E+01
  9    9    9      Cu   29  --   8.33587327E+01  2.70643447E+01  1.12468965E+00  1.02504094E+01
  10   10   10     Zn   30  --   7.81060809E+01  2.83311274E+01  3.05701168E-01  1.09105354E+01
  11   11   11     Zn   30  --   7.87632373E+01  2.75450666E+01  9.81764904E-01  1.09188196E+01
  12   12   12     Zn   30  --   7.91032802E+01  2.81532876E+01  1.84553846E-01  1.09187983E+01
  13   13   13     Br   35  --   2.27798559E+02  3.60209906E+01 -9.67150682E-01  7.51511954E+00
  14   14   14     Br   35  --   2.30337632E+02  3.47423858E+01 -5.62094135E-01  7.52654648E+00
  15   15   15     Br   35  --   2.10678864E+02  3.41112491E+01 -6.89534161E-02  7.50314836E+00
  16   16   16     Br   35  --   2.26384990E+02  3.55777577E+01  6.89573142E-01  7.52590709E+00
  17   17   17     Br   35  --   2.23113853E+02  3.40687689E+01  1.52663655E+00  7.51462084E+00
  18   18   18     Br   35  --   2.22137023E+02  3.41712466E+01 -1.48012607E+00  7.51046848E+00
  19   19   19     Br   35  --   2.21291156E+02  3.42563345E+01 -7.17232328E-01  7.50766844E+00
  20   20   20     Br   35  --   2.10437963E+02  3.50673431E+01  7.56071197E-01  7.50271703E+00
  21   21   21     Br   35  --   2.11421813E+02  3.47001423E+01 -4.68342229E-01  7.53450960E+00
  22   22   22     Br   35  --   2.21397157E+02  3.86326572E+01  8.18709357E-01  7.54160618E+00
  23   23   23     Br   35  --   2.20265222E+02  3.41479287E+01 -9.59716384E-01  7.54065463E+00
  24   24   24     Br   35  --   2.25514453E+02  3.42508352E+01 -9.75797103E-01  7.51837593E+00
  25   25   25     Br   35  --   2.27575856E+02  3.40510129E+01  1.97275832E-01  7.51900274E+00
  26   26   26     Br   35  --   2.12243310E+02  3.41687564E+01 -4.70653302E-01  7.50746574E+00
  27   27   27     Br   35  --   2.12127365E+02  3.40725666E+01 -2.10344629E-01  7.53594486E+00
  28   28   28     Br   35  --   2.25281272E+02  3.39947962E+01  1.13523913E+00  7.48161426E+00
  29   29   29     Br   35  --   2.23856384E+02  3.70719759E+01  1.31723908E+00  7.51521676E+00
  30   30   30     Br   35  --   2.11993211E+02  3.53169088E+01  6.37923096E-01  7.50939068E+00
  31   31   31     Br   35  --   2.19636128E+02  3.41434272E+01  2.51260529E+00  7.54383832E+00
  32   32   32     Br   35  --   2.23972270E+02  3.41699666E+01  1.83726878E-01  7.52291092E+00
  33   33   33     Br   35  --   2.25837845E+02  3.41339020E+01  3.81260322E-01  7.50452252E+00
  34   34   34     Br   35  --   2.25047530E+02  3.58521568E+01 -6.32304864E+00  7.51063780E+00
  35   35   35     Br   35  --   2.09584524E+02  3.43307667E+01  8.67606267E-01  7.53414690E+00
  36   36   36     Br   35  --   2.14138460E+02  3.41494741E+01 -8.40192498E-01  7.50097226E+00
  37   37   37     I    53  --   2.56411597E+02  5.13083889E+01  4.16931573E-01  7.31990752E+00
  38   38   38     I    53  --   2.62886550E+02  5.15090301E+01 -2.94424605E-01  7.27467710E+00
  39   39   39     I    53  --   2.67129555E+02  5.21076327E+01  5.11367034E+00  7.29320953E+00
  40   40   40     I    53  --   2.71424440E+02  5.22130179E+01 -8.98389594E-01  7.30459037E+00
  41   41   41     I    53  --   2.71026269E+02  5.17140374E+01 -4.52337863E-01  7.29053717E+00
  42   42   42     I    53  --   2.69312856E+02  6.77730918E+01 -4.03180671E+00  7.29140591E+00
------------------------------------------------------------------------------------------------
  Sum                            7.78812292E+03  1.46557429E+03 -1.01607611E-11  3.63000002E+02
```

The error bar is the root of the sum of the squares of the two changes in each element's mean. It covers the settings and the choice between these two functionals, and not the choice of how to divide space.

| Element | First run (e) | Lighter settings (e) | HSE06 (e) | ± |
| --- | --- | --- | --- | --- |
| Zn | +1.063 | +1.068 | +1.084 | 0.017 |
| Cr | +1.490 | +1.496 | +1.460 | 0.037 |
| Cu | +0.695 | +0.702 | +0.730 | 0.029 |
| I | -0.290 | -0.296 | -0.296 | 0.006 |
| Br | -0.520 | -0.521 | -0.518 | 0.004 |

Hirshfeld's rule divides space otherwise. It shares the density at each point among the atoms in proportion to their free, neutral densities, and usually gives smaller charges. Here it was applied to the smooth valence density of the first run.

```
* Integrated atomic properties
# Integrable properties 1 to 4
# Id   cp   ncp   Name  Z   mult     Volume            Pop             Lap          electrons
  1    1    1      Cr   24  --   1.31609850E+02  2.33982632E+01  1.52815990E+00  1.36084170E+01
  2    2    2      Cr   24  --   1.31429932E+02  2.37588409E+01  1.67156567E+00  1.35978314E+01
  3    3    3      Cr   24  --   1.31688253E+02  2.32093793E+01  1.40197430E+00  1.36208268E+01
  4    4    4      Cr   24  --   1.32135136E+02  2.46884786E+01  1.39182832E+00  1.36194970E+01
  5    5    5      Cr   24  --   1.31532150E+02  2.34760084E+01  1.64842601E+00  1.35977364E+01
  6    6    6      Cr   24  --   1.31835207E+02  2.30747289E+01  1.52407271E+00  1.36091894E+01
  7    7    7      Cu   29  --   1.12499265E+02  2.79072996E+01  4.54612608E-02  1.07740005E+01
  8    8    8      Cu   29  --   1.13286842E+02  2.78312155E+01  1.21762046E-01  1.07687975E+01
  9    9    9      Cu   29  --   1.15083131E+02  2.79909113E+01  1.13724126E-01  1.07602496E+01
  10   10   10     Zn   30  --   1.23993068E+02  2.94007506E+01  8.82831629E-01  1.16866413E+01
  11   11   11     Zn   30  --   1.24191074E+02  2.90242663E+01  8.42154007E-01  1.16883541E+01
  12   12   12     Zn   30  --   1.24808992E+02  2.87473045E+01  8.51131472E-01  1.16868457E+01
  13   13   13     Br   35  --   2.06630229E+02  3.46778516E+01 -4.48324120E-01  7.16414254E+00
  14   14   14     Br   35  --   2.07389226E+02  3.45209056E+01 -4.77218152E-01  7.17148736E+00
  15   15   15     Br   35  --   1.89107457E+02  3.40979778E+01 -4.57145997E-01  7.14559167E+00
  16   16   16     Br   35  --   2.03094982E+02  3.89083676E+01 -5.07225349E-01  7.16551332E+00
  17   17   17     Br   35  --   2.00790302E+02  3.45812285E+01 -4.61159726E-01  7.15585230E+00
  18   18   18     Br   35  --   2.00110415E+02  3.46159096E+01 -5.68931667E-01  7.14007866E+00
  19   19   19     Br   35  --   1.99362011E+02  3.41407036E+01 -5.60385634E-01  7.13925872E+00
  20   20   20     Br   35  --   1.89228048E+02  4.30851231E+01 -5.34160191E-01  7.12227704E+00
  21   21   21     Br   35  --   1.88880920E+02  3.52549637E+01 -5.37667306E-01  7.14731278E+00
  22   22   22     Br   35  --   1.97450588E+02  3.41510622E+01 -5.57927390E-01  7.14406577E+00
  23   23   23     Br   35  --   1.96355116E+02  3.38647113E+01 -5.58153762E-01  7.14251309E+00
  24   24   24     Br   35  --   2.02832276E+02  3.39602076E+01 -5.82849793E-01  7.14042129E+00
  25   25   25     Br   35  --   2.04641429E+02  3.40497984E+01 -5.78095871E-01  7.14211934E+00
  26   26   26     Br   35  --   1.91056859E+02  3.46533144E+01 -5.17411006E-01  7.11831422E+00
  27   27   27     Br   35  --   1.90190304E+02  3.38140336E+01 -5.31282806E-01  7.14667514E+00
  28   28   28     Br   35  --   2.04089616E+02  3.46878902E+01 -4.12095925E-01  7.16034378E+00
  29   29   29     Br   35  --   2.02522532E+02  3.43263563E+01 -4.50497681E-01  7.16169130E+00
  30   30   30     Br   35  --   1.89683078E+02  3.60140492E+01 -5.14601573E-01  7.12140261E+00
  31   31   31     Br   35  --   1.96250420E+02  3.40031360E+01 -5.42604253E-01  7.15485813E+00
  32   32   32     Br   35  --   2.00684472E+02  3.40797792E+01 -4.80320251E-01  7.15970966E+00
  33   33   33     Br   35  --   2.04341505E+02  3.41952239E+01 -5.47845584E-01  7.13720917E+00
  34   34   34     Br   35  --   2.02780500E+02  3.44088237E+01 -5.63592728E-01  7.14229667E+00
  35   35   35     Br   35  --   1.87437394E+02  3.38900227E+01 -5.28706946E-01  7.14709484E+00
  36   36   36     Br   35  --   1.93356203E+02  3.58807877E+01 -4.89237347E-01  7.11855374E+00
  37   37   37     I    53  --   2.45195419E+02  5.28757770E+01  6.44489917E-02  7.07007678E+00
  38   38   38     I    53  --   2.54292905E+02  5.16803050E+01  1.09512615E-01  7.07802675E+00
  39   39   39     I    53  --   2.56811954E+02  5.15876480E+01  5.22361091E-02  7.08269354E+00
  40   40   40     I    53  --   2.60077516E+02  5.19824217E+01  3.37574555E-02  7.09217988E+00
  41   41   41     I    53  --   2.60509232E+02  5.39267953E+01  4.94120319E-02  7.08354526E+00
  42   42   42     I    53  --   2.58877115E+02  5.66165409E+01  7.49823964E-02  7.08630870E+00
------------------------------------------------------------------------------------------------
  Sum                            7.78812292E+03  1.47103916E+03  1.81081677E-10  3.63000001E+02
```

critic2 took 33.1 s, reading the grids included, with 16 threads (AMD EPYC).

| Element | Valence | Mean N | Hirshfeld charge (e) | Bader charge (e) |
| --- | --- | --- | --- | --- |
| Zn | 12 | 11.687 | +0.313 | +1.063 |
| Cr | 14 | 13.609 | +0.391 | +1.490 |
| Cu | 11 | 10.768 | +0.232 | +0.695 |
| I | 7 | 7.082 | -0.082 | -0.290 |
| Br | 7 | 7.145 | -0.145 | -0.520 |

The nominal charges are oxidation states that were assumed with the composition, and not calculated, so they need not be this structure's. Against them the mean Bader charges are Zn +1.06 for +2 (53%), Cr +1.49 for +3 (50%), Cu +0.70 for +2 (35%), I -0.29 for -1 (29%) and Br -0.52 for -1 (52%).

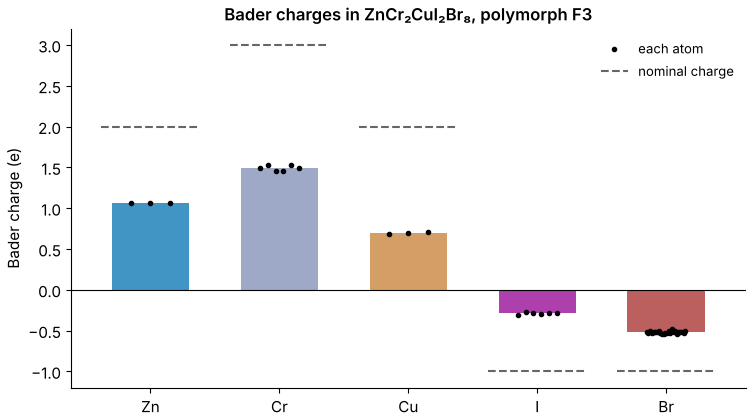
Ordering F3-15 (P1). The Bader charge of each atom (dots) and each element's mean (bars), with the assumed nominal charges (dashed).

Neighbours are pairs with no third atom in the sphere that they span, and within 1.2 times either atom's nearest distance, with each distance scaled by the two covalent radii. A contact with under a fifth of the density of the densest one between the same elements is left out, as is one whose line dips twice. Along each pair's straight line the density of all electrons was interpolated, and its least value found. That lies close to the bond critical point of an unbent bond. It is low where closed shells touch, and higher where electrons are shared. Its place divides the distance into two radii.

| Pair | Distance (Å) | In the cell | Least density (e/Å³) | First radius (Å) | Second radius (Å) |
| --- | --- | --- | --- | --- | --- |
| Cr3–Br15 | 2.505 | 1 | 0.381 | 1.08 | 1.43 |
| Cr5–Br3 | 2.505 | 1 | 0.384 | 1.08 | 1.43 |
| Cr2–Br7 | 2.506 | 1 | 0.379 | 1.08 | 1.43 |
| Cr1–Br11 | 2.508 | 1 | 0.379 | 1.08 | 1.43 |
| Cr5–Br21 | 2.508 | 1 | 0.377 | 1.08 | 1.43 |
| Cr2–Br6 | 2.509 | 1 | 0.377 | 1.08 | 1.43 |
| Cr4–Br12 | 2.509 | 1 | 0.375 | 1.08 | 1.43 |
| Cr3–Br19 | 2.513 | 1 | 0.374 | 1.08 | 1.43 |
| Cr5–Br22 | 2.513 | 1 | 0.373 | 1.08 | 1.43 |
| Cr6–Br10 | 2.513 | 1 | 0.374 | 1.08 | 1.43 |
| Cr6–Br21 | 2.513 | 1 | 0.371 | 1.08 | 1.43 |
| Cr1–Br7 | 2.515 | 1 | 0.369 | 1.08 | 1.43 |
| Cr5–Br5 | 2.515 | 1 | 0.377 | 1.08 | 1.43 |
| Cr6–Br23 | 2.515 | 1 | 0.372 | 1.08 | 1.43 |
| Cr1–Br9 | 2.516 | 1 | 0.372 | 1.08 | 1.43 |
| Cr3–Br12 | 2.516 | 1 | 0.367 | 1.08 | 1.43 |
| Cr6–Br17 | 2.517 | 1 | 0.377 | 1.08 | 1.43 |
| Cr2–Br2 | 2.518 | 1 | 0.375 | 1.08 | 1.44 |
| Cr4–Br4 | 2.518 | 1 | 0.377 | 1.08 | 1.44 |
| Cr1–Br1 | 2.519 | 1 | 0.376 | 1.08 | 1.44 |
| Cr4–Br13 | 2.519 | 1 | 0.368 | 1.08 | 1.44 |
| Cr1–Br6 | 2.521 | 1 | 0.365 | 1.08 | 1.44 |
| Cr2–Br20 | 2.521 | 1 | 0.372 | 1.08 | 1.44 |
| Cr3–Br13 | 2.522 | 1 | 0.363 | 1.08 | 1.44 |
| Cr6–Br22 | 2.522 | 1 | 0.364 | 1.08 | 1.44 |
| Cr2–Br18 | 2.523 | 1 | 0.366 | 1.08 | 1.44 |
| Cr4–Br14 | 2.523 | 1 | 0.365 | 1.08 | 1.44 |
| Cr2–Br8 | 2.531 | 1 | 0.360 | 1.09 | 1.44 |
| Cr5–Br24 | 2.534 | 1 | 0.357 | 1.09 | 1.44 |
| Cr5–Br16 | 2.536 | 1 | 0.360 | 1.09 | 1.45 |
| Cu2–I2 | 2.583 | 1 | 0.406 | 1.11 | 1.47 |
| Cu3–I6 | 2.587 | 1 | 0.403 | 1.11 | 1.47 |
| Cu1–I3 | 2.607 | 1 | 0.388 | 1.12 | 1.49 |
| Cu2–I5 | 2.624 | 1 | 0.375 | 1.13 | 1.50 |
| Cu3–I1 | 2.624 | 1 | 0.369 | 1.13 | 1.50 |
| Cu1–I4 | 2.627 | 1 | 0.373 | 1.13 | 1.50 |
| Cu1–I1 | 2.997 | 1 | 0.185 | 1.29 | 1.71 |
| Cr4–I1 | 2.712 | 1 | 0.341 | 1.11 | 1.60 |
| Cr6–I4 | 2.735 | 1 | 0.330 | 1.12 | 1.61 |
| Cr3–I6 | 2.738 | 1 | 0.329 | 1.15 | 1.59 |
| Cr3–I2 | 2.739 | 1 | 0.328 | 1.15 | 1.59 |
| Cr1–I5 | 2.743 | 1 | 0.325 | 1.12 | 1.62 |
| Cr4–I3 | 2.758 | 1 | 0.314 | 1.13 | 1.63 |
| Zn2–Br5 | 2.476 | 1 | 0.392 | 1.09 | 1.39 |
| Zn3–Br17 | 2.479 | 1 | 0.392 | 1.09 | 1.39 |
| Zn2–Br1 | 2.485 | 1 | 0.387 | 1.09 | 1.39 |
| Zn3–Br20 | 2.485 | 1 | 0.385 | 1.09 | 1.39 |
| Zn1–Br4 | 2.508 | 1 | 0.369 | 1.10 | 1.40 |
| Zn1–Br2 | 2.513 | 1 | 0.366 | 1.11 | 1.41 |
| Zn3–Br9 | 2.556 | 1 | 0.333 | 1.12 | 1.43 |
| Zn2–Br23 | 2.569 | 1 | 0.324 | 1.13 | 1.44 |
| Zn3–Br10 | 2.572 | 1 | 0.322 | 1.13 | 1.44 |
| Zn2–Br11 | 2.585 | 1 | 0.313 | 1.14 | 1.45 |
| Zn1–Br19 | 2.637 | 1 | 0.283 | 1.16 | 1.48 |
| Zn1–Br15 | 2.664 | 1 | 0.268 | 1.17 | 1.49 |
| Zn1–Br14 | 2.683 | 1 | 0.257 | 1.18 | 1.50 |
| Zn1–Br18 | 2.738 | 1 | 0.229 | 1.20 | 1.53 |
| Zn2–Br24 | 2.750 | 1 | 0.225 | 1.21 | 1.54 |
| Zn3–Br8 | 2.816 | 1 | 0.197 | 1.24 | 1.58 |
| Zn3–Br11 | 2.949 | 1 | 0.152 | 1.30 | 1.65 |
| Cu3–Br16 | 2.473 | 1 | 0.388 | 1.09 | 1.38 |
| Cu2–Br8 | 2.494 | 1 | 0.363 | 1.10 | 1.40 |
| Cu1–Br3 | 2.505 | 1 | 0.357 | 1.10 | 1.40 |
| Cu1–Br24 | 2.533 | 1 | 0.336 | 1.11 | 1.42 |
| Cu2–Br18 | 2.580 | 1 | 0.306 | 1.14 | 1.44 |
| Cu3–Br14 | 2.631 | 1 | 0.278 | 1.16 | 1.47 |
| Cu3–Br15 | 2.747 | 1 | 0.225 | 1.21 | 1.54 |
| Cu2–Br19 | 2.812 | 1 | 0.199 | 1.27 | 1.55 |
| Cu1–Br23 | 2.858 | 1 | 0.181 | 1.29 | 1.57 |
| Cu2–Br9 | 2.895 | 1 | 0.170 | 1.30 | 1.59 |

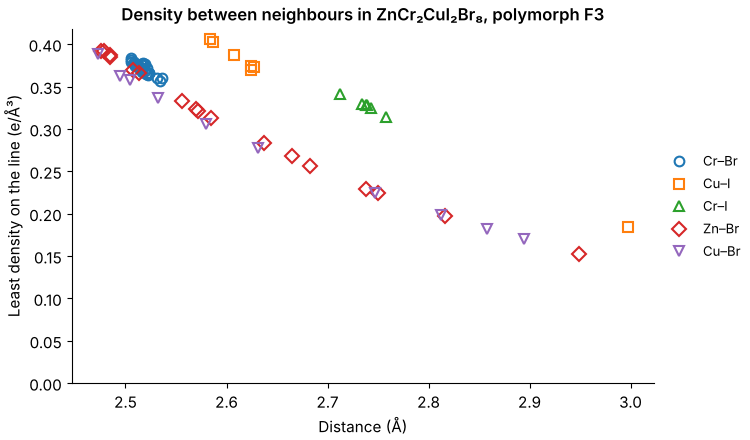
Ordering F3-15 (P1). The least electron density on the straight line between each pair of neighbours, against their distance.

This is the density in e/Å³ along the densest contact of each pair of elements, against the share of the way from the first atom to the second.

| Share | Cr–Br, 2.51 Å | Cu–I, 2.58 Å | Cr–I, 2.71 Å | Zn–Br, 2.48 Å | Cu–Br, 2.47 Å |
| --- | --- | --- | --- | --- | --- |
| 0.15 | 12.4 | 19.2 | 10.8 | 24.3 | 22.4 |
| 0.20 | 6.25 | 6.51 | 4.79 | 8.19 | 8.03 |
| 0.25 | 2.64 | 2.28 | 1.86 | 2.83 | 2.85 |
| 0.30 | 1.12 | 0.971 | 0.782 | 1.14 | 1.17 |
| 0.35 | 0.568 | 0.551 | 0.43 | 0.595 | 0.606 |
| 0.40 | 0.402 | 0.423 | 0.344 | 0.422 | 0.423 |
| 0.45 | 0.391 | 0.41 | 0.355 | 0.394 | 0.389 |
| 0.50 | 0.454 | 0.458 | 0.413 | 0.446 | 0.439 |
| 0.55 | 0.573 | 0.555 | 0.512 | 0.563 | 0.55 |
| 0.60 | 0.759 | 0.715 | 0.665 | 0.751 | 0.734 |
| 0.65 | 1.02 | 0.985 | 0.901 | 1.02 | 1 |
| 0.70 | 1.4 | 1.59 | 1.37 | 1.41 | 1.39 |
| 0.75 | 2.13 | 3.55 | 2.82 | 2.2 | 2.19 |
| 0.80 | 5.08 | 10.4 | 8.33 | 5.38 | 5.4 |
| 0.85 | 20.7 | 28.2 | 24.9 | 21.9 | 22 |

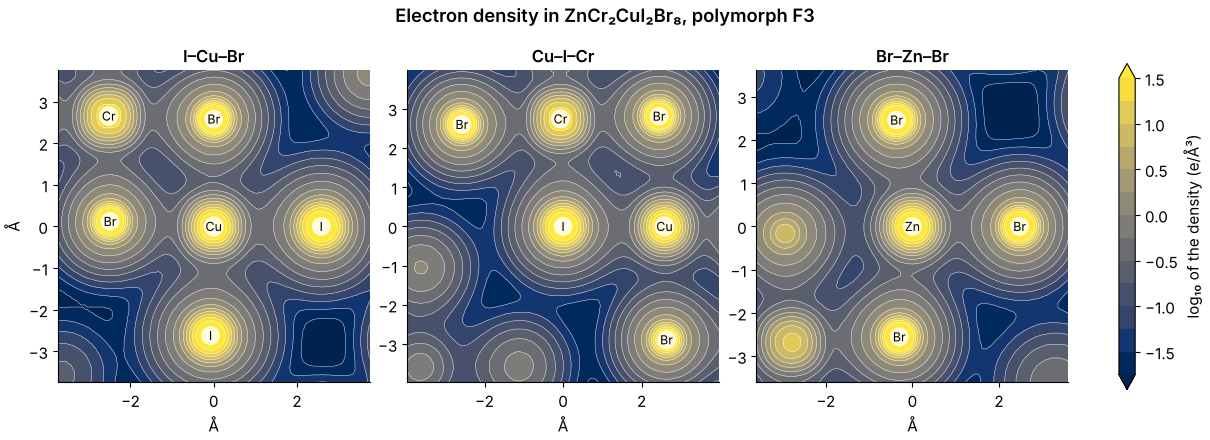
Ordering F3-15 (P1). The density of all electrons in planes through I–Cu–Br, Cu–I–Cr and Br–Zn–Br, with contours a quarter of a decade apart. Atoms within 0.35 Å of a plane are labelled.

The electron localisation function, ELF, is near 1 where electrons pair, 0.5 in a uniform gas, and near 0 between closed shells. It was found from the smooth valence orbitals, as the mean of the two spins', on a grid of 60×72×72 points, so it is only qualitative near a nucleus, and means nothing inside the cores. These are its values along the same lines.

| Share | Cr–Br | Cu–I | Cr–I | Zn–Br | Cu–Br |
| --- | --- | --- | --- | --- | --- |
| 0.25 | 0.54 | 0.13 | 0.47 | 0.11 | 0.12 |
| 0.30 | 0.30 | 0.16 | 0.22 | 0.17 | 0.14 |
| 0.35 | 0.13 | 0.17 | 0.12 | 0.17 | 0.13 |
| 0.40 | 0.14 | 0.27 | 0.23 | 0.17 | 0.16 |
| 0.45 | 0.34 | 0.49 | 0.53 | 0.30 | 0.32 |
| 0.50 | 0.65 | 0.69 | 0.78 | 0.57 | 0.56 |
| 0.55 | 0.82 | 0.80 | 0.86 | 0.77 | 0.74 |
| 0.60 | 0.87 | 0.84 | 0.89 | 0.84 | 0.83 |
| 0.65 | 0.88 | 0.85 | 0.88 | 0.87 | 0.86 |
| 0.70 | 0.87 | 0.82 | 0.86 | 0.86 | 0.86 |
| 0.75 | 0.83 | 0.77 | 0.81 | 0.83 | 0.82 |

| Pair | Mean ELF where the density is least |
| --- | --- |
| Cr–Br | 0.23 |
| Cu–I | 0.35 |
| Cr–I | 0.29 |
| Zn–Br | 0.22 |
| Cu–Br | 0.20 |

Its maxima above 0.6 that lie over 0.45 Å from every nucleus mark bonding pairs, lone pairs, or the closed outer shell of an anion or a cation. One this close to a heavy atom can lie inside its core. In a void with almost no density the function is unreliable. Those over 0.5 Å beyond the nearest atom's covalent radius aren't listed. This is the highest beside each site.

| Nearest site | ELF | Fractional position | Distance (Å) | Next nearest | Its distance (Å) |
| --- | --- | --- | --- | --- | --- |
| I5 | 0.93 | 0.800 0.222 0.986 | 0.98 | Cu2 | 2.98 |
| I2 | 0.93 | 0.733 0.069 0.736 | 0.94 | Cu2 | 2.91 |
| I4 | 0.93 | 0.883 0.458 0.361 | 1.02 | Br16 | 3.01 |
| I6 | 0.93 | 0.133 0.556 0.639 | 1.01 | Cu3 | 2.90 |
| I3 | 0.93 | 0.933 0.597 0.625 | 0.97 | I6 | 2.98 |
| I1 | 0.92 | 0.383 0.208 0.389 | 1.03 | Br17 | 2.86 |
| Br22 | 0.92 | 0.150 0.708 0.528 | 0.83 | Cr6 | 2.83 |
| Br7 | 0.92 | 0.483 0.028 0.194 | 0.79 | Cr1 | 2.84 |
| Br16 | 0.92 | 0.100 0.431 0.389 | 0.78 | Cu3 | 2.79 |
| Br21 | 0.92 | 0.183 0.639 0.139 | 0.83 | Cr6 | 2.92 |
| Br12 | 0.92 | 0.833 0.292 0.472 | 0.82 | Cr4 | 2.92 |
| Br17 | 0.92 | 0.250 0.931 0.278 | 0.81 | Zn3 | 2.75 |
| Br6 | 0.92 | 0.517 0.972 0.819 | 0.77 | Cr2 | 2.83 |
| Br20 | 0.92 | 0.200 0.778 0.000 | 0.84 | Zn3 | 2.82 |
| Br1 | 0.92 | 0.417 0.750 0.056 | 0.83 | Cr1 | 2.81 |
| Br5 | 0.92 | 0.467 0.903 0.347 | 0.83 | Zn2 | 2.89 |
| Br8 | 0.92 | 0.233 0.208 0.139 | 0.81 | Cu2 | 2.85 |
| Br14 | 0.92 | 0.567 0.542 0.819 | 0.84 | Cr4 | 3.07 |
| Br4 | 0.92 | 0.417 0.097 0.569 | 0.84 | Zn1 | 2.86 |
| Br13 | 0.92 | 0.833 0.375 0.875 | 0.80 | Cr3 | 2.90 |
| Br24 | 0.92 | 0.433 0.472 0.194 | 0.80 | Cu1 | 2.96 |
| Br3 | 0.92 | 0.600 0.764 0.597 | 0.82 | Cu1 | 2.80 |
| Br2 | 0.92 | 0.583 0.264 0.958 | 0.85 | Zn1 | 2.81 |
| Br9 | 0.92 | 0.733 0.778 0.875 | 0.82 | Cr1 | 2.86 |
| Br18 | 0.92 | 0.083 0.917 0.722 | 0.87 | Cu2 | 3.02 |
| Br23 | 0.91 | 0.933 0.903 0.472 | 0.88 | Cr6 | 2.95 |
| Br11 | 0.91 | 0.883 0.083 0.292 | 0.80 | Cr1 | 2.97 |
| Br19 | 0.91 | 0.250 0.431 0.944 | 0.87 | Cr3 | 2.98 |
| Br15 | 0.91 | 0.067 0.111 0.528 | 0.87 | Cr3 | 2.95 |
| Br10 | 0.91 | 0.783 0.583 0.056 | 0.82 | Cr6 | 2.93 |
| Cr6 | 0.77 | 0.950 0.694 0.292 | 0.51 | Br10 | 2.23 |
| Cr2 | 0.77 | 0.350 0.000 0.972 | 0.47 | Br6 | 2.22 |
| Cr5 | 0.77 | 0.283 0.625 0.361 | 0.49 | Br21 | 2.21 |
| Cr3 | 0.77 | 0.983 0.333 0.694 | 0.50 | Br12 | 2.24 |
| Cr4 | 0.77 | 0.683 0.333 0.653 | 0.48 | Br13 | 2.23 |
| Cr1 | 0.77 | 0.717 0.986 0.056 | 0.48 | Br11 | 2.22 |

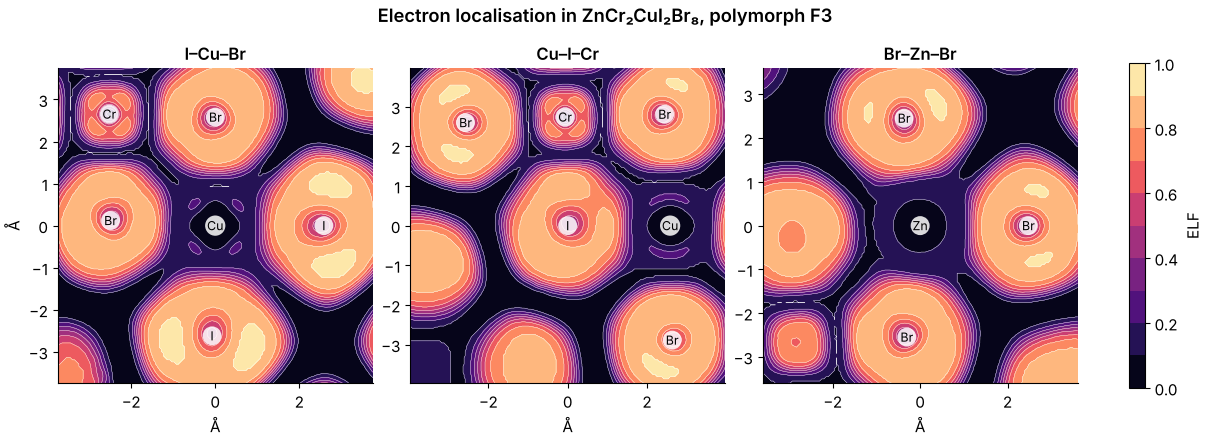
Ordering F3-15 (P1). The electron localisation function of the valence electrons in planes through I–Cu–Br, Cu–I–Cr and Br–Zn–Br. Atoms within 0.35 Å of a plane are labelled, and values inside their cores mean nothing. Any specks or ragged edges where the density is low are numerical noise.

VASP averages an electron's electrostatic energy in the smooth density over a small sphere round each nucleus. Between atoms of one element, a lower energy tends to bind the core electrons more tightly. It isn't a core level, which also feels exchange and correlation, and the true shape of the atom's own shells inside its sphere. So calculated core levels can split by more or less. These are VASP's values in eV, with the atoms in order of atomic number.

```
 average (electrostatic) potential at core
       1-101.9884       2-102.1163       3-101.8842       4-101.9338       5-102.0521
       6-101.9591       7 -62.6515       8 -62.6592       9 -62.7038      10 -71.5196
      11 -71.5101      12 -71.5440      13 -67.6576      14 -67.6644      15 -68.0437
      16 -67.6481      17 -67.6940      18 -68.0671      19 -68.1118      20 -68.3086
      21 -68.0361      22 -68.0480      23 -68.0593      24 -68.0978      25 -68.0730
      26 -68.2753      27 -68.0096      28 -67.7462      29 -67.6836      30 -68.2931
      31 -67.9606      32 -67.7438      33 -68.0669      34 -68.0254      35 -68.0091
      36 -68.2718      37 -98.4034      38 -98.0926      39 -98.1276      40 -98.0534
      41 -98.0785      42 -98.0406
```

| Site | Energy at the core (eV) | Below the element's mean (eV) | Madelung potential of the Bader charges (V) | Of the nominal charges (V) |
| --- | --- | --- | --- | --- |
| Zn1 | -71.520 | 0.00 | -7.71 | -13.72 |
| Zn2 | -71.510 | -0.01 | -7.60 | -13.89 |
| Zn3 | -71.544 | +0.02 | -7.61 | -13.99 |
| Cr1 | -101.988 | 0.00 | -10.39 | -21.11 |
| Cr2 | -102.116 | +0.13 | -10.94 | -21.25 |
| Cr3 | -101.884 | -0.10 | -9.84 | -20.56 |
| Cr4 | -101.934 | -0.06 | -9.78 | -20.61 |
| Cr5 | -102.052 | +0.06 | -11.02 | -21.24 |
| Cr6 | -101.959 | -0.03 | -10.43 | -21.11 |
| Cu1 | -62.651 | -0.02 | -4.81 | -13.87 |
| Cu2 | -62.659 | -0.01 | -4.94 | -13.79 |
| Cu3 | -62.704 | +0.03 | -5.17 | -13.78 |
| I1 | -98.403 | +0.27 | +3.40 | +10.11 |
| I2 | -98.093 | -0.04 | +2.56 | +8.46 |
| I3 | -98.128 | -0.01 | +2.75 | +8.27 |
| I4 | -98.053 | -0.08 | +2.78 | +7.75 |
| I5 | -98.079 | -0.05 | +2.63 | +7.76 |
| I6 | -98.041 | -0.09 | +2.59 | +8.07 |
| Br1 | -67.658 | -0.33 | +4.91 | +9.65 |
| Br2 | -67.664 | -0.32 | +5.07 | +9.52 |
| Br3 | -68.044 | +0.06 | +5.05 | +11.35 |
| Br4 | -67.648 | -0.34 | +4.96 | +9.50 |
| Br5 | -67.694 | -0.29 | +4.87 | +9.47 |
| Br6 | -68.067 | +0.08 | +5.36 | +10.02 |
| Br7 | -68.112 | +0.13 | +5.49 | +10.22 |
| Br8 | -68.309 | +0.33 | +5.50 | +11.78 |
| Br9 | -68.036 | +0.05 | +5.78 | +11.52 |
| Br10 | -68.048 | +0.06 | +5.87 | +11.15 |
| Br11 | -68.059 | +0.08 | +5.89 | +11.22 |
| Br12 | -68.098 | +0.11 | +5.61 | +10.48 |
| Br13 | -68.073 | +0.09 | +5.54 | +10.42 |
| Br14 | -68.275 | +0.29 | +5.66 | +12.07 |
| Br15 | -68.010 | +0.03 | +5.72 | +11.89 |
| Br16 | -67.746 | -0.24 | +4.40 | +9.52 |
| Br17 | -67.684 | -0.30 | +4.91 | +9.70 |
| Br18 | -68.293 | +0.31 | +5.50 | +11.64 |
| Br19 | -67.961 | -0.02 | +5.63 | +11.46 |
| Br20 | -67.744 | -0.24 | +4.99 | +9.34 |
| Br21 | -68.067 | +0.08 | +5.37 | +10.28 |
| Br22 | -68.025 | +0.04 | +5.28 | +9.98 |
| Br23 | -68.009 | +0.03 | +5.75 | +11.64 |
| Br24 | -68.272 | +0.29 | +5.44 | +11.83 |

The Madelung potentials are Ewald sums over point charges at the other nuclei. A higher one binds electrons more tightly, but it leaves out the atom's own charge and the shapes of its neighbours, so it need not follow small shifts. Their energy, E = ½ Σ qV, is -2.38 eV per atom with the Bader charges and -10.12 with the nominal ones.

### Ordering F3-262 (P1)

The cell has 42 atoms, and these vectors in Å, which fix the axes x, y and z and all fractional coordinates: a₁ = (9.8009, -0.0010, 0.0102); a₂ = (-4.5594, 10.8866, -0.0172); a₃ = (-1.6589, -4.4741, 10.8039). The density is that of r²SCAN+rVV10 in VASP at 600 eV, on a 2×2×2 mesh of k-points, and is tabulated on a grid of 180×200×200 points. A Hubbard U − J of 2.2 eV on the d shell of Cr is added, as calculated in VASP for this composition, chosen within the range tried to match HSE06's moment, and the structure is kept as it was relaxed, without a U and with the relaxation's own spins. The spins are parallel, as in the relaxation, which need not be the lowest order.

```
       N       E                     dE             d eps       ncg     rms          rms(c)
DAV:   1     0.687181704736E+04    0.68718E+04   -0.13639E+05  8064   0.203E+03
DAV:   2     0.128185823704E+04   -0.55900E+04   -0.52766E+04 10240   0.826E+02
DAV:   3    -0.325383190447E+03   -0.16072E+04   -0.15067E+04 13536   0.518E+02
DAV:   4    -0.671670938732E+03   -0.34629E+03   -0.32458E+03 14848   0.308E+02
DAV:   5    -0.739195211671E+03   -0.67524E+02   -0.65067E+02 14848   0.144E+02
DAV:   6    -0.752345855552E+03   -0.13151E+02   -0.12758E+02 14848   0.928E+01    0.513E+01
DAV:   7    -0.634120074458E+03    0.11823E+03   -0.14413E+02 13664   0.107E+02    0.260E+01
DAV:   8    -0.639455379807E+03   -0.53353E+01   -0.31247E+01 14736   0.400E+01    0.248E+01
DAV:   9    -0.641215123555E+03   -0.17597E+01   -0.89308E+00 14456   0.216E+01    0.169E+01
DAV:  10    -0.641994863980E+03   -0.77974E+00   -0.25930E+00 14096   0.149E+01    0.113E+01
DAV:  11    -0.642160217955E+03   -0.16535E+00   -0.32908E+00 14464   0.110E+01    0.386E+00
DAV:  12    -0.642417049998E+03   -0.25683E+00   -0.61669E-01 14160   0.822E+00    0.193E+00
DAV:  13    -0.642427149098E+03   -0.10099E-01   -0.12942E-01 14624   0.283E+00    0.153E+00
DAV:  14    -0.642428231141E+03   -0.10820E-02   -0.34248E-02 14256   0.176E+00    0.669E-01
DAV:  15    -0.642427582119E+03    0.64902E-03   -0.20874E-02 14536   0.872E-01    0.439E-01
DAV:  16    -0.642427511814E+03    0.70305E-04   -0.58963E-03 14616   0.529E-01    0.258E-01
DAV:  17    -0.642427783736E+03   -0.27192E-03   -0.10278E-03 13960   0.315E-01    0.172E-01
DAV:  18    -0.642427779860E+03    0.38752E-05   -0.31028E-04 12256   0.126E-01    0.115E-01
DAV:  19    -0.642427759114E+03    0.20746E-04   -0.12247E-04  9672   0.108E-01    0.516E-02
DAV:  20    -0.642427724440E+03    0.34674E-04   -0.51265E-05  7560   0.724E-02    0.187E-02
DAV:  21    -0.642427720013E+03    0.44264E-05   -0.24020E-05  6248   0.581E-02
   1 F= -.64242772E+03 E0= -.64242772E+03  d E =-.285691E-16  mag=    20.9999
```

This is critic2's table, with the atoms in order of atomic number. Volumes are in bohr³, each of 0.14818 Å³. The last column has the valence electrons in each basin, and the columns cp, ncp and mult, which label the sites, aren't used. Nor are Pop and Lap, the sums of the whole density and its Laplacian, which the cusps spoil.

```
* Integrated atomic properties
# Integrable properties 1 to 4
# Id   cp   ncp   Name  Z   mult     Volume            Pop             Lap          electrons
  1    1    1      Cr   24  --   7.04563721E+01  2.18830769E+01 -4.23225951E-02  1.25501497E+01
  2    2    2      Cr   24  --   6.92347376E+01  2.19894474E+01  3.38515235E-01  1.25131437E+01
  3    3    3      Cr   24  --   7.05540896E+01  2.31096164E+01  1.40412850E-01  1.25494098E+01
  4    4    4      Cr   24  --   6.89561224E+01  2.22920805E+01  7.53387962E-01  1.25099833E+01
  5    5    5      Cr   24  --   6.81102963E+01  2.19363449E+01 -4.95840945E-02  1.24703448E+01
  6    6    6      Cr   24  --   6.95815766E+01  2.18439126E+01  2.10423176E-01  1.25119130E+01
  7    7    7      Cu   29  --   8.18706326E+01  2.73418123E+01 -2.61362147E-01  1.02334241E+01
  8    8    8      Cu   29  --   8.25693193E+01  2.92140258E+01  3.92400900E-01  1.02410701E+01
  9    9    9      Cu   29  --   8.54985601E+01  2.73161086E+01 -3.56117760E-02  1.03492919E+01
  10   10   10     Zn   30  --   7.94399809E+01  2.79899787E+01  6.42345609E-01  1.09351040E+01
  11   11   11     Zn   30  --   7.99638609E+01  2.79192965E+01  7.37902251E-02  1.09601565E+01
  12   12   12     Zn   30  --   7.82068769E+01  2.82646283E+01  2.26390212E-01  1.09352787E+01
  13   13   13     Br   35  --   2.24395871E+02  3.51452083E+01 -7.26474732E-01  7.53621194E+00
  14   14   14     Br   35  --   2.11715989E+02  3.47457850E+01 -1.01524881E+00  7.54192331E+00
  15   15   15     Br   35  --   2.12037914E+02  3.45235190E+01  2.58684684E-01  7.49778496E+00
  16   16   16     Br   35  --   2.28468135E+02  3.73580437E+01  3.28880059E+00  7.51717919E+00
  17   17   17     Br   35  --   2.25139620E+02  3.61063723E+01 -2.36280909E+00  7.47465365E+00
  18   18   18     Br   35  --   2.28054870E+02  3.62685976E+01 -1.61732718E+00  7.52654457E+00
  19   19   19     Br   35  --   2.25222294E+02  3.76065843E+01 -8.38869250E-01  7.52140062E+00
  20   20   20     Br   35  --   2.15756739E+02  3.42586942E+01 -1.19576452E+00  7.54381555E+00
  21   21   21     Br   35  --   2.28462103E+02  3.70184633E+01 -2.15889796E-01  7.46303298E+00
  22   22   22     Br   35  --   2.10575987E+02  3.79113656E+01  7.61927154E-01  7.50909222E+00
  23   23   23     Br   35  --   2.16400806E+02  3.42812222E+01  1.01076214E-01  7.54100567E+00
  24   24   24     Br   35  --   2.28063156E+02  4.37117141E+01 -5.74873737E+00  7.52251561E+00
  25   25   25     Br   35  --   2.09211101E+02  3.75843693E+01  5.80757189E-01  7.53800617E+00
  26   26   26     Br   35  --   2.12785547E+02  4.22831416E+01  5.63608419E-01  7.53788027E+00
  27   27   27     Br   35  --   2.19228780E+02  3.49518699E+01 -1.12467089E+00  7.52483702E+00
  28   28   28     Br   35  --   2.28859462E+02  3.50588270E+01  1.75676501E+00  7.51674431E+00
  29   29   29     Br   35  --   2.18593940E+02  4.09793515E+01 -1.28110489E+00  7.50805220E+00
  30   30   30     Br   35  --   2.11813590E+02  3.53799883E+01 -1.51531854E-01  7.54422371E+00
  31   31   31     Br   35  --   2.27870179E+02  3.46023156E+01 -3.12277996E+00  7.53022961E+00
  32   32   32     Br   35  --   2.29348030E+02  3.74896635E+01 -3.97847792E+00  7.52391277E+00
  33   33   33     Br   35  --   2.20821361E+02  3.47249453E+01  2.53433111E+00  7.52563932E+00
  34   34   34     Br   35  --   2.32671755E+02  3.46742704E+01  4.15571997E+00  7.51373087E+00
  35   35   35     Br   35  --   2.12023301E+02  3.43865094E+01  8.58842791E-02  7.49208588E+00
  36   36   36     Br   35  --   2.07291571E+02  3.41734953E+01  9.77932623E-02  7.49060998E+00
  37   37   37     I    53  --   2.69239434E+02  5.16883784E+01  1.24414273E+00  7.26381862E+00
  38   38   38     I    53  --   2.47008114E+02  5.17710554E+01  1.20739495E-01  7.30623852E+00
  39   39   39     I    53  --   2.69261052E+02  5.17883696E+01 -1.80388250E+00  7.28892615E+00
  40   40   40     I    53  --   2.69089915E+02  5.18477378E+01  7.33405881E+00  7.28140645E+00
  41   41   41     I    53  --   2.61366656E+02  5.16880172E+01 -1.15275316E-01  7.29333323E+00
  42   42   42     I    53  --   2.71169682E+02  5.28529090E+01  2.57696188E-02  7.36589589E+00
------------------------------------------------------------------------------------------------
  Sum                            7.77638938E+03  1.48796111E+03 -7.03433839E-12  3.63000001E+02
```

critic2 took 42.3 s, reading the grids included, with 16 threads (AMD EPYC).

The basins hold 363.000 of the cell's 363 valence electrons, and fill 1152.34 of its 1152.34 Å³. An atom's charge is the valence count that the calculation gives it, less the electrons N in its basin. Its radius is that of a sphere of the basin's volume.

The moments are sums of VASP's spin density in soft-edged spheres round the atoms, as large as can be without overlapping (radii Cu 1.10 Å, Cr 1.13 Å). They miss the spin between the spheres, so they can lie below VASP's projected moments.

| Site | Atoms | Fractional position | Valence | N | Charge (e) | Volume (Å³) | Radius (Å) | Moment in a sphere (μB) |
| --- | --- | --- | --- | --- | --- | --- | --- | --- |
| Zn1 | 1 | 0.348 0.236 0.774 | 12 | 10.935 | +1.065 | 11.77 | 1.41 | +0.01 |
| Zn2 | 1 | 0.008 0.897 0.103 | 12 | 10.960 | +1.040 | 11.85 | 1.41 | +0.01 |
| Zn3 | 1 | 0.313 0.429 0.564 | 12 | 10.935 | +1.065 | 11.59 | 1.40 | +0.01 |
| Cr1 | 1 | 0.665 0.966 0.038 | 14 | 12.550 | +1.450 | 10.44 | 1.36 | +2.95 |
| Cr2 | 1 | 0.339 0.033 0.967 | 14 | 12.513 | +1.487 | 10.26 | 1.35 | +2.94 |
| Cr3 | 1 | 0.005 0.309 0.700 | 14 | 12.549 | +1.451 | 10.46 | 1.36 | +2.95 |
| Cr4 | 1 | 0.657 0.366 0.634 | 14 | 12.510 | +1.490 | 10.22 | 1.35 | +2.93 |
| Cr5 | 1 | 0.335 0.638 0.374 | 14 | 12.470 | +1.530 | 10.09 | 1.34 | +2.91 |
| Cr6 | 1 | 0.010 0.712 0.308 | 14 | 12.512 | +1.488 | 10.31 | 1.35 | +2.93 |
| Cu1 | 1 | 0.675 0.780 0.248 | 11 | 10.233 | +0.767 | 12.13 | 1.43 | +0.47 |
| Cu2 | 1 | 0.657 0.562 0.441 | 11 | 10.241 | +0.759 | 12.24 | 1.43 | +0.46 |
| Cu3 | 1 | 0.002 0.104 0.902 | 11 | 10.349 | +0.651 | 12.67 | 1.45 | +0.40 |
| I1 | 1 | 0.480 0.726 0.044 | 7 | 7.264 | -0.264 | 39.90 | 2.12 | +0.08 |
| I2 | 1 | 0.200 0.152 0.109 | 7 | 7.306 | -0.306 | 36.60 | 2.06 | +0.02 |
| I3 | 1 | 0.819 0.065 0.699 | 7 | 7.289 | -0.289 | 39.90 | 2.12 | +0.06 |
| I4 | 1 | 0.811 0.472 0.306 | 7 | 7.281 | -0.281 | 39.88 | 2.12 | +0.08 |
| I5 | 1 | 0.857 0.206 0.038 | 7 | 7.293 | -0.293 | 38.73 | 2.10 | +0.08 |
| I6 | 1 | 0.870 0.429 0.844 | 7 | 7.366 | -0.366 | 40.18 | 2.12 | -0.06 |
| Br1 | 1 | 0.509 0.260 0.971 | 7 | 7.536 | -0.536 | 33.25 | 1.99 | -0.02 |
| Br2 | 1 | 0.464 0.317 0.441 | 7 | 7.542 | -0.542 | 31.37 | 1.96 | -0.02 |
| Br3 | 1 | 0.519 0.671 0.567 | 7 | 7.498 | -0.498 | 31.42 | 1.96 | +0.03 |
| Br4 | 1 | 0.479 0.145 0.634 | 7 | 7.517 | -0.517 | 33.86 | 2.01 | -0.02 |
| Br5 | 1 | 0.524 0.857 0.376 | 7 | 7.475 | -0.475 | 33.36 | 2.00 | +0.06 |
| Br6 | 1 | 0.470 0.918 0.845 | 7 | 7.527 | -0.527 | 33.79 | 2.01 | -0.03 |
| Br7 | 1 | 0.529 0.076 0.159 | 7 | 7.521 | -0.521 | 33.37 | 2.00 | -0.04 |
| Br8 | 1 | 0.800 0.857 0.913 | 7 | 7.544 | -0.544 | 31.97 | 1.97 | -0.03 |
| Br9 | 1 | 0.824 0.590 0.630 | 7 | 7.463 | -0.463 | 33.85 | 2.01 | +0.07 |
| Br10 | 1 | 0.817 0.669 0.115 | 7 | 7.509 | -0.509 | 31.20 | 1.95 | +0.02 |
| Br11 | 1 | 0.852 0.013 0.233 | 7 | 7.541 | -0.541 | 32.07 | 1.97 | -0.02 |
| Br12 | 1 | 0.800 0.261 0.515 | 7 | 7.522 | -0.522 | 33.80 | 2.01 | -0.04 |
| Br13 | 1 | 0.523 0.471 0.764 | 7 | 7.538 | -0.538 | 31.00 | 1.95 | -0.03 |
| Br14 | 1 | 0.133 0.200 0.566 | 7 | 7.538 | -0.538 | 31.53 | 1.96 | -0.03 |
| Br15 | 1 | 0.158 0.414 0.369 | 7 | 7.525 | -0.525 | 32.49 | 1.98 | -0.02 |
| Br16 | 1 | 0.179 0.932 0.302 | 7 | 7.517 | -0.517 | 33.91 | 2.01 | -0.02 |
| Br17 | 1 | 0.150 0.000 0.776 | 7 | 7.508 | -0.508 | 32.39 | 1.98 | +0.02 |
| Br18 | 1 | 0.199 0.348 0.890 | 7 | 7.544 | -0.544 | 31.39 | 1.96 | -0.03 |
| Br19 | 1 | 0.149 0.813 0.961 | 7 | 7.530 | -0.530 | 33.77 | 2.01 | -0.02 |
| Br20 | 1 | 0.184 0.530 0.701 | 7 | 7.524 | -0.524 | 33.99 | 2.01 | -0.02 |
| Br21 | 1 | 0.142 0.598 0.184 | 7 | 7.526 | -0.526 | 32.72 | 1.98 | -0.03 |
| Br22 | 1 | 0.205 0.755 0.497 | 7 | 7.514 | -0.514 | 34.48 | 2.02 | -0.04 |
| Br23 | 1 | 0.870 0.817 0.431 | 7 | 7.492 | -0.492 | 31.42 | 1.96 | +0.03 |
| Br24 | 1 | 0.473 0.529 0.252 | 7 | 7.491 | -0.491 | 30.72 | 1.94 | +0.04 |

For an error bar the charges were found again in r²SCAN+U with lighter settings: 500 eV, a 1×1×1 mesh, a grid of 144×180×180 points and no rVV10.

```
* Integrated atomic properties
# Integrable properties 1 to 4
# Id   cp   ncp   Name  Z   mult     Volume            Pop             Lap          electrons
  1    1    1      Cr   24  --   7.01050336E+01  2.43659573E+01 -7.22320329E-01  1.25400670E+01
  2    2    2      Cr   24  --   6.89025906E+01  2.35082537E+01 -3.85593073E-02  1.25052631E+01
  3    3    3      Cr   24  --   7.01770048E+01  2.21282364E+01  3.89249443E-01  1.25401073E+01
  4    4    4      Cr   24  --   6.86084082E+01  2.26501435E+01  2.26820539E-01  1.25020697E+01
  5    5    5      Cr   24  --   6.77651497E+01  2.17307351E+01  4.24617536E-01  1.24629213E+01
  6    6    6      Cr   24  --   6.92039386E+01  2.19079490E+01 -2.64857795E-01  1.25034103E+01
  7    7    7      Cu   29  --   8.15691436E+01  2.70991916E+01 -2.36156584E-01  1.02269809E+01
  8    8    8      Cu   29  --   8.23709662E+01  2.70951216E+01 -1.62831968E-01  1.02355334E+01
  9    9    9      Cu   29  --   8.52519478E+01  2.71013260E+01  2.64946446E-01  1.03427260E+01
  10   10   10     Zn   30  --   7.92900946E+01  2.80405262E+01 -3.32862670E-01  1.09302112E+01
  11   11   11     Zn   30  --   7.97468552E+01  2.78194629E+01 -2.14956337E-01  1.09541954E+01
  12   12   12     Zn   30  --   7.80141324E+01  2.84667227E+01  6.33400841E-02  1.09291029E+01
  13   13   13     Br   35  --   2.24433792E+02  3.42611038E+01  5.07306993E-01  7.53793559E+00
  14   14   14     Br   35  --   2.11827544E+02  3.43897831E+01 -1.71938069E+00  7.54449202E+00
  15   15   15     Br   35  --   2.12302733E+02  3.79994224E+01  5.20406295E-01  7.50235997E+00
  16   16   16     Br   35  --   2.28467899E+02  4.38837409E+01  1.49403197E+01  7.51924078E+00
  17   17   17     Br   35  --   2.25067085E+02  3.41668706E+01 -3.11605340E+00  7.47450012E+00
  18   18   18     Br   35  --   2.28108971E+02  3.44020978E+01 -6.03621514E+00  7.52979624E+00
  19   19   19     Br   35  --   2.25186834E+02  3.47014068E+01  8.91832218E-01  7.52197136E+00
  20   20   20     Br   35  --   2.15792507E+02  3.73739980E+01  2.60683017E+00  7.54534939E+00
  21   21   21     Br   35  --   2.28744041E+02  3.39603569E+01  1.76110692E+00  7.46610440E+00
  22   22   22     Br   35  --   2.10829120E+02  3.42963745E+01  2.17120700E+00  7.51271232E+00
  23   23   23     Br   35  --   2.16577448E+02  3.42293269E+01 -1.95703779E-02  7.54353049E+00
  24   24   24     Br   35  --   2.28236826E+02  3.52370426E+01 -1.35688372E+00  7.52595560E+00
  25   25   25     Br   35  --   2.09190931E+02  3.40432016E+01 -6.96190036E-01  7.54001294E+00
  26   26   26     Br   35  --   2.12825533E+02  3.60183458E+01  1.67151979E+00  7.54082473E+00
  27   27   27     Br   35  --   2.19312396E+02  3.43223851E+01  1.09125706E+00  7.52531137E+00
  28   28   28     Br   35  --   2.29046019E+02  3.42722183E+01  1.10790240E+00  7.51884891E+00
  29   29   29     Br   35  --   2.18827596E+02  3.43199321E+01 -9.70432258E-01  7.51310688E+00
  30   30   30     Br   35  --   2.11884977E+02  3.43059552E+01 -6.29302104E-01  7.54626663E+00
  31   31   31     Br   35  --   2.27777911E+02  3.43769550E+01 -2.48788997E+00  7.53215881E+00
  32   32   32     Br   35  --   2.29377931E+02  3.43198877E+01 -1.06581399E+00  7.52609011E+00
  33   33   33     Br   35  --   2.20822965E+02  3.41893833E+01  3.11193427E-01  7.52700911E+00
  34   34   34     Br   35  --   2.32711751E+02  3.40801972E+01  6.35165934E-01  7.51440547E+00
  35   35   35     Br   35  --   2.12041193E+02  3.41537261E+01  4.15617970E-01  7.49216635E+00
  36   36   36     Br   35  --   2.07318474E+02  3.51768933E+01 -4.44018917E-01  7.49067740E+00
  37   37   37     I    53  --   2.69591902E+02  5.43696559E+01 -7.40437382E-01  7.27162803E+00
  38   38   38     I    53  --   2.47170833E+02  5.15487703E+01 -1.65691334E+00  7.31127780E+00
  39   39   39     I    53  --   2.69712835E+02  5.25104909E+01 -7.52665141E+00  7.29675952E+00
  40   40   40     I    53  --   2.69159155E+02  5.50147848E+01 -1.14347053E+00  7.28480593E+00
  41   41   41     I    53  --   2.61491478E+02  5.21296961E+01  2.75661739E+00  7.29649866E+00
  42   42   42     I    53  --   2.71545432E+02  5.19862804E+01 -1.17548907E+00  7.37561516E+00
------------------------------------------------------------------------------------------------
  Sum                            7.77638938E+03  1.46195391E+03 -1.93673966E-11  3.63000001E+02
```

critic2 took 26.2 s, reading the grids included, with 16 threads (AMD EPYC).

Then they were found with those settings in the hybrid HSE06, with no U.

```
       N       E                     dE             d eps       ncg     rms          rms(c)
DAV:   1    -0.200163688224E+03   -0.20016E+03   -0.51518E+00  1488   0.321E+01    0.154E+00
DAV:   2    -0.200412536627E+03   -0.24885E+00   -0.22639E+00  1616   0.813E+00    0.145E+00
DAV:   3    -0.200417686465E+03   -0.51498E-02   -0.11654E-01  1584   0.300E+00    0.133E+00
DAV:   4    -0.200413678497E+03    0.40080E-02   -0.34185E-02  1504   0.132E+00    0.938E-01
DAV:   5    -0.200411358788E+03    0.23197E-02   -0.16460E-02  1392   0.106E+00    0.634E-01
DAV:   6    -0.200410140479E+03    0.12183E-02   -0.10848E-02  1184   0.813E-01    0.465E-01
DAV:   7    -0.200409873306E+03    0.26717E-03   -0.48901E-03   912   0.501E-01    0.331E-01
DAV:   8    -0.200409669653E+03    0.20365E-03   -0.13267E-03   640   0.391E-01    0.233E-01
DAV:   9    -0.200409578586E+03    0.91067E-04   -0.91226E-04   512   0.353E-01    0.171E-01
DAV:  10    -0.200409562646E+03    0.15940E-04   -0.73140E-04   512   0.338E-01    0.131E-01
DAV:  11    -0.200409589555E+03   -0.26909E-04   -0.63510E-04   512   0.295E-01    0.105E-01
DAV:  12    -0.200409632470E+03   -0.42915E-04   -0.53496E-04   512   0.283E-01    0.839E-02
DAV:  13    -0.200409678038E+03   -0.45569E-04   -0.44413E-04   512   0.245E-01    0.680E-02
DAV:  14    -0.200409719790E+03   -0.41752E-04   -0.36355E-04   512   0.235E-01
   1 F= -.20040972E+03 E0= -.20040972E+03  d E =-.126352E-20  mag=    21.0000
```

```
* Integrated atomic properties
# Integrable properties 1 to 4
# Id   cp   ncp   Name  Z   mult     Volume            Pop             Lap          electrons
  1    1    1      Cr   24  --   7.14740606E+01  2.44056527E+01 -8.60498782E-01  1.25790420E+01
  2    2    2      Cr   24  --   7.01571136E+01  2.35455966E+01 -2.08857598E-01  1.25419038E+01
  3    3    3      Cr   24  --   7.15470992E+01  2.21681090E+01  3.16367255E-01  1.25792950E+01
  4    4    4      Cr   24  --   6.98672482E+01  2.26881305E+01  3.77486622E-01  1.25393284E+01
  5    5    5      Cr   24  --   6.89319350E+01  2.17661861E+01  3.94157424E-01  1.24978606E+01
  6    6    6      Cr   24  --   7.04835569E+01  2.19452333E+01 -2.61820644E-01  1.25401178E+01
  7    7    7      Cu   29  --   8.04631244E+01  2.70622325E+01 -2.57550772E-01  1.01901939E+01
  8    8    8      Cu   29  --   8.12398187E+01  2.70599716E+01 -1.55856841E-01  1.02003309E+01
  9    9    9      Cu   29  --   8.43724998E+01  2.70799836E+01  3.05395324E-01  1.03212834E+01
  10   10   10     Zn   30  --   7.85793787E+01  2.80249783E+01 -3.98250585E-01  1.09146530E+01
  11   11   11     Zn   30  --   7.90625386E+01  2.78028179E+01 -2.28486636E-01  1.09376506E+01
  12   12   12     Zn   30  --   7.73557781E+01  2.84519900E+01  2.88647449E-02  1.09144284E+01
  13   13   13     Br   35  --   2.24548582E+02  3.42591829E+01  3.31299749E-01  7.53609472E+00
  14   14   14     Br   35  --   2.11949981E+02  3.43888105E+01 -1.52676854E+00  7.54359147E+00
  15   15   15     Br   35  --   2.12389484E+02  3.79987888E+01  3.73115436E-01  7.50171705E+00
  16   16   16     Br   35  --   2.28473467E+02  4.38800511E+01  1.46761330E+01  7.51615160E+00
  17   17   17     Br   35  --   2.25094851E+02  3.41669808E+01 -2.98436727E+00  7.47543502E+00
  18   18   18     Br   35  --   2.27809760E+02  3.43908699E+01 -6.00447086E+00  7.51867359E+00
  19   19   19     Br   35  --   2.24946841E+02  3.46905211E+01  8.73387357E-01  7.51123354E+00
  20   20   20     Br   35  --   2.15967691E+02  3.73733252E+01  2.27883687E+00  7.54467399E+00
  21   21   21     Br   35  --   2.28803987E+02  3.39609487E+01  1.80937023E+00  7.46734234E+00
  22   22   22     Br   35  --   2.11052606E+02  3.42973506E+01  1.65492780E+00  7.51376527E+00
  23   23   23     Br   35  --   2.16794556E+02  3.42306726E+01 -9.73058218E-02  7.54485934E+00
  24   24   24     Br   35  --   2.27934082E+02  3.52259256E+01 -7.11049550E-01  7.51500181E+00
  25   25   25     Br   35  --   2.09317753E+02  3.40424389E+01 -6.53140738E-01  7.53885502E+00
  26   26   26     Br   35  --   2.12956777E+02  3.60182226E+01  1.66305748E+00  7.54032727E+00
  27   27   27     Br   35  --   2.19381605E+02  3.43201923E+01  8.74379579E-01  7.52356804E+00
  28   28   28     Br   35  --   2.29003172E+02  3.42680794E+01  1.14030592E+00  7.51580328E+00
  29   29   29     Br   35  --   2.18985711E+02  3.43195208E+01 -8.48447281E-01  7.51240651E+00
  30   30   30     Br   35  --   2.12140549E+02  3.43062508E+01 -5.74272888E-01  7.54610544E+00
  31   31   31     Br   35  --   2.27809734E+02  3.43742086E+01 -2.33869006E+00  7.53002300E+00
  32   32   32     Br   35  --   2.29440410E+02  3.43179296E+01 -1.09847511E+00  7.52451449E+00
  33   33   33     Br   35  --   2.20604235E+02  3.41782927E+01  2.89863241E-01  7.51627858E+00
  34   34   34     Br   35  --   2.32378999E+02  3.40688071E+01  6.89767594E-01  7.50380839E+00
  35   35   35     Br   35  --   2.12146623E+02  3.41543544E+01  3.31481590E-01  7.49309807E+00
  36   36   36     Br   35  --   2.07438653E+02  3.51771596E+01 -3.44922645E-01  7.49116701E+00
  37   37   37     I    53  --   2.69123268E+02  5.43732069E+01 -4.66626826E-01  7.27486313E+00
  38   38   38     I    53  --   2.46783712E+02  5.15472826E+01 -1.37109821E+00  7.30908778E+00
  39   39   39     I    53  --   2.69225802E+02  5.25095167E+01 -7.56176204E+00  7.29551264E+00
  40   40   40     I    53  --   2.68718819E+02  5.50171970E+01 -1.19413145E+00  7.28736910E+00
  41   41   41     I    53  --   2.61051544E+02  5.21272464E+01  2.87966456E+00  7.29366273E+00
  42   42   42     I    53  --   2.70581972E+02  5.19698164E+01 -1.14101068E+00  7.35892262E+00
------------------------------------------------------------------------------------------------
  Sum                            7.77638938E+03  1.46195403E+03 -5.57265345E-12  3.63000001E+02
```

The error bar is the root of the sum of the squares of the two changes in each element's mean. It covers the settings and the choice between these two functionals, and not the choice of how to divide space.

| Element | First run (e) | Lighter settings (e) | HSE06 (e) | ± |
| --- | --- | --- | --- | --- |
| Zn | +1.056 | +1.062 | +1.078 | 0.017 |
| Cr | +1.483 | +1.491 | +1.454 | 0.038 |
| Cu | +0.725 | +0.732 | +0.763 | 0.032 |
| I | -0.300 | -0.306 | -0.303 | 0.007 |
| Br | -0.518 | -0.520 | -0.518 | 0.003 |

Hirshfeld's rule divides space otherwise. It shares the density at each point among the atoms in proportion to their free, neutral densities, and usually gives smaller charges. Here it was applied to the smooth valence density of the first run.

```
* Integrated atomic properties
# Integrable properties 1 to 4
# Id   cp   ncp   Name  Z   mult     Volume            Pop             Lap          electrons
  1    1    1      Cr   24  --   1.30935364E+02  2.30078702E+01  1.41155272E+00  1.36212722E+01
  2    2    2      Cr   24  --   1.31920599E+02  2.31356988E+01  1.55006282E+00  1.36101238E+01
  3    3    3      Cr   24  --   1.30873630E+02  2.42339725E+01  1.45017216E+00  1.36201805E+01
  4    4    4      Cr   24  --   1.30885191E+02  2.34413928E+01  1.56874445E+00  1.36096684E+01
  5    5    5      Cr   24  --   1.31546073E+02  2.31072890E+01  1.65289470E+00  1.35967038E+01
  6    6    6      Cr   24  --   1.33010763E+02  2.29895192E+01  1.53873961E+00  1.36088301E+01
  7    7    7      Cu   29  --   1.13611058E+02  2.78662677E+01  2.53355830E-01  1.07466884E+01
  8    8    8      Cu   29  --   1.14309030E+02  2.97350972E+01  2.21347762E-01  1.07509642E+01
  9    9    9      Cu   29  --   1.13240759E+02  2.77643245E+01 -1.02471911E-03  1.07793595E+01
  10   10   10     Zn   30  --   1.24203102E+02  2.87550340E+01  8.86842010E-01  1.16867697E+01
  11   11   11     Zn   30  --   1.23087025E+02  2.86703383E+01  7.85028491E-01  1.16956454E+01
  12   12   12     Zn   30  --   1.21954267E+02  2.90344571E+01  8.79108521E-01  1.16915624E+01
  13   13   13     Br   35  --   2.01223064E+02  3.47708450E+01 -5.08484875E-01  7.17191698E+00
  14   14   14     Br   35  --   1.88917757E+02  3.43494689E+01 -5.29922250E-01  7.15590240E+00
  15   15   15     Br   35  --   1.90742818E+02  3.41332925E+01 -4.79078281E-01  7.11761463E+00
  16   16   16     Br   35  --   2.06182034E+02  3.69896569E+01 -4.79348594E-01  7.15924929E+00
  17   17   17     Br   35  --   2.04632713E+02  3.57786940E+01 -3.99678260E-01  7.15585384E+00
  18   18   18     Br   35  --   2.04945215E+02  3.58718095E+01 -5.79831127E-01  7.14400797E+00
  19   19   19     Br   35  --   2.02905168E+02  3.72080407E+01 -5.95206631E-01  7.13730331E+00
  20   20   20     Br   35  --   1.93219506E+02  3.38618602E+01 -5.46413424E-01  7.15708960E+00
  21   21   21     Br   35  --   2.09178645E+02  3.66961363E+01 -3.73053503E-01  7.14942111E+00
  22   22   22     Br   35  --   1.88612090E+02  3.75120441E+01 -5.48351245E-01  7.11977308E+00
  23   23   23     Br   35  --   1.93451246E+02  3.38883825E+01 -5.36895986E-01  7.15804511E+00
  24   24   24     Br   35  --   2.05057032E+02  4.33140802E+01 -6.30899621E-01  7.13915159E+00
  25   25   25     Br   35  --   1.87287506E+02  3.71656945E+01 -5.86534220E-01  7.13026682E+00
  26   26   26     Br   35  --   1.90512473E+02  4.18670041E+01 -6.03335557E-01  7.13251958E+00
  27   27   27     Br   35  --   1.97452418E+02  3.45811902E+01 -4.87579078E-01  7.16465071E+00
  28   28   28     Br   35  --   2.07215667E+02  3.46974636E+01 -4.55329420E-01  7.16595394E+00
  29   29   29     Br   35  --   1.95938662E+02  4.05823592E+01 -5.52150420E-01  7.12083117E+00
  30   30   30     Br   35  --   1.88773339E+02  3.49770991E+01 -5.61355874E-01  7.15150247E+00
  31   31   31     Br   35  --   2.04425999E+02  3.42325807E+01 -4.95761217E-01  7.17060073E+00
  32   32   32     Br   35  --   2.06732831E+02  3.71215755E+01 -4.86062673E-01  7.16614272E+00
  33   33   33     Br   35  --   1.97843874E+02  3.43265391E+01 -5.84629441E-01  7.14148291E+00
  34   34   34     Br   35  --   2.09848457E+02  3.42837337E+01 -5.46589296E-01  7.13759672E+00
  35   35   35     Br   35  --   1.91395958E+02  3.40255999E+01 -4.27118418E-01  7.14064622E+00
  36   36   36     Br   35  --   1.87409950E+02  3.38103396E+01 -4.31945616E-01  7.13683105E+00
  37   37   37     I    53  --   2.60776137E+02  5.14819718E+01  1.10686854E-01  7.07580628E+00
  38   38   38     I    53  --   2.36770779E+02  5.14838559E+01  5.68138602E-02  7.04130922E+00
  39   39   39     I    53  --   2.59487595E+02  5.15680668E+01  8.03560513E-02  7.08670741E+00
  40   40   40     I    53  --   2.58312586E+02  5.16311344E+01  7.83586067E-02  7.08288386E+00
  41   41   41     I    53  --   2.50282451E+02  5.14642129E+01  3.06432638E-02  7.08738948E+00
  42   42   42     I    53  --   2.57278548E+02  5.25451201E+01 -1.28127966E-01  7.08378207E+00
------------------------------------------------------------------------------------------------
  Sum                            7.77638938E+03  1.48796111E+03 -1.59962993E-09  3.63000001E+02
```

critic2 took 48.7 s, reading the grids included, with 16 threads (AMD EPYC).

| Element | Valence | Mean N | Hirshfeld charge (e) | Bader charge (e) |
| --- | --- | --- | --- | --- |
| Zn | 12 | 11.691 | +0.309 | +1.056 |
| Cr | 14 | 13.611 | +0.389 | +1.483 |
| Cu | 11 | 10.759 | +0.241 | +0.725 |
| I | 7 | 7.076 | -0.076 | -0.300 |
| Br | 7 | 7.147 | -0.147 | -0.518 |

The nominal charges are oxidation states that were assumed with the composition, and not calculated, so they need not be this structure's. Against them the mean Bader charges are Zn +1.06 for +2 (53%), Cr +1.48 for +3 (49%), Cu +0.73 for +2 (36%), I -0.30 for -1 (30%) and Br -0.52 for -1 (52%).

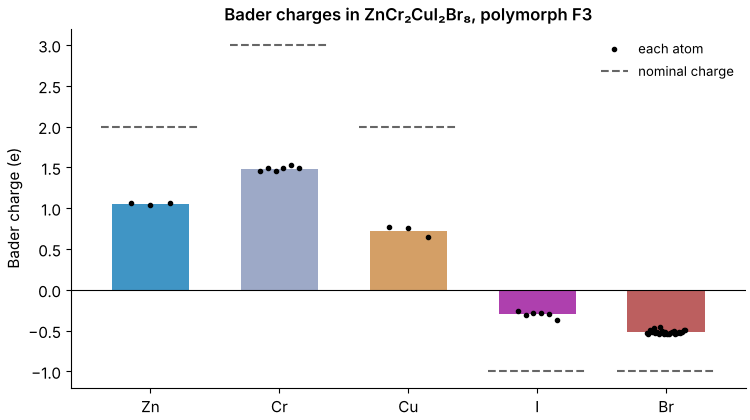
Ordering F3-262 (P1). The Bader charge of each atom (dots) and each element's mean (bars), with the assumed nominal charges (dashed).

Neighbours are pairs with no third atom in the sphere that they span, and within 1.2 times either atom's nearest distance, with each distance scaled by the two covalent radii. A contact with under a fifth of the density of the densest one between the same elements is left out, as is one whose line dips twice. Along each pair's straight line the density of all electrons was interpolated, and its least value found. That lies close to the bond critical point of an unbent bond. It is low where closed shells touch, and higher where electrons are shared. Its place divides the distance into two radii.

| Pair | Distance (Å) | In the cell | Least density (e/Å³) | First radius (Å) | Second radius (Å) |
| --- | --- | --- | --- | --- | --- |
| Cu3–I3 | 2.589 | 1 | 0.400 | 1.11 | 1.48 |
| Cu1–I1 | 2.601 | 1 | 0.395 | 1.12 | 1.48 |
| Cu2–I4 | 2.615 | 1 | 0.382 | 1.12 | 1.49 |
| Cu3–I5 | 2.624 | 1 | 0.374 | 1.13 | 1.50 |
| Cu3–I2 | 2.656 | 1 | 0.347 | 1.14 | 1.51 |
| Cr1–Br11 | 2.501 | 1 | 0.385 | 1.08 | 1.43 |
| Cr2–Br7 | 2.507 | 1 | 0.377 | 1.08 | 1.43 |
| Cr4–Br2 | 2.507 | 1 | 0.380 | 1.08 | 1.43 |
| Cr6–Br16 | 2.510 | 1 | 0.384 | 1.08 | 1.43 |
| Cr1–Br7 | 2.511 | 1 | 0.371 | 1.08 | 1.43 |
| Cr1–Br8 | 2.512 | 1 | 0.376 | 1.08 | 1.43 |
| Cr4–Br13 | 2.512 | 1 | 0.374 | 1.08 | 1.43 |
| Cr6–Br23 | 2.512 | 1 | 0.378 | 1.08 | 1.43 |
| Cr2–Br6 | 2.514 | 1 | 0.373 | 1.08 | 1.43 |
| Cr5–Br21 | 2.514 | 1 | 0.371 | 1.08 | 1.43 |
| Cr5–Br15 | 2.514 | 1 | 0.377 | 1.08 | 1.43 |
| Cr2–Br19 | 2.515 | 1 | 0.378 | 1.08 | 1.43 |
| Cr4–Br12 | 2.515 | 1 | 0.371 | 1.08 | 1.43 |
| Cr6–Br22 | 2.515 | 1 | 0.371 | 1.08 | 1.43 |
| Cr3–Br12 | 2.517 | 1 | 0.368 | 1.08 | 1.43 |
| Cr3–Br18 | 2.517 | 1 | 0.368 | 1.08 | 1.43 |
| Cr5–Br5 | 2.518 | 1 | 0.377 | 1.08 | 1.44 |
| Cr3–Br20 | 2.519 | 1 | 0.375 | 1.08 | 1.44 |
| Cr5–Br22 | 2.520 | 1 | 0.368 | 1.08 | 1.44 |
| Cr5–Br24 | 2.520 | 1 | 0.372 | 1.08 | 1.44 |
| Cr6–Br21 | 2.520 | 1 | 0.365 | 1.08 | 1.44 |
| Cr1–Br6 | 2.522 | 1 | 0.363 | 1.08 | 1.44 |
| Cr3–Br14 | 2.522 | 1 | 0.367 | 1.08 | 1.44 |
| Cr4–Br4 | 2.523 | 1 | 0.370 | 1.08 | 1.44 |
| Cr5–Br3 | 2.525 | 1 | 0.364 | 1.09 | 1.44 |
| Cr6–Br10 | 2.527 | 1 | 0.361 | 1.09 | 1.44 |
| Cr2–Br1 | 2.528 | 1 | 0.366 | 1.09 | 1.44 |
| Cr4–Br9 | 2.534 | 1 | 0.360 | 1.09 | 1.44 |
| Cr2–Br17 | 2.535 | 1 | 0.355 | 1.09 | 1.44 |
| Cr3–I6 | 2.701 | 1 | 0.346 | 1.13 | 1.57 |
| Cr4–I6 | 2.702 | 1 | 0.344 | 1.13 | 1.57 |
| Cr2–I2 | 2.709 | 1 | 0.343 | 1.11 | 1.60 |
| Cr1–I5 | 2.731 | 1 | 0.331 | 1.15 | 1.58 |
| Cr1–I1 | 2.733 | 1 | 0.331 | 1.15 | 1.59 |
| Cr6–I4 | 2.739 | 1 | 0.327 | 1.12 | 1.62 |
| Cr3–I3 | 2.744 | 1 | 0.323 | 1.13 | 1.62 |
| Zn1–Br4 | 2.479 | 1 | 0.392 | 1.09 | 1.39 |
| Zn3–Br15 | 2.486 | 1 | 0.384 | 1.09 | 1.39 |
| Zn1–Br1 | 2.498 | 1 | 0.376 | 1.10 | 1.40 |
| Zn3–Br20 | 2.501 | 1 | 0.374 | 1.10 | 1.40 |
| Zn2–Br16 | 2.503 | 1 | 0.374 | 1.10 | 1.40 |
| Zn2–Br19 | 2.529 | 1 | 0.354 | 1.11 | 1.42 |
| Zn1–Br18 | 2.592 | 1 | 0.310 | 1.14 | 1.45 |
| Zn3–Br14 | 2.606 | 1 | 0.299 | 1.15 | 1.46 |
| Zn2–Br8 | 2.615 | 1 | 0.296 | 1.15 | 1.46 |
| Zn3–Br2 | 2.647 | 1 | 0.278 | 1.16 | 1.48 |
| Zn2–Br10 | 2.670 | 1 | 0.263 | 1.17 | 1.50 |
| Zn1–Br13 | 2.681 | 1 | 0.258 | 1.18 | 1.50 |
| Zn3–Br13 | 2.697 | 1 | 0.249 | 1.19 | 1.51 |
| Zn1–Br17 | 2.723 | 1 | 0.238 | 1.20 | 1.52 |
| Zn2–Br11 | 2.762 | 1 | 0.221 | 1.22 | 1.55 |
| Zn3–Br3 | 2.775 | 1 | 0.213 | 1.22 | 1.55 |
| Zn1–Br14 | 2.806 | 1 | 0.202 | 1.23 | 1.57 |
| Cu2–Br9 | 2.433 | 1 | 0.421 | 1.07 | 1.36 |
| Cu1–Br23 | 2.478 | 1 | 0.377 | 1.09 | 1.39 |
| Cu2–Br24 | 2.482 | 1 | 0.374 | 1.09 | 1.39 |
| Cu1–Br5 | 2.484 | 1 | 0.379 | 1.09 | 1.39 |
| Cu2–Br3 | 2.542 | 1 | 0.330 | 1.12 | 1.42 |
| Cu3–Br17 | 2.596 | 1 | 0.296 | 1.14 | 1.45 |
| Cu1–Br10 | 2.635 | 1 | 0.276 | 1.16 | 1.48 |
| Cu1–Br11 | 2.700 | 1 | 0.246 | 1.19 | 1.51 |
| Cu2–Br2 | 2.776 | 1 | 0.212 | 1.22 | 1.55 |
| Cu3–Br18 | 2.838 | 1 | 0.189 | 1.28 | 1.56 |
| Cu3–Br8 | 2.874 | 1 | 0.176 | 1.29 | 1.58 |
| Cu1–Br24 | 2.880 | 1 | 0.174 | 1.30 | 1.58 |
| Zn2–I2 | 2.845 | 1 | 0.249 | 1.19 | 1.65 |

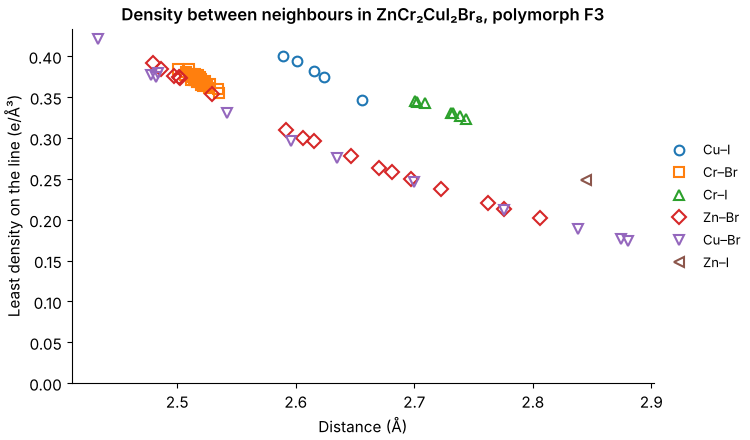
Ordering F3-262 (P1). The least electron density on the straight line between each pair of neighbours, against their distance.

This is the density in e/Å³ along the densest contact of each pair of elements, against the share of the way from the first atom to the second.

| Share | Cu–I, 2.59 Å | Cr–Br, 2.50 Å | Cr–I, 2.70 Å | Zn–Br, 2.48 Å | Cu–Br, 2.43 Å | Zn–I, 2.85 Å |
| --- | --- | --- | --- | --- | --- | --- |
| 0.15 | 19.2 | 12.4 | 10.9 | 24.2 | 22.9 | 15 |
| 0.20 | 6.46 | 6.29 | 4.86 | 8.13 | 8.4 | 4.3 |
| 0.25 | 2.25 | 2.66 | 1.9 | 2.8 | 3.01 | 1.41 |
| 0.30 | 0.958 | 1.13 | 0.799 | 1.13 | 1.24 | 0.588 |
| 0.35 | 0.543 | 0.57 | 0.439 | 0.591 | 0.647 | 0.332 |
| 0.40 | 0.416 | 0.402 | 0.349 | 0.421 | 0.459 | 0.255 |
| 0.45 | 0.405 | 0.392 | 0.359 | 0.393 | 0.423 | 0.257 |
| 0.50 | 0.455 | 0.456 | 0.417 | 0.445 | 0.475 | 0.305 |
| 0.55 | 0.553 | 0.575 | 0.516 | 0.561 | 0.591 | 0.398 |
| 0.60 | 0.714 | 0.762 | 0.668 | 0.747 | 0.779 | 0.545 |
| 0.65 | 0.983 | 1.03 | 0.905 | 1.01 | 1.05 | 0.771 |
| 0.70 | 1.58 | 1.4 | 1.38 | 1.4 | 1.44 | 1.17 |
| 0.75 | 3.51 | 2.14 | 2.87 | 2.18 | 2.3 | 2.28 |
| 0.80 | 10.3 | 5.12 | 8.49 | 5.33 | 5.84 | 6.62 |
| 0.85 | 28 | 20.9 | 25.2 | 21.7 | 23.6 | 21.6 |

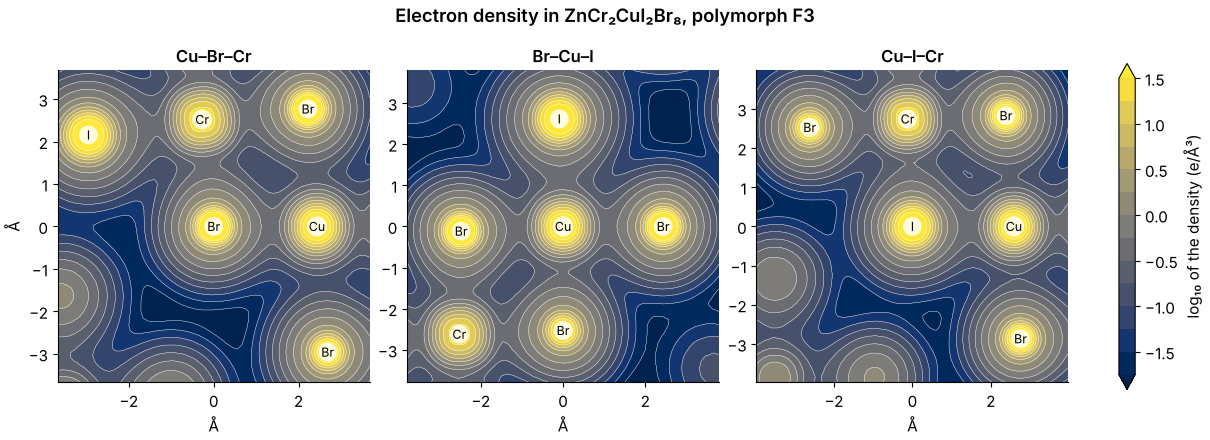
Ordering F3-262 (P1). The density of all electrons in planes through Cu–Br–Cr, Br–Cu–I and Cu–I–Cr, with contours a quarter of a decade apart. Atoms within 0.35 Å of a plane are labelled.

The electron localisation function, ELF, is near 1 where electrons pair, 0.5 in a uniform gas, and near 0 between closed shells. It was found from the smooth valence orbitals, as the mean of the two spins', on a grid of 60×72×72 points, so it is only qualitative near a nucleus, and means nothing inside the cores. These are its values along the same lines.

| Share | Cu–I | Cr–Br | Cr–I | Zn–Br | Cu–Br | Zn–I |
| --- | --- | --- | --- | --- | --- | --- |
| 0.25 | 0.13 | 0.54 | 0.47 | 0.11 | 0.10 | 0.16 |
| 0.30 | 0.15 | 0.30 | 0.22 | 0.17 | 0.14 | 0.17 |
| 0.35 | 0.16 | 0.13 | 0.11 | 0.17 | 0.13 | 0.14 |
| 0.40 | 0.26 | 0.13 | 0.22 | 0.18 | 0.17 | 0.18 |
| 0.45 | 0.48 | 0.34 | 0.51 | 0.31 | 0.34 | 0.38 |
| 0.50 | 0.69 | 0.64 | 0.76 | 0.58 | 0.59 | 0.65 |
| 0.55 | 0.81 | 0.82 | 0.86 | 0.77 | 0.76 | 0.81 |
| 0.60 | 0.85 | 0.87 | 0.88 | 0.84 | 0.84 | 0.88 |
| 0.65 | 0.85 | 0.88 | 0.88 | 0.87 | 0.86 | 0.90 |
| 0.70 | 0.83 | 0.86 | 0.85 | 0.86 | 0.85 | 0.89 |
| 0.75 | 0.78 | 0.83 | 0.81 | 0.83 | 0.81 | 0.86 |

| Pair | Mean ELF where the density is least |
| --- | --- |
| Cu–I | 0.38 |
| Cr–Br | 0.23 |
| Cr–I | 0.30 |
| Zn–Br | 0.22 |
| Cu–Br | 0.20 |
| Zn–I | 0.24 |

Its maxima above 0.6 that lie over 0.45 Å from every nucleus mark bonding pairs, lone pairs, or the closed outer shell of an anion or a cation. One this close to a heavy atom can lie inside its core. In a void with almost no density the function is unreliable. Those over 0.5 Å beyond the nearest atom's covalent radius aren't listed. This is the highest beside each site.

| Nearest site | ELF | Fractional position | Distance (Å) | Next nearest | Its distance (Å) |
| --- | --- | --- | --- | --- | --- |
| I1 | 0.93 | 0.400 0.750 0.069 | 0.98 | Cu1 | 3.01 |
| I4 | 0.93 | 0.867 0.444 0.361 | 1.00 | Cu2 | 3.00 |
| I3 | 0.93 | 0.733 0.069 0.722 | 0.94 | Cu3 | 2.95 |
| I5 | 0.93 | 0.783 0.208 0.972 | 1.00 | Cu3 | 2.95 |
| I6 | 0.92 | 0.933 0.528 0.875 | 1.00 | Br19 | 2.95 |
| Br9 | 0.92 | 0.900 0.583 0.611 | 0.83 | Cu2 | 2.77 |
| I2 | 0.92 | 0.267 0.250 0.153 | 1.00 | Br24 | 2.86 |
| Br5 | 0.92 | 0.467 0.875 0.333 | 0.83 | Cr5 | 2.81 |
| Br7 | 0.92 | 0.483 0.028 0.194 | 0.83 | Cr1 | 2.87 |
| Br22 | 0.92 | 0.267 0.833 0.528 | 0.81 | Cr5 | 2.85 |
| Br12 | 0.92 | 0.750 0.181 0.486 | 0.81 | Cr3 | 2.83 |
| Br21 | 0.92 | 0.183 0.653 0.153 | 0.84 | Cr6 | 2.79 |
| Br4 | 0.92 | 0.533 0.125 0.681 | 0.85 | Zn1 | 2.79 |
| Br6 | 0.92 | 0.517 0.958 0.806 | 0.81 | Cr1 | 2.88 |
| Br24 | 0.92 | 0.417 0.444 0.208 | 0.87 | Cu2 | 2.90 |
| Br23 | 0.92 | 0.933 0.903 0.472 | 0.89 | Cr6 | 2.92 |
| Br20 | 0.92 | 0.133 0.556 0.667 | 0.80 | Cr3 | 2.87 |
| Br16 | 0.92 | 0.250 0.917 0.278 | 0.85 | Zn2 | 2.80 |
| Br17 | 0.92 | 0.100 0.931 0.722 | 0.78 | Cu3 | 3.03 |
| Br15 | 0.92 | 0.083 0.417 0.389 | 0.80 | Zn3 | 2.76 |
| Br19 | 0.92 | 0.083 0.778 0.889 | 0.86 | Cr2 | 2.84 |
| Br10 | 0.92 | 0.767 0.597 0.056 | 0.83 | Cr6 | 3.09 |
| Br3 | 0.91 | 0.583 0.750 0.611 | 0.84 | Cu2 | 2.91 |
| Br1 | 0.91 | 0.500 0.319 0.028 | 0.86 | Zn1 | 2.84 |
| Br13 | 0.91 | 0.583 0.542 0.819 | 0.81 | Cr4 | 2.92 |
| Br14 | 0.91 | 0.083 0.139 0.500 | 0.80 | Cr3 | 3.01 |
| Br8 | 0.91 | 0.750 0.778 0.875 | 0.81 | Cr1 | 2.95 |
| Br18 | 0.91 | 0.250 0.431 0.931 | 0.84 | Cr3 | 2.90 |
| Br2 | 0.91 | 0.400 0.236 0.403 | 0.84 | Cr4 | 2.96 |
| Br11 | 0.91 | 0.883 0.083 0.292 | 0.81 | Cr1 | 2.99 |
| Cr2 | 0.78 | 0.350 0.042 0.931 | 0.49 | Br17 | 2.27 |
| Cr6 | 0.78 | 0.000 0.708 0.347 | 0.50 | Br22 | 2.25 |
| Cr4 | 0.78 | 0.600 0.347 0.625 | 0.50 | Br2 | 2.23 |
| Cr3 | 0.78 | 0.950 0.292 0.694 | 0.49 | Br12 | 2.25 |
| Cr5 | 0.78 | 0.317 0.667 0.361 | 0.49 | Br21 | 2.21 |
| Cr1 | 0.77 | 0.650 0.000 0.028 | 0.52 | Br6 | 2.26 |

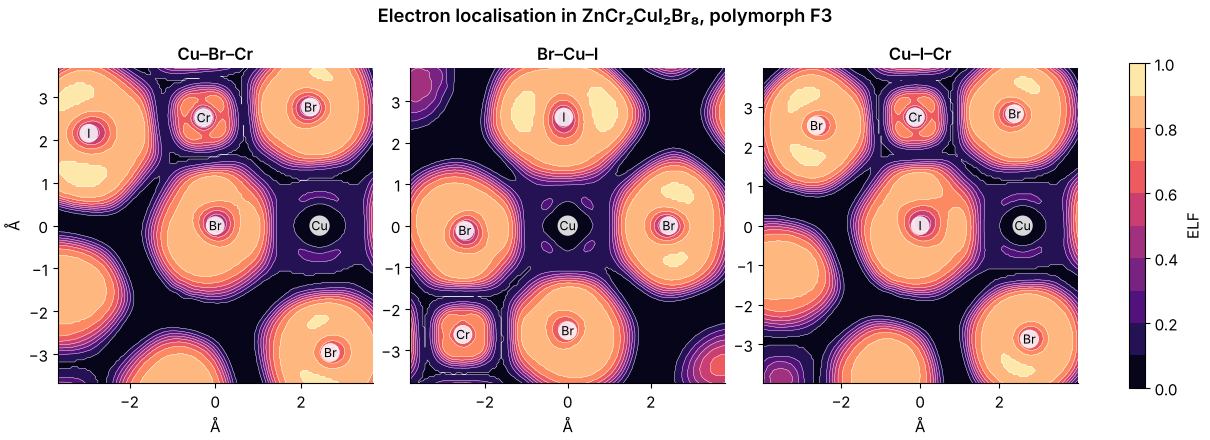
Ordering F3-262 (P1). The electron localisation function of the valence electrons in planes through Cu–Br–Cr, Br–Cu–I and Cu–I–Cr. Atoms within 0.35 Å of a plane are labelled, and values inside their cores mean nothing. Any specks or ragged edges where the density is low are numerical noise.

VASP averages an electron's electrostatic energy in the smooth density over a small sphere round each nucleus. Between atoms of one element, a lower energy tends to bind the core electrons more tightly. It isn't a core level, which also feels exchange and correlation, and the true shape of the atom's own shells inside its sphere. So calculated core levels can split by more or less. These are VASP's values in eV, with the atoms in order of atomic number.

```
 average (electrostatic) potential at core
       1-101.8515       2-101.9748       3-101.8852       4-101.9565       5-102.0770
       6-101.9743       7 -62.7697       8 -62.7675       9 -62.6080      10 -71.5472
      11 -71.5080      12 -71.5056      13 -67.6822      14 -67.9518      15 -68.2827
      16 -67.6792      17 -67.7045      18 -68.0103      19 -68.0711      20 -67.9233
      21 -67.7918      22 -68.3062      23 -67.9225      24 -68.0210      25 -68.1707
      26 -68.1006      27 -67.6956      28 -67.6259      29 -68.2655      30 -68.0415
      31 -67.6279      32 -67.6248      33 -68.0959      34 -68.0402      35 -68.0666
      36 -68.1379      37 -98.0978      38 -98.5857      39 -98.0487      40 -98.0691
      41 -98.0584      42 -98.2412
```

| Site | Energy at the core (eV) | Below the element's mean (eV) | Madelung potential of the Bader charges (V) | Of the nominal charges (V) |
| --- | --- | --- | --- | --- |
| Zn1 | -71.547 | +0.03 | -7.54 | -13.80 |
| Zn2 | -71.508 | -0.01 | -7.26 | -13.71 |
| Zn3 | -71.506 | -0.01 | -7.60 | -13.81 |
| Cr1 | -101.852 | -0.10 | -9.88 | -20.75 |
| Cr2 | -101.975 | +0.02 | -10.32 | -20.84 |
| Cr3 | -101.885 | -0.07 | -9.88 | -20.73 |
| Cr4 | -101.957 | 0.00 | -10.40 | -20.96 |
| Cr5 | -102.077 | +0.12 | -11.02 | -21.39 |
| Cr6 | -101.974 | +0.02 | -10.47 | -21.15 |
| Cu1 | -62.770 | +0.05 | -5.80 | -14.06 |
| Cu2 | -62.767 | +0.05 | -5.76 | -14.07 |
| Cu3 | -62.608 | -0.11 | -4.35 | -13.51 |
| I1 | -98.098 | -0.09 | +2.51 | +8.21 |
| I2 | -98.586 | +0.40 | +3.90 | +10.59 |
| I3 | -98.049 | -0.13 | +2.63 | +8.48 |
| I4 | -98.069 | -0.11 | +2.58 | +7.78 |
| I5 | -98.058 | -0.13 | +2.81 | +7.90 |
| I6 | -98.241 | +0.06 | +3.81 | +8.53 |
| Br1 | -67.682 | -0.27 | +5.32 | +9.52 |
| Br2 | -67.952 | 0.00 | +5.64 | +11.28 |
| Br3 | -68.283 | +0.33 | +5.32 | +11.58 |
| Br4 | -67.679 | -0.27 | +4.98 | +9.53 |
| Br5 | -67.704 | -0.25 | +4.16 | +9.33 |
| Br6 | -68.010 | +0.06 | +5.35 | +10.31 |
| Br7 | -68.071 | +0.12 | +5.49 | +10.36 |
| Br8 | -67.923 | -0.03 | +5.75 | +11.65 |
| Br9 | -67.792 | -0.16 | +4.23 | +9.82 |
| Br10 | -68.306 | +0.35 | +5.69 | +11.55 |
| Br11 | -67.922 | -0.03 | +5.67 | +11.45 |
| Br12 | -68.021 | +0.07 | +5.36 | +10.37 |
| Br13 | -68.171 | +0.22 | +6.18 | +11.70 |
| Br14 | -68.101 | +0.15 | +5.95 | +11.73 |
| Br15 | -67.696 | -0.26 | +5.17 | +9.48 |
| Br16 | -67.626 | -0.33 | +4.87 | +9.68 |
| Br17 | -68.266 | +0.31 | +5.44 | +11.88 |
| Br18 | -68.041 | +0.09 | +5.89 | +11.44 |
| Br19 | -67.628 | -0.32 | +4.99 | +9.39 |
| Br20 | -67.625 | -0.33 | +4.91 | +9.34 |
| Br21 | -68.096 | +0.14 | +5.49 | +9.89 |
| Br22 | -68.040 | +0.09 | +5.15 | +10.14 |
| Br23 | -68.067 | +0.11 | +5.02 | +11.69 |
| Br24 | -68.138 | +0.19 | +5.25 | +11.56 |

The Madelung potentials are Ewald sums over point charges at the other nuclei. A higher one binds electrons more tightly, but it leaves out the atom's own charge and the shapes of its neighbours, so it need not follow small shifts. Their energy, E = ½ Σ qV, is -2.37 eV per atom with the Bader charges and -10.11 with the nominal ones.

### Ordering F3-566 (P1)

The cell has 42 atoms, and these vectors in Å, which fix the axes x, y and z and all fractional coordinates: a₁ = (9.8689, -0.0105, -0.0037); a₂ = (-4.6036, 10.7958, 0.0217); a₃ = (-1.6046, -4.3294, 10.8530). The density is that of r²SCAN+rVV10 in VASP at 600 eV, on a 2×2×2 mesh of k-points, and is tabulated on a grid of 180×200×200 points. A Hubbard U − J of 2.2 eV on the d shell of Cr is added, as calculated in VASP for this composition, chosen within the range tried to match HSE06's moment, and the structure is kept as it was relaxed, without a U and with the relaxation's own spins. The spins are parallel, as in the relaxation, which need not be the lowest order.

```
       N       E                     dE             d eps       ncg     rms          rms(c)
DAV:   1     0.688423621828E+04    0.68842E+04   -0.13637E+05  8040   0.203E+03
DAV:   2     0.129009361005E+04   -0.55941E+04   -0.52818E+04 10288   0.825E+02
DAV:   3    -0.325593426853E+03   -0.16157E+04   -0.15154E+04 13504   0.519E+02
DAV:   4    -0.671636330987E+03   -0.34604E+03   -0.32446E+03 14848   0.308E+02
DAV:   5    -0.739195776354E+03   -0.67559E+02   -0.65045E+02 14848   0.145E+02
DAV:   6    -0.752415230216E+03   -0.13219E+02   -0.12835E+02 14848   0.930E+01    0.516E+01
DAV:   7    -0.634034135298E+03    0.11838E+03   -0.14624E+02 13744   0.107E+02    0.261E+01
DAV:   8    -0.639416032163E+03   -0.53819E+01   -0.31064E+01 14688   0.398E+01    0.249E+01
DAV:   9    -0.641147747945E+03   -0.17317E+01   -0.89153E+00 14408   0.216E+01    0.169E+01
DAV:  10    -0.641881957400E+03   -0.73421E+00   -0.26914E+00 13984   0.151E+01    0.113E+01
DAV:  11    -0.642053716625E+03   -0.17176E+00   -0.34733E+00 14440   0.110E+01    0.403E+00
DAV:  12    -0.642307473761E+03   -0.25376E+00   -0.68260E-01 13984   0.827E+00    0.204E+00
DAV:  13    -0.642322730215E+03   -0.15256E-01   -0.11874E-01 14736   0.267E+00    0.163E+00
DAV:  14    -0.642323538670E+03   -0.80845E-03   -0.40965E-02 14288   0.177E+00    0.818E-01
DAV:  15    -0.642323361841E+03    0.17683E-03   -0.23505E-02 14656   0.929E-01    0.469E-01
DAV:  16    -0.642323547804E+03   -0.18596E-03   -0.84350E-03 14656   0.682E-01    0.267E-01
DAV:  17    -0.642323997717E+03   -0.44991E-03   -0.20734E-03 13176   0.449E-01    0.190E-01
DAV:  18    -0.642324080095E+03   -0.82378E-04   -0.60735E-04 12840   0.156E-01    0.159E-01
DAV:  19    -0.642324069250E+03    0.10845E-04   -0.22086E-04  9976   0.156E-01    0.894E-02
DAV:  20    -0.642324029092E+03    0.40158E-04   -0.12556E-04 10496   0.686E-02    0.343E-02
DAV:  21    -0.642324013791E+03    0.15301E-04   -0.45689E-05  7288   0.651E-02    0.182E-02
DAV:  22    -0.642324007620E+03    0.61711E-05   -0.14604E-05  6232   0.448E-02
   1 F= -.64232401E+03 E0= -.64232401E+03  d E =-.779077E-11  mag=    20.9997
```

This is critic2's table, with the atoms in order of atomic number. Volumes are in bohr³, each of 0.14818 Å³. The last column has the valence electrons in each basin, and the columns cp, ncp and mult, which label the sites, aren't used. Nor are Pop and Lap, the sums of the whole density and its Laplacian, which the cusps spoil.

```
* Integrated atomic properties
# Integrable properties 1 to 4
# Id   cp   ncp   Name  Z   mult     Volume            Pop             Lap          electrons
  1    1    1      Cr   24  --   7.03334298E+01  2.24848401E+01 -7.11868312E-01  1.25529549E+01
  2    2    2      Cr   24  --   6.89659197E+01  2.21853805E+01 -1.40149433E-02  1.25103425E+01
  3    3    3      Cr   24  --   6.77099262E+01  2.56321618E+01 -3.43661830E-01  1.24709960E+01
  4    4    4      Cr   24  --   7.04163044E+01  2.19951589E+01  1.16421634E-01  1.25440104E+01
  5    5    5      Cr   24  --   6.79809080E+01  2.23119243E+01  8.87494212E-01  1.24675822E+01
  6    6    6      Cr   24  --   6.90884330E+01  2.24530553E+01  1.50407833E-01  1.25135171E+01
  7    7    7      Cu   29  --   8.19147743E+01  3.05224267E+01  2.27835733E-01  1.02349066E+01
  8    8    8      Cu   29  --   8.32054637E+01  2.76175898E+01 -1.80500318E-01  1.02871387E+01
  9    9    9      Cu   29  --   8.33397974E+01  2.73720306E+01 -5.07650986E-01  1.03086171E+01
  10   10   10     Zn   30  --   7.97237459E+01  2.88428392E+01  3.35227751E-01  1.09373434E+01
  11   11   11     Zn   30  --   8.21397351E+01  2.79678924E+01 -1.84874943E-02  1.10003732E+01
  12   12   12     Zn   30  --   8.04491563E+01  2.83692789E+01  4.39255173E-01  1.09600618E+01
  13   13   13     Br   35  --   2.21961977E+02  3.93665782E+01 -3.98380432E+00  7.51384070E+00
  14   14   14     Br   35  --   2.22630888E+02  3.48776726E+01  2.04711120E+00  7.48025052E+00
  15   15   15     Br   35  --   2.13727739E+02  3.89230045E+01 -7.67633075E-03  7.51363908E+00
  16   16   16     Br   35  --   2.33138968E+02  3.49490868E+01 -1.58161752E+00  7.51998657E+00
  17   17   17     Br   35  --   2.25352513E+02  3.45612904E+01  3.01146995E-01  7.52243998E+00
  18   18   18     Br   35  --   2.23207506E+02  3.44497130E+01 -4.55052151E-01  7.52781245E+00
  19   19   19     Br   35  --   2.27512706E+02  3.41988043E+01  8.42732069E-01  7.48171086E+00
  20   20   20     Br   35  --   2.22955609E+02  3.42512759E+01 -8.89652510E-01  7.53134573E+00
  21   21   21     Br   35  --   2.18767824E+02  3.48751951E+01  3.62011255E+00  7.54137474E+00
  22   22   22     Br   35  --   2.26615165E+02  3.45058399E+01 -1.07489756E+00  7.55046314E+00
  23   23   23     Br   35  --   2.28136048E+02  3.44987776E+01 -7.49554333E-01  7.51978832E+00
  24   24   24     Br   35  --   2.27106811E+02  3.53747054E+01 -4.07023829E-01  7.51891184E+00
  25   25   25     Br   35  --   2.09512639E+02  3.44362259E+01  6.31298666E-01  7.53834426E+00
  26   26   26     Br   35  --   2.17068605E+02  3.73368555E+01  2.25415465E-01  7.50179976E+00
  27   27   27     Br   35  --   2.26763851E+02  3.43015247E+01  8.27734763E-01  7.53824153E+00
  28   28   28     Br   35  --   2.30939912E+02  3.57875478E+01  1.21096897E+00  7.52941152E+00
  29   29   29     Br   35  --   2.14854330E+02  3.43150644E+01  5.16158348E-01  7.49883883E+00
  30   30   30     Br   35  --   2.11657016E+02  3.45317536E+01  1.33381295E-01  7.49080803E+00
  31   31   31     Br   35  --   2.21873869E+02  3.42913061E+01 -6.41759893E-01  7.51342625E+00
  32   32   32     Br   35  --   2.24191174E+02  3.46933111E+01  2.42915726E+00  7.50554667E+00
  33   33   33     Br   35  --   2.23401305E+02  3.42320794E+01  3.91028855E-01  7.50623290E+00
  34   34   34     Br   35  --   2.27469441E+02  3.66443277E+01 -1.25039421E-01  7.51825153E+00
  35   35   35     Br   35  --   2.17700551E+02  3.41620898E+01 -1.07480416E+00  7.49442005E+00
  36   36   36     Br   35  --   2.12642173E+02  3.44452359E+01 -1.58604825E+00  7.53767799E+00
  37   37   37     I    53  --   2.52967978E+02  6.16101192E+01  1.32436945E+00  7.31338288E+00
  38   38   38     I    53  --   2.74726892E+02  5.17933420E+01 -2.38279259E+00  7.26884737E+00
  39   39   39     I    53  --   2.52234583E+02  5.16902328E+01  9.48177051E-01  7.31539507E+00
  40   40   40     I    53  --   2.51401098E+02  5.50416831E+01  8.40753159E-01  7.36084999E+00
  41   41   41     I    53  --   2.67023566E+02  5.17256873E+01 -3.72389575E-01  7.26625183E+00
  42   42   42     I    53  --   2.72143839E+02  5.42648388E+01 -1.33789211E+00  7.29286713E+00
------------------------------------------------------------------------------------------------
  Sum                            7.80495417E+03  1.47788975E+03  3.83082455E-11  3.63000002E+02
```

critic2 took 27.1 s, reading the grids included, with 16 threads (AMD EPYC).

The basins hold 363.000 of the cell's 363 valence electrons, and fill 1156.58 of its 1156.57 Å³. An atom's charge is the valence count that the calculation gives it, less the electrons N in its basin. Its radius is that of a sphere of the basin's volume.

The moments are sums of VASP's spin density in soft-edged spheres round the atoms, as large as can be without overlapping (radii I 1.19 Å, Cu 1.11 Å, Cr 1.12 Å). They miss the spin between the spheres, so they can lie below VASP's projected moments.

| Site | Atoms | Fractional position | Valence | N | Charge (e) | Volume (Å³) | Radius (Å) | Moment in a sphere (μB) |
| --- | --- | --- | --- | --- | --- | --- | --- | --- |
| Zn1 | 1 | 0.637 0.773 0.235 | 12 | 10.937 | +1.063 | 11.81 | 1.41 | +0.01 |
| Zn2 | 1 | 0.002 0.879 0.097 | 12 | 11.000 | +1.000 | 12.17 | 1.43 | +0.01 |
| Zn3 | 1 | 0.331 0.451 0.576 | 12 | 10.960 | +1.040 | 11.92 | 1.42 | +0.01 |
| Cr1 | 1 | 0.648 0.958 0.034 | 14 | 12.553 | +1.447 | 10.42 | 1.36 | +2.93 |
| Cr2 | 1 | 0.328 0.028 0.966 | 14 | 12.510 | +1.490 | 10.22 | 1.35 | +2.91 |
| Cr3 | 1 | 0.017 0.314 0.710 | 14 | 12.471 | +1.529 | 10.03 | 1.34 | +2.89 |
| Cr4 | 1 | 0.690 0.382 0.648 | 14 | 12.544 | +1.456 | 10.43 | 1.36 | +2.92 |
| Cr5 | 1 | 0.331 0.641 0.370 | 14 | 12.468 | +1.532 | 10.07 | 1.34 | +2.90 |
| Cr6 | 1 | 0.000 0.703 0.305 | 14 | 12.514 | +1.486 | 10.24 | 1.35 | +2.91 |
| Cu1 | 1 | 0.343 0.244 0.775 | 11 | 10.235 | +0.765 | 12.14 | 1.43 | +0.46 |
| Cu2 | 1 | 0.683 0.574 0.447 | 11 | 10.287 | +0.713 | 12.33 | 1.43 | +0.43 |
| Cu3 | 1 | 0.995 0.098 0.898 | 11 | 10.309 | +0.691 | 12.35 | 1.43 | +0.43 |
| I1 | 1 | 0.489 0.329 0.434 | 7 | 7.313 | -0.313 | 37.49 | 2.08 | +0.06 |
| I2 | 1 | 0.483 0.137 0.641 | 7 | 7.269 | -0.269 | 40.71 | 2.13 | +0.11 |
| I3 | 1 | 0.189 0.146 0.108 | 7 | 7.315 | -0.315 | 37.38 | 2.07 | +0.04 |
| I4 | 1 | 0.788 0.844 0.895 | 7 | 7.361 | -0.361 | 37.25 | 2.07 | -0.03 |
| I5 | 1 | 0.806 0.461 0.298 | 7 | 7.266 | -0.266 | 39.57 | 2.11 | +0.09 |
| I6 | 1 | 0.848 0.199 0.034 | 7 | 7.293 | -0.293 | 40.33 | 2.13 | +0.09 |
| Br1 | 1 | 0.477 0.734 0.034 | 7 | 7.514 | -0.514 | 32.89 | 1.99 | -0.02 |
| Br2 | 1 | 0.497 0.255 0.965 | 7 | 7.480 | -0.480 | 32.99 | 1.99 | +0.07 |
| Br3 | 1 | 0.524 0.676 0.561 | 7 | 7.514 | -0.514 | 31.67 | 1.96 | +0.01 |
| Br4 | 1 | 0.513 0.867 0.380 | 7 | 7.520 | -0.520 | 34.55 | 2.02 | -0.02 |
| Br5 | 1 | 0.461 0.919 0.843 | 7 | 7.522 | -0.522 | 33.39 | 2.00 | -0.04 |
| Br6 | 1 | 0.518 0.073 0.157 | 7 | 7.528 | -0.528 | 33.08 | 1.99 | -0.02 |
| Br7 | 1 | 0.847 0.087 0.708 | 7 | 7.482 | -0.482 | 33.71 | 2.00 | +0.05 |
| Br8 | 1 | 0.855 0.603 0.647 | 7 | 7.531 | -0.531 | 33.04 | 1.99 | -0.02 |
| Br9 | 1 | 0.813 0.659 0.110 | 7 | 7.541 | -0.541 | 32.42 | 1.98 | -0.03 |
| Br10 | 1 | 0.829 0.997 0.232 | 7 | 7.551 | -0.551 | 33.58 | 2.00 | -0.03 |
| Br11 | 1 | 0.820 0.268 0.523 | 7 | 7.520 | -0.520 | 33.81 | 2.01 | -0.03 |
| Br12 | 1 | 0.882 0.420 0.836 | 7 | 7.519 | -0.519 | 33.65 | 2.00 | -0.04 |
| Br13 | 1 | 0.542 0.479 0.766 | 7 | 7.538 | -0.538 | 31.05 | 1.95 | -0.01 |
| Br14 | 1 | 0.152 0.210 0.580 | 7 | 7.502 | -0.502 | 32.17 | 1.97 | +0.03 |
| Br15 | 1 | 0.165 0.416 0.373 | 7 | 7.538 | -0.538 | 33.60 | 2.00 | -0.02 |
| Br16 | 1 | 0.160 0.931 0.306 | 7 | 7.529 | -0.529 | 34.22 | 2.01 | -0.02 |
| Br17 | 1 | 0.136 0.991 0.779 | 7 | 7.499 | -0.499 | 31.84 | 1.97 | +0.03 |
| Br18 | 1 | 0.210 0.353 0.896 | 7 | 7.491 | -0.491 | 31.36 | 1.96 | +0.03 |
| Br19 | 1 | 0.152 0.805 0.967 | 7 | 7.513 | -0.513 | 32.88 | 1.99 | -0.02 |
| Br20 | 1 | 0.195 0.538 0.710 | 7 | 7.505 | -0.505 | 33.22 | 1.99 | -0.02 |
| Br21 | 1 | 0.139 0.602 0.183 | 7 | 7.506 | -0.506 | 33.10 | 1.99 | -0.04 |
| Br22 | 1 | 0.192 0.744 0.495 | 7 | 7.518 | -0.518 | 33.71 | 2.00 | -0.04 |
| Br23 | 1 | 0.852 0.794 0.433 | 7 | 7.494 | -0.494 | 32.26 | 1.97 | +0.04 |
| Br24 | 1 | 0.461 0.541 0.233 | 7 | 7.538 | -0.538 | 31.51 | 1.96 | -0.03 |

For an error bar the charges were found again in r²SCAN+U with lighter settings: 500 eV, a 1×1×1 mesh, a grid of 144×162×162 points and no rVV10.

```
* Integrated atomic properties
# Integrable properties 1 to 4
# Id   cp   ncp   Name  Z   mult     Volume            Pop             Lap          electrons
  1    1    1      Cr   24  --   7.01561398E+01  2.16975084E+01 -2.73064331E-01  1.25474483E+01
  2    2    2      Cr   24  --   6.87934757E+01  2.15300706E+01 -3.56495357E-02  1.25051997E+01
  3    3    3      Cr   24  --   6.75522550E+01  2.23094890E+01 -2.97327935E+00  1.24667814E+01
  4    4    4      Cr   24  --   7.02201558E+01  2.21273825E+01  3.64687398E-01  1.25376335E+01
  5    5    5      Cr   24  --   6.78292386E+01  2.46862024E+01  1.39150058E-02  1.24633806E+01
  6    6    6      Cr   24  --   6.88912776E+01  2.19512470E+01 -3.12839964E-01  1.25068474E+01
  7    7    7      Cu   29  --   8.17544941E+01  2.69699949E+01 -5.46697073E-01  1.02286028E+01
  8    8    8      Cu   29  --   8.30056042E+01  2.73236406E+01 -7.79515426E-02  1.02773493E+01
  9    9    9      Cu   29  --   8.31613404E+01  2.69569692E+01  6.71874143E-01  1.03007181E+01
  10   10   10     Zn   30  --   7.96124838E+01  2.82727384E+01  1.03857608E-01  1.09327988E+01
  11   11   11     Zn   30  --   8.20108363E+01  2.76847430E+01 -9.66989883E-01  1.09949668E+01
  12   12   12     Zn   30  --   8.03470933E+01  2.77487244E+01  6.50338523E-01  1.09556982E+01
  13   13   13     Br   35  --   2.22002035E+02  3.42240473E+01 -3.28794817E-01  7.51554551E+00
  14   14   14     Br   35  --   2.22678169E+02  3.41149498E+01  1.38540851E+00  7.48157884E+00
  15   15   15     Br   35  --   2.13750126E+02  3.40822271E+01  3.72928349E-01  7.51491433E+00
  16   16   16     Br   35  --   2.33160911E+02  3.40904797E+01  1.24351928E+00  7.52088494E+00
  17   17   17     Br   35  --   2.25390360E+02  3.39679890E+01  1.22917152E+00  7.52400078E+00
  18   18   18     Br   35  --   2.23265094E+02  3.40405061E+01  7.34168314E-01  7.52848361E+00
  19   19   19     Br   35  --   2.27570722E+02  3.48338508E+01  1.27999006E-01  7.48324115E+00
  20   20   20     Br   35  --   2.23089046E+02  3.45442236E+01 -7.55786355E+00  7.53550659E+00
  21   21   21     Br   35  --   2.18777308E+02  3.74680262E+01  1.41796038E+00  7.54209133E+00
  22   22   22     Br   35  --   2.26630363E+02  3.40365623E+01  2.53849610E-02  7.55146383E+00
  23   23   23     Br   35  --   2.28197287E+02  3.40845458E+01  7.01056614E-01  7.52140165E+00
  24   24   24     Br   35  --   2.27186278E+02  3.44572407E+01  3.56066891E-02  7.52054355E+00
  25   25   25     Br   35  --   2.09601975E+02  3.43657389E+01 -9.33396849E-01  7.54268415E+00
  26   26   26     Br   35  --   2.17112175E+02  4.45892053E+01  4.70512799E+00  7.50313194E+00
  27   27   27     Br   35  --   2.26808073E+02  3.40645542E+01 -2.29531813E+00  7.53923179E+00
  28   28   28     Br   35  --   2.30955717E+02  3.44842821E+01 -1.62053866E+00  7.53069429E+00
  29   29   29     Br   35  --   2.14910048E+02  3.40876425E+01 -1.11240349E+00  7.50165885E+00
  30   30   30     Br   35  --   2.11756485E+02  3.92933541E+01  1.00059882E+00  7.49385572E+00
  31   31   31     Br   35  --   2.21889883E+02  3.42365651E+01 -1.18661202E+00  7.51492575E+00
  32   32   32     Br   35  --   2.24244291E+02  6.24409784E+01 -8.56053337E+00  7.50721022E+00
  33   33   33     Br   35  --   2.23406972E+02  3.40497806E+01  1.75782445E+00  7.50630773E+00
  34   34   34     Br   35  --   2.27485480E+02  3.42424058E+01  2.03056717E+01  7.51935523E+00
  35   35   35     Br   35  --   2.17800363E+02  3.43022180E+01  2.39809995E-01  7.49805481E+00
  36   36   36     Br   35  --   2.12678859E+02  3.41548207E+01 -3.25681250E-01  7.53990278E+00
  37   37   37     I    53  --   2.53134520E+02  5.14355589E+01  1.27018886E+00  7.32018963E+00
  38   38   38     I    53  --   2.75027825E+02  5.14350190E+01 -6.08656054E+00  7.27773591E+00
  39   39   39     I    53  --   2.52304220E+02  5.12051249E+01  8.34239645E-01  7.31837066E+00
  40   40   40     I    53  --   2.51604686E+02  5.18119808E+01 -5.18845517E-01  7.36861762E+00
  41   41   41     I    53  --   2.66895347E+02  5.15246499E+01 -1.03687632E+00  7.26336972E+00
  42   42   42     I    53  --   2.72305155E+02  5.14937870E+01 -2.44144158E+00  7.29762367E+00
------------------------------------------------------------------------------------------------
  Sum                            7.80495417E+03  1.47642103E+03 -1.41318068E-11  3.63000002E+02
```

critic2 took 14.0 s, reading the grids included, with 16 threads (AMD EPYC).

Then they were found with those settings in the hybrid HSE06, with no U.

```
       N       E                     dE             d eps       ncg     rms          rms(c)
DAV:   1    -0.200085778135E+03   -0.20009E+03   -0.52318E+00  1520   0.315E+01    0.153E+00
DAV:   2    -0.200332944438E+03   -0.24717E+00   -0.22311E+00  1584   0.801E+00    0.140E+00
DAV:   3    -0.200339910678E+03   -0.69662E-02   -0.12395E-01  1600   0.286E+00    0.132E+00
DAV:   4    -0.200335433345E+03    0.44773E-02   -0.33162E-02  1504   0.130E+00    0.894E-01
DAV:   5    -0.200332823751E+03    0.26096E-02   -0.17030E-02  1488   0.102E+00    0.623E-01
DAV:   6    -0.200331494683E+03    0.13291E-02   -0.92989E-03  1152   0.791E-01    0.467E-01
DAV:   7    -0.200331099340E+03    0.39534E-03   -0.40897E-03   832   0.522E-01    0.337E-01
DAV:   8    -0.200330904114E+03    0.19523E-03   -0.18045E-03   592   0.417E-01    0.232E-01
DAV:   9    -0.200330827227E+03    0.76887E-04   -0.11198E-03   512   0.409E-01    0.172E-01
DAV:  10    -0.200330827351E+03   -0.12445E-06   -0.92827E-04   512   0.380E-01    0.135E-01
DAV:  11    -0.200330872587E+03   -0.45236E-04   -0.80095E-04   512   0.340E-01    0.110E-01
DAV:  12    -0.200330929087E+03   -0.56499E-04   -0.64596E-04   512   0.305E-01    0.901E-02
DAV:  13    -0.200330983301E+03   -0.54214E-04   -0.52197E-04   512   0.269E-01    0.725E-02
DAV:  14    -0.200331030984E+03   -0.47684E-04   -0.42067E-04   464   0.246E-01
   1 F= -.20033103E+03 E0= -.20033103E+03  d E =-.339186E-11  mag=    21.0000
```

```
* Integrated atomic properties
# Integrable properties 1 to 4
# Id   cp   ncp   Name  Z   mult     Volume            Pop             Lap          electrons
  1    1    1      Cr   24  --   7.15147380E+01  2.17364506E+01 -2.37546618E-01  1.25858247E+01
  2    2    2      Cr   24  --   7.00441990E+01  2.15670702E+01 -7.67329779E-02  1.25416857E+01
  3    3    3      Cr   24  --   6.87138408E+01  2.23448418E+01 -2.81457515E+00  1.25016417E+01
  4    4    4      Cr   24  --   7.15709077E+01  2.21658730E+01  3.43006022E-01  1.25755739E+01
  5    5    5      Cr   24  --   6.90014429E+01  2.47223238E+01 -6.40301070E-02  1.24988052E+01
  6    6    6      Cr   24  --   7.01671081E+01  2.19891494E+01 -3.09230806E-01  1.25442272E+01
  7    7    7      Cu   29  --   8.06722312E+01  2.69338518E+01 -5.88970868E-01  1.01924522E+01
  8    8    8      Cu   29  --   8.20170472E+01  2.72920566E+01  4.24124809E-02  1.02459252E+01
  9    9    9      Cu   29  --   8.22517190E+01  2.69276983E+01  6.29883930E-01  1.02720604E+01
  10   10   10     Zn   30  --   7.88713909E+01  2.82565919E+01  7.61332324E-02  1.09168031E+01
  11   11   11     Zn   30  --   8.12696454E+01  2.76660951E+01 -9.19669343E-01  1.09766049E+01
  12   12   12     Zn   30  --   7.96332219E+01  2.77313462E+01  4.93856231E-01  1.09387517E+01
  13   13   13     Br   35  --   2.21967002E+02  3.42205379E+01 -3.61104827E-01  7.51281712E+00
  14   14   14     Br   35  --   2.22817083E+02  3.41172025E+01  1.44641458E+00  7.48407788E+00
  15   15   15     Br   35  --   2.13883000E+02  3.40820075E+01  3.76525697E-01  7.51467529E+00
  16   16   16     Br   35  --   2.33106199E+02  3.40868514E+01  1.16732064E+00  7.51763965E+00
  17   17   17     Br   35  --   2.25070747E+02  3.39556122E+01  1.26173732E+00  7.51204731E+00
  18   18   18     Br   35  --   2.23079178E+02  3.40309408E+01  6.19402469E-01  7.51888042E+00
  19   19   19     Br   35  --   2.27592759E+02  3.48319505E+01  2.03392638E-01  7.48199656E+00
  20   20   20     Br   35  --   2.23104515E+02  3.45406559E+01 -7.28773012E+00  7.53314535E+00
  21   21   21     Br   35  --   2.18987891E+02  3.74682381E+01  1.42906094E+00  7.54187817E+00
  22   22   22     Br   35  --   2.26874645E+02  3.40375098E+01  2.08318887E-02  7.55195544E+00
  23   23   23     Br   35  --   2.27956835E+02  3.40745684E+01  5.46413604E-01  7.51161251E+00
  24   24   24     Br   35  --   2.26816849E+02  3.44444764E+01 -2.43770608E-01  7.50831129E+00
  25   25   25     Br   35  --   2.09776487E+02  3.43666231E+01 -9.71042923E-01  7.54360143E+00
  26   26   26     Br   35  --   2.17243600E+02  4.45905458E+01  3.93760080E+00  7.50395347E+00
  27   27   27     Br   35  --   2.26918372E+02  3.40623770E+01 -1.86927192E+00  7.53716375E+00
  28   28   28     Br   35  --   2.30975350E+02  3.44816600E+01 -1.65012491E+00  7.52803787E+00
  29   29   29     Br   35  --   2.15045887E+02  3.40874208E+01 -1.13851776E+00  7.50161147E+00
  30   30   30     Br   35  --   2.11828471E+02  3.92929277E+01  7.07781567E-01  7.49354824E+00
  31   31   31     Br   35  --   2.21830687E+02  3.42321834E+01 -1.08947561E+00  7.51157108E+00
  32   32   32     Br   35  --   2.24149457E+02  6.24362194E+01 -8.06644506E+00  7.50368062E+00
  33   33   33     Br   35  --   2.23109388E+02  3.40377493E+01  1.58170390E+00  7.49454485E+00
  34   34   34     Br   35  --   2.27123969E+02  3.42304847E+01  2.00811428E+01  7.50764697E+00
  35   35   35     Br   35  --   2.17865188E+02  3.43024169E+01  2.62991553E-01  7.49731728E+00
  36   36   36     Br   35  --   2.12776907E+02  3.41530956E+01 -4.07067348E-01  7.53812288E+00
  37   37   37     I    53  --   2.52943452E+02  5.14423800E+01  1.05678434E+00  7.32456925E+00
  38   38   38     I    53  --   2.74818502E+02  5.14451630E+01 -5.18428910E+00  7.28717925E+00
  39   39   39     I    53  --   2.52053437E+02  5.12081635E+01  8.19390361E-01  7.32060512E+00
  40   40   40     I    53  --   2.51204382E+02  5.18101249E+01 -3.50923586E-01  7.36656664E+00
  41   41   41     I    53  --   2.66282636E+02  5.15201492E+01 -9.86504315E-01  7.25977317E+00
  42   42   42     I    53  --   2.72023800E+02  5.14975660E+01 -2.48676299E+00  7.30111518E+00
------------------------------------------------------------------------------------------------
  Sum                            7.80495417E+03  1.47642115E+03 -4.26525482E-11  3.63000002E+02
```

The error bar is the root of the sum of the squares of the two changes in each element's mean. It covers the settings and the choice between these two functionals, and not the choice of how to divide space.

| Element | First run (e) | Lighter settings (e) | HSE06 (e) | ± |
| --- | --- | --- | --- | --- |
| Zn | +1.034 | +1.039 | +1.056 | 0.018 |
| Cr | +1.490 | +1.495 | +1.459 | 0.037 |
| Cu | +0.723 | +0.731 | +0.763 | 0.033 |
| I | -0.303 | -0.308 | -0.310 | 0.005 |
| Br | -0.516 | -0.518 | -0.515 | 0.004 |

Hirshfeld's rule divides space otherwise. It shares the density at each point among the atoms in proportion to their free, neutral densities, and usually gives smaller charges. Here it was applied to the smooth valence density of the first run.

```
* Integrated atomic properties
# Integrable properties 1 to 4
# Id   cp   ncp   Name  Z   mult     Volume            Pop             Lap          electrons
  1    1    1      Cr   24  --   1.31151282E+02  2.36080809E+01  1.40215922E+00  1.36222495E+01
  2    2    2      Cr   24  --   1.30220203E+02  2.33346916E+01  1.51293979E+00  1.36100704E+01
  3    3    3      Cr   24  --   1.31818034E+02  2.68042427E+01  1.59545138E+00  1.35981880E+01
  4    4    4      Cr   24  --   1.31685362E+02  2.31231726E+01  1.41306842E+00  1.36185719E+01
  5    5    5      Cr   24  --   1.31868690E+02  2.34848907E+01  1.66293520E+00  1.35962091E+01
  6    6    6      Cr   24  --   1.32150066E+02  2.35992195E+01  1.51795955E+00  1.36102059E+01
  7    7    7      Cu   29  --   1.14032124E+02  3.10475442E+01  2.39860116E-01  1.07488895E+01
  8    8    8      Cu   29  --   1.13347718E+02  2.81110498E+01  1.58277860E-01  1.07667971E+01
  9    9    9      Cu   29  --   1.12155678E+02  2.78498725E+01  4.29990628E-02  1.07703737E+01
  10   10   10     Zn   30  --   1.25152835E+02  2.96061329E+01  8.57785679E-01  1.16871704E+01
  11   11   11     Zn   30  --   1.24162265E+02  2.86899574E+01  6.60059028E-01  1.17043341E+01
  12   12   12     Zn   30  --   1.23990811E+02  2.91180216E+01  7.95826069E-01  1.16935948E+01
  13   13   13     Br   35  --   2.01056936E+02  3.90008287E+01 -4.73122718E-01  7.15900263E+00
  14   14   14     Br   35  --   2.02170239E+02  3.45486024E+01 -4.04221965E-01  7.15966250E+00
  15   15   15     Br   35  --   1.90941091E+02  3.85209306E+01 -5.44924200E-01  7.12139893E+00
  16   16   16     Br   35  --   2.09966054E+02  3.45806667E+01 -4.62857304E-01  7.16223678E+00
  17   17   17     Br   35  --   2.02793346E+02  3.41653105E+01 -5.65922971E-01  7.14089268E+00
  18   18   18     Br   35  --   2.00851764E+02  3.40528604E+01 -5.72072131E-01  7.14545301E+00
  19   19   19     Br   35  --   2.07083681E+02  3.38708958E+01 -3.67909332E-01  7.16274403E+00
  20   20   20     Br   35  --   2.01316730E+02  3.39121123E+01 -4.25322613E-01  7.20157424E+00
  21   21   21     Br   35  --   1.94727572E+02  3.44604929E+01 -5.80274706E-01  7.13712199E+00
  22   22   22     Br   35  --   2.02001652E+02  3.40953120E+01 -5.78814353E-01  7.15006037E+00
  23   23   23     Br   35  --   2.05942734E+02  3.41054346E+01 -5.51183753E-01  7.14093177E+00
  24   24   24     Br   35  --   2.04284199E+02  3.49812260E+01 -5.52326210E-01  7.13989989E+00
  25   25   25     Br   35  --   1.87131678E+02  3.40388221E+01 -5.45901570E-01  7.15075500E+00
  26   26   26     Br   35  --   1.95860739E+02  3.69449461E+01 -4.99715399E-01  7.11988762E+00
  27   27   27     Br   35  --   2.03710324E+02  3.39292514E+01 -5.09635891E-01  7.17597003E+00
  28   28   28     Br   35  --   2.08063708E+02  3.54203367E+01 -4.79201607E-01  7.17262622E+00
  29   29   29     Br   35  --   1.93802963E+02  3.39485581E+01 -4.49525210E-01  7.14174188E+00
  30   30   30     Br   35  --   1.91601735E+02  3.41706652E+01 -4.08817061E-01  7.13944196E+00
  31   31   31     Br   35  --   2.00306484E+02  3.39212817E+01 -4.59360508E-01  7.15418004E+00
  32   32   32     Br   35  --   2.02725233E+02  3.43272435E+01 -4.27946089E-01  7.15037342E+00
  33   33   33     Br   35  --   2.01956155E+02  3.38428985E+01 -5.35989476E-01  7.13191672E+00
  34   34   34     Br   35  --   2.05045304E+02  3.62521848E+01 -5.67625062E-01  7.14041394E+00
  35   35   35     Br   35  --   1.96276269E+02  3.37752624E+01 -4.76013000E-01  7.11728494E+00
  36   36   36     Br   35  --   1.90768089E+02  3.40520541E+01 -5.27990302E-01  7.15488205E+00
  37   37   37     I    53  --   2.40822416E+02  6.13217121E+01 -4.12247650E-02  7.04534514E+00
  38   38   38     I    53  --   2.64833737E+02  5.15769459E+01  7.39352044E-02  7.06993337E+00
  39   39   39     I    53  --   2.40858136E+02  5.14029757E+01  2.33219887E-03  7.04907758E+00
  40   40   40     I    53  --   2.38863056E+02  5.47409217E+01 -2.09117776E-02  7.08186358E+00
  41   41   41     I    53  --   2.57159074E+02  5.15136111E+01  7.71466299E-02  7.07292312E+00
  42   42   42     I    53  --   2.60298003E+02  5.40385268E+01  1.60745719E-02  7.08375141E+00
------------------------------------------------------------------------------------------------
  Sum                            7.80495417E+03  1.47788975E+03 -7.71094057E-11  3.63000002E+02
```

critic2 took 33.1 s, reading the grids included, with 16 threads (AMD EPYC).

| Element | Valence | Mean N | Hirshfeld charge (e) | Bader charge (e) |
| --- | --- | --- | --- | --- |
| Zn | 12 | 11.695 | +0.305 | +1.034 |
| Cr | 14 | 13.609 | +0.391 | +1.490 |
| Cu | 11 | 10.762 | +0.238 | +0.723 |
| I | 7 | 7.067 | -0.067 | -0.303 |
| Br | 7 | 7.149 | -0.149 | -0.516 |

The nominal charges are oxidation states that were assumed with the composition, and not calculated, so they need not be this structure's. Against them the mean Bader charges are Zn +1.03 for +2 (52%), Cr +1.49 for +3 (50%), Cu +0.72 for +2 (36%), I -0.30 for -1 (30%) and Br -0.52 for -1 (52%).

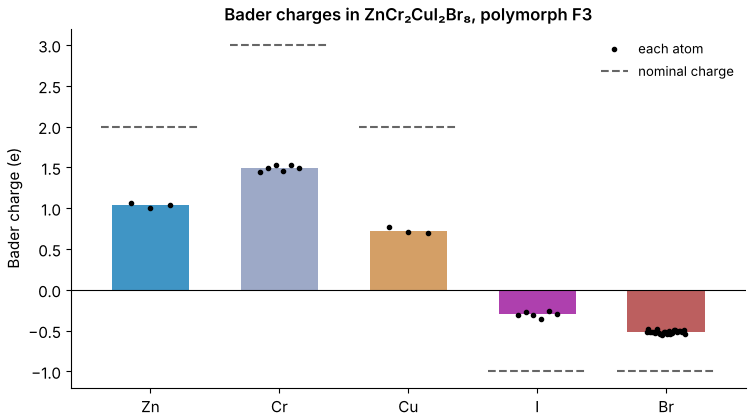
Ordering F3-566 (P1). The Bader charge of each atom (dots) and each element's mean (bars), with the assumed nominal charges (dashed).

Neighbours are pairs with no third atom in the sphere that they span, and within 1.2 times either atom's nearest distance, with each distance scaled by the two covalent radii. A contact with under a fifth of the density of the densest one between the same elements is left out, as is one whose line dips twice. Along each pair's straight line the density of all electrons was interpolated, and its least value found. That lies close to the bond critical point of an unbent bond. It is low where closed shells touch, and higher where electrons are shared. Its place divides the distance into two radii.

| Pair | Distance (Å) | In the cell | Least density (e/Å³) | First radius (Å) | Second radius (Å) |
| --- | --- | --- | --- | --- | --- |
| Cr4–Br8 | 2.470 | 1 | 0.421 | 1.06 | 1.41 |
| Cr6–Br21 | 2.499 | 1 | 0.385 | 1.07 | 1.42 |
| Cr1–Br1 | 2.501 | 1 | 0.391 | 1.08 | 1.43 |
| Cr3–Br11 | 2.502 | 1 | 0.381 | 1.08 | 1.43 |
| Cr3–Br18 | 2.503 | 1 | 0.384 | 1.08 | 1.43 |
| Cr5–Br21 | 2.506 | 1 | 0.379 | 1.08 | 1.43 |
| Cr2–Br5 | 2.508 | 1 | 0.378 | 1.08 | 1.43 |
| Cr2–Br6 | 2.508 | 1 | 0.375 | 1.08 | 1.43 |
| Cr1–Br6 | 2.509 | 1 | 0.375 | 1.08 | 1.43 |
| Cr5–Br4 | 2.509 | 1 | 0.383 | 1.08 | 1.43 |
| Cr2–Br19 | 2.510 | 1 | 0.381 | 1.08 | 1.43 |
| Cr2–Br17 | 2.511 | 1 | 0.377 | 1.08 | 1.43 |
| Cr5–Br24 | 2.512 | 1 | 0.377 | 1.08 | 1.43 |
| Cr6–Br16 | 2.513 | 1 | 0.378 | 1.08 | 1.43 |
| Cr3–Br12 | 2.514 | 1 | 0.372 | 1.08 | 1.43 |
| Cr4–Br12 | 2.515 | 1 | 0.371 | 1.08 | 1.43 |
| Cr4–Br13 | 2.515 | 1 | 0.372 | 1.08 | 1.43 |
| Cr5–Br15 | 2.515 | 1 | 0.376 | 1.08 | 1.43 |
| Cr1–Br5 | 2.516 | 1 | 0.368 | 1.08 | 1.43 |
| Cr3–Br20 | 2.518 | 1 | 0.375 | 1.08 | 1.44 |
| Cr4–Br11 | 2.518 | 1 | 0.366 | 1.08 | 1.44 |
| Cr6–Br22 | 2.518 | 1 | 0.368 | 1.08 | 1.44 |
| Cr5–Br22 | 2.520 | 1 | 0.368 | 1.08 | 1.44 |
| Cr3–Br7 | 2.521 | 1 | 0.373 | 1.08 | 1.44 |
| Cr6–Br9 | 2.526 | 1 | 0.363 | 1.09 | 1.44 |
| Cr3–Br14 | 2.531 | 1 | 0.358 | 1.09 | 1.44 |
| Cr6–Br23 | 2.533 | 1 | 0.356 | 1.09 | 1.44 |
| Cr2–Br2 | 2.537 | 1 | 0.359 | 1.09 | 1.45 |
| Cr1–Br10 | 2.538 | 1 | 0.352 | 1.09 | 1.45 |
| Cr5–Br3 | 2.554 | 1 | 0.341 | 1.10 | 1.46 |
| Cu1–I2 | 2.613 | 1 | 0.386 | 1.12 | 1.49 |
| Cu2–I5 | 2.621 | 1 | 0.377 | 1.13 | 1.49 |
| Cu3–I6 | 2.643 | 1 | 0.363 | 1.14 | 1.51 |
| Cu3–I3 | 2.674 | 1 | 0.336 | 1.15 | 1.52 |
| Cu2–I1 | 2.696 | 1 | 0.325 | 1.16 | 1.54 |
| Cu3–I4 | 2.863 | 1 | 0.236 | 1.23 | 1.63 |
| Cr1–I4 | 2.691 | 1 | 0.357 | 1.13 | 1.56 |
| Cr6–I5 | 2.702 | 1 | 0.352 | 1.13 | 1.57 |
| Cr2–I3 | 2.721 | 1 | 0.333 | 1.12 | 1.61 |
| Cr4–I1 | 2.734 | 1 | 0.319 | 1.12 | 1.61 |
| Cr1–I6 | 2.748 | 1 | 0.319 | 1.13 | 1.62 |
| Cr4–I2 | 2.757 | 1 | 0.313 | 1.13 | 1.63 |
| Zn3–Br20 | 2.461 | 1 | 0.406 | 1.08 | 1.38 |
| Zn2–Br19 | 2.475 | 1 | 0.394 | 1.09 | 1.39 |
| Zn1–Br1 | 2.476 | 1 | 0.392 | 1.09 | 1.39 |
| Zn1–Br4 | 2.490 | 1 | 0.380 | 1.10 | 1.39 |
| Zn2–Br16 | 2.501 | 1 | 0.374 | 1.10 | 1.40 |
| Zn3–Br15 | 2.537 | 1 | 0.348 | 1.12 | 1.42 |
| Zn1–Br24 | 2.578 | 1 | 0.319 | 1.13 | 1.44 |
| Zn1–Br10 | 2.581 | 1 | 0.317 | 1.14 | 1.45 |
| Zn2–Br9 | 2.589 | 1 | 0.311 | 1.14 | 1.45 |
| Zn3–Br3 | 2.654 | 1 | 0.273 | 1.17 | 1.49 |
| Zn3–Br13 | 2.699 | 1 | 0.251 | 1.19 | 1.51 |
| Zn3–Br14 | 2.700 | 1 | 0.249 | 1.19 | 1.51 |
| Zn1–Br23 | 2.813 | 1 | 0.199 | 1.24 | 1.58 |
| Zn1–Br9 | 2.896 | 1 | 0.168 | 1.27 | 1.62 |
| Zn2–Br10 | 2.963 | 1 | 0.149 | 1.30 | 1.66 |
| Cu3–Br7 | 2.448 | 1 | 0.406 | 1.08 | 1.37 |
| Cu1–Br2 | 2.463 | 1 | 0.396 | 1.08 | 1.38 |
| Cu1–Br18 | 2.494 | 1 | 0.365 | 1.10 | 1.40 |
| Cu3–Br17 | 2.529 | 1 | 0.341 | 1.11 | 1.42 |
| Cu2–Br23 | 2.530 | 1 | 0.340 | 1.11 | 1.42 |
| Cu2–Br8 | 2.568 | 1 | 0.319 | 1.13 | 1.44 |
| Cu1–Br14 | 2.596 | 1 | 0.297 | 1.14 | 1.45 |
| Cu2–Br3 | 2.616 | 1 | 0.284 | 1.15 | 1.46 |
| Cu1–Br13 | 2.723 | 1 | 0.236 | 1.20 | 1.52 |
| Cu1–Br17 | 2.884 | 1 | 0.173 | 1.30 | 1.59 |
| Cu3–Br18 | 2.923 | 1 | 0.161 | 1.32 | 1.61 |
| Cu2–Br24 | 2.932 | 1 | 0.158 | 1.32 | 1.61 |
| Zn2–I4 | 2.773 | 1 | 0.288 | 1.16 | 1.61 |
| Zn3–I1 | 2.899 | 1 | 0.226 | 1.22 | 1.68 |
| Zn2–I3 | 2.903 | 1 | 0.224 | 1.22 | 1.68 |

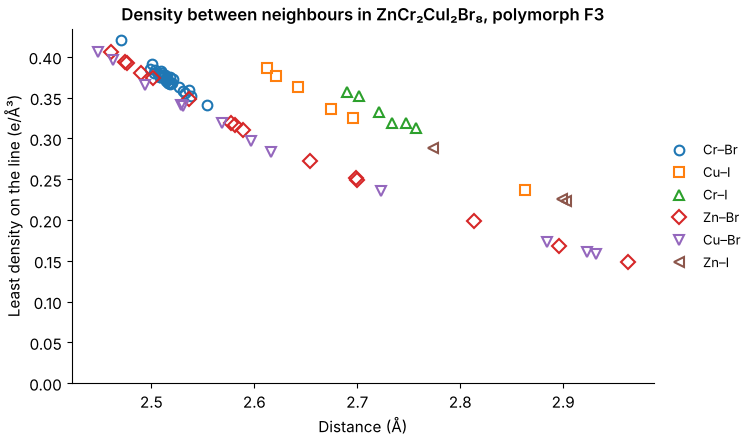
Ordering F3-566 (P1). The least electron density on the straight line between each pair of neighbours, against their distance.

This is the density in e/Å³ along the densest contact of each pair of elements, against the share of the way from the first atom to the second.

| Share | Cr–Br, 2.47 Å | Cu–I, 2.61 Å | Cr–I, 2.69 Å | Zn–Br, 2.46 Å | Cu–Br, 2.45 Å | Zn–I, 2.77 Å |
| --- | --- | --- | --- | --- | --- | --- |
| 0.15 | 12.7 | 18.3 | 11 | 24.8 | 22.8 | 16.5 |
| 0.20 | 6.59 | 6.09 | 4.94 | 8.41 | 8.28 | 4.85 |
| 0.25 | 2.85 | 2.11 | 1.94 | 2.91 | 2.96 | 1.59 |
| 0.30 | 1.24 | 0.904 | 0.824 | 1.18 | 1.21 | 0.668 |
| 0.35 | 0.634 | 0.518 | 0.454 | 0.614 | 0.629 | 0.381 |
| 0.40 | 0.445 | 0.4 | 0.361 | 0.437 | 0.441 | 0.296 |
| 0.45 | 0.425 | 0.391 | 0.371 | 0.408 | 0.407 | 0.296 |
| 0.50 | 0.485 | 0.439 | 0.429 | 0.46 | 0.46 | 0.347 |
| 0.55 | 0.603 | 0.535 | 0.528 | 0.578 | 0.576 | 0.441 |
| 0.60 | 0.788 | 0.692 | 0.682 | 0.766 | 0.764 | 0.591 |
| 0.65 | 1.05 | 0.954 | 0.921 | 1.03 | 1.04 | 0.824 |
| 0.70 | 1.42 | 1.53 | 1.41 | 1.42 | 1.43 | 1.26 |
| 0.75 | 2.2 | 3.36 | 2.93 | 2.23 | 2.27 | 2.55 |
| 0.80 | 5.42 | 9.89 | 8.65 | 5.53 | 5.67 | 7.49 |
| 0.85 | 22.1 | 27.4 | 25.4 | 22.5 | 23 | 23.4 |

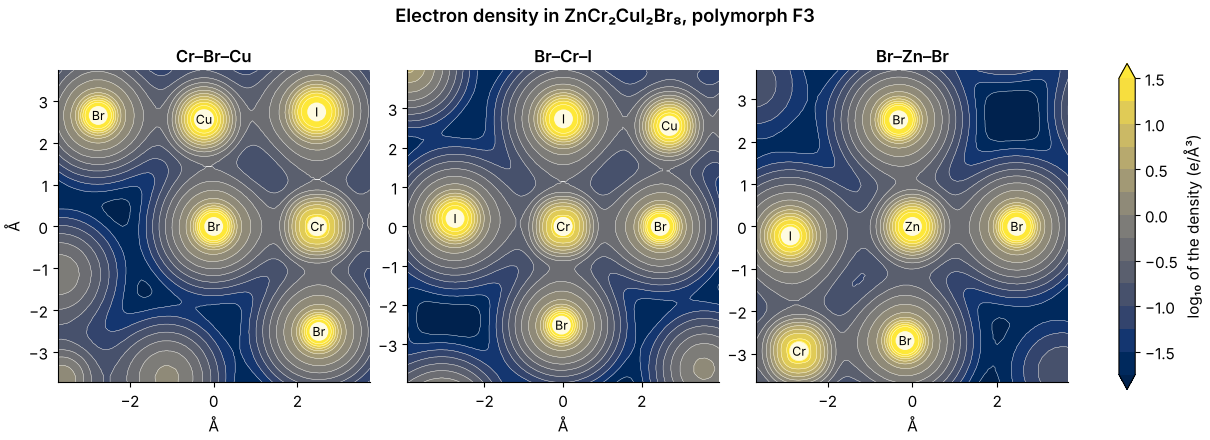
Ordering F3-566 (P1). The density of all electrons in planes through Cr–Br–Cu, Br–Cr–I and Br–Zn–Br, with contours a quarter of a decade apart. Atoms within 0.35 Å of a plane are labelled.

The electron localisation function, ELF, is near 1 where electrons pair, 0.5 in a uniform gas, and near 0 between closed shells. It was found from the smooth valence orbitals, as the mean of the two spins', on a grid of 60×70×72 points, so it is only qualitative near a nucleus, and means nothing inside the cores. These are its values along the same lines.

| Share | Cr–Br | Cu–I | Cr–I | Zn–Br | Cu–Br | Zn–I |
| --- | --- | --- | --- | --- | --- | --- |
| 0.25 | 0.55 | 0.12 | 0.48 | 0.10 | 0.11 | 0.15 |
| 0.30 | 0.32 | 0.15 | 0.22 | 0.17 | 0.14 | 0.17 |
| 0.35 | 0.14 | 0.17 | 0.12 | 0.18 | 0.13 | 0.15 |
| 0.40 | 0.15 | 0.28 | 0.23 | 0.18 | 0.16 | 0.20 |
| 0.45 | 0.35 | 0.50 | 0.53 | 0.31 | 0.32 | 0.43 |
| 0.50 | 0.63 | 0.70 | 0.77 | 0.58 | 0.57 | 0.69 |
| 0.55 | 0.80 | 0.81 | 0.86 | 0.77 | 0.76 | 0.82 |
| 0.60 | 0.85 | 0.85 | 0.88 | 0.84 | 0.84 | 0.87 |
| 0.65 | 0.86 | 0.85 | 0.88 | 0.86 | 0.87 | 0.88 |
| 0.70 | 0.85 | 0.83 | 0.86 | 0.86 | 0.86 | 0.87 |
| 0.75 | 0.81 | 0.78 | 0.81 | 0.82 | 0.82 | 0.84 |

| Pair | Mean ELF where the density is least |
| --- | --- |
| Cr–Br | 0.23 |
| Cu–I | 0.34 |
| Cr–I | 0.29 |
| Zn–Br | 0.22 |
| Cu–Br | 0.20 |
| Zn–I | 0.24 |

Its maxima above 0.6 that lie over 0.45 Å from every nucleus mark bonding pairs, lone pairs, or the closed outer shell of an anion or a cation. One this close to a heavy atom can lie inside its core. In a void with almost no density the function is unreliable. Those over 0.5 Å beyond the nearest atom's covalent radius aren't listed. This is the highest beside each site.

| Nearest site | ELF | Fractional position | Distance (Å) | Next nearest | Its distance (Å) |
| --- | --- | --- | --- | --- | --- |
| I5 | 0.93 | 0.867 0.443 0.361 | 1.01 | Cu2 | 2.92 |
| I6 | 0.93 | 0.783 0.214 0.972 | 1.00 | Cu3 | 3.01 |
| I2 | 0.93 | 0.550 0.114 0.694 | 1.02 | Br7 | 3.07 |
| I3 | 0.92 | 0.250 0.243 0.139 | 0.97 | Cu3 | 3.04 |
| Br7 | 0.92 | 0.767 0.086 0.722 | 0.83 | Cu3 | 2.78 |
| Br21 | 0.92 | 0.183 0.657 0.153 | 0.83 | Cr6 | 2.81 |
| I4 | 0.92 | 0.717 0.757 0.847 | 0.92 | Br13 | 2.82 |
| I1 | 0.92 | 0.483 0.257 0.361 | 1.00 | Br6 | 2.91 |
| Br12 | 0.92 | 0.933 0.500 0.875 | 0.82 | Cr4 | 2.90 |
| Br22 | 0.92 | 0.150 0.686 0.528 | 0.88 | Cr5 | 2.83 |
| Br2 | 0.92 | 0.567 0.243 0.944 | 0.81 | Cu1 | 2.77 |
| Br11 | 0.92 | 0.867 0.314 0.486 | 0.83 | Cr3 | 2.85 |
| Br5 | 0.92 | 0.400 0.843 0.806 | 0.79 | Cr2 | 2.84 |
| Br6 | 0.92 | 0.467 0.029 0.194 | 0.84 | Cr2 | 2.85 |
| Br20 | 0.92 | 0.150 0.571 0.681 | 0.81 | Zn3 | 2.88 |
| Br23 | 0.92 | 0.900 0.857 0.500 | 0.84 | Cu2 | 2.98 |
| Br19 | 0.92 | 0.200 0.786 0.014 | 0.81 | Zn2 | 2.75 |
| Br4 | 0.92 | 0.467 0.900 0.347 | 0.83 | Zn1 | 2.87 |
| Br16 | 0.92 | 0.250 0.943 0.306 | 0.84 | Zn2 | 2.91 |
| Br3 | 0.92 | 0.567 0.757 0.611 | 0.86 | Cr5 | 2.98 |
| Br18 | 0.92 | 0.267 0.429 0.931 | 0.78 | Cu1 | 2.83 |
| Br17 | 0.92 | 0.083 0.914 0.736 | 0.80 | Cr2 | 2.93 |
| Br15 | 0.92 | 0.083 0.414 0.389 | 0.85 | Zn3 | 2.86 |
| Br14 | 0.92 | 0.100 0.129 0.528 | 0.87 | Cr3 | 3.05 |
| Br1 | 0.91 | 0.400 0.743 0.056 | 0.87 | Zn1 | 2.77 |
| Br9 | 0.91 | 0.783 0.586 0.056 | 0.82 | Cr6 | 2.97 |
| Br10 | 0.91 | 0.867 0.071 0.292 | 0.85 | Cr1 | 3.05 |
| Br24 | 0.91 | 0.400 0.486 0.167 | 0.82 | Cr5 | 2.91 |
| Br8 | 0.91 | 0.933 0.600 0.625 | 0.85 | Cr4 | 2.85 |
| Br13 | 0.91 | 0.600 0.557 0.819 | 0.85 | I4 | 2.91 |
| Cr2 | 0.78 | 0.300 0.986 0.931 | 0.49 | Br19 | 2.25 |
| Cr5 | 0.78 | 0.300 0.600 0.333 | 0.49 | Br21 | 2.22 |
| Cr1 | 0.78 | 0.617 0.914 0.000 | 0.50 | Br1 | 2.21 |
| Cr4 | 0.77 | 0.700 0.386 0.611 | 0.47 | Br8 | 2.27 |
| Cr3 | 0.77 | 0.033 0.286 0.722 | 0.47 | Br18 | 2.21 |
| Cr6 | 0.77 | 0.017 0.671 0.306 | 0.46 | Br21 | 2.19 |

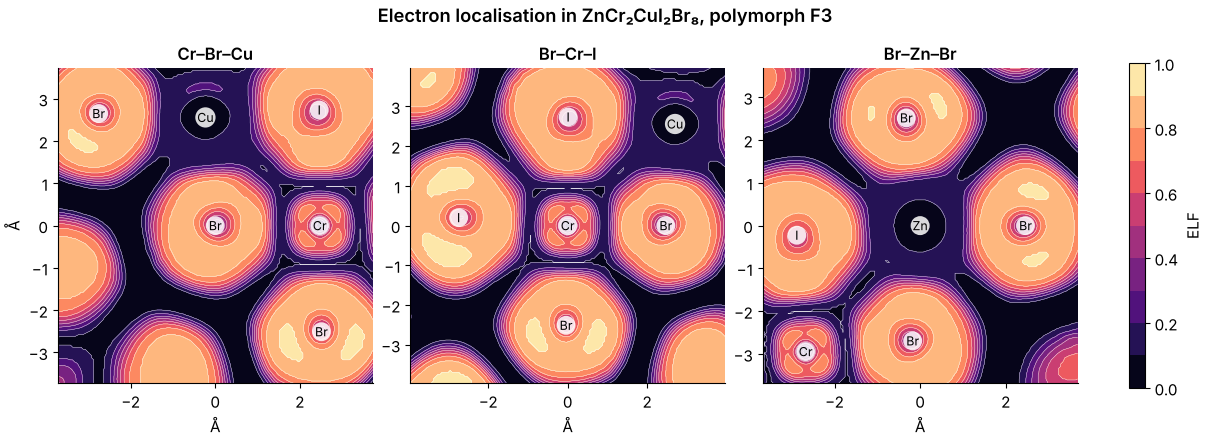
Ordering F3-566 (P1). The electron localisation function of the valence electrons in planes through Cr–Br–Cu, Br–Cr–I and Br–Zn–Br. Atoms within 0.35 Å of a plane are labelled, and values inside their cores mean nothing. Any specks or ragged edges where the density is low are numerical noise.

VASP averages an electron's electrostatic energy in the smooth density over a small sphere round each nucleus. Between atoms of one element, a lower energy tends to bind the core electrons more tightly. It isn't a core level, which also feels exchange and correlation, and the true shape of the atom's own shells inside its sphere. So calculated core levels can split by more or less. These are VASP's values in eV, with the atoms in order of atomic number.

```
 average (electrostatic) potential at core
       1-101.8700       2-101.9804       3-102.0495       4-101.8839       5-102.1176
       6-102.0233       7 -62.7818       8 -62.6474       9 -62.7137      10 -71.5332
      11 -71.5668      12 -71.6087      13 -67.6536      14 -67.7851      15 -68.3146
      16 -67.7254      17 -68.0271      18 -68.0976      19 -67.7423      20 -67.3352
      21 -68.1446      22 -68.0738      23 -68.0734      24 -68.0043      25 -67.9849
      26 -68.3261      27 -67.7103      28 -67.7536      29 -68.0464      30 -68.0706
      31 -67.6662      32 -67.6959      33 -68.1286      34 -68.0390      35 -68.3274
      36 -67.9862      37 -98.6915      38 -98.1847      39 -98.6224      40 -98.2507
      41 -98.2143      42 -98.1264
```

| Site | Energy at the core (eV) | Below the element's mean (eV) | Madelung potential of the Bader charges (V) | Of the nominal charges (V) |
| --- | --- | --- | --- | --- |
| Zn1 | -71.533 | -0.04 | -7.65 | -13.96 |
| Zn2 | -71.567 | 0.00 | -6.66 | -13.59 |
| Zn3 | -71.609 | +0.04 | -7.24 | -13.84 |
| Cr1 | -101.870 | -0.12 | -9.79 | -20.73 |
| Cr2 | -101.980 | -0.01 | -10.38 | -20.89 |
| Cr3 | -102.049 | +0.06 | -11.05 | -21.08 |
| Cr4 | -101.884 | -0.10 | -10.03 | -20.94 |
| Cr5 | -102.118 | +0.13 | -10.94 | -21.21 |
| Cr6 | -102.023 | +0.04 | -10.31 | -21.00 |
| Cu1 | -62.782 | +0.07 | -5.81 | -14.04 |
| Cu2 | -62.647 | -0.07 | -5.15 | -13.92 |
| Cu3 | -62.714 | 0.00 | -4.91 | -13.80 |
| I1 | -98.692 | +0.34 | +3.91 | +9.71 |
| I2 | -98.185 | -0.16 | +2.50 | +7.80 |
| I3 | -98.622 | +0.27 | +4.02 | +10.16 |
| I4 | -98.251 | -0.10 | +4.11 | +10.61 |
| I5 | -98.214 | -0.13 | +2.67 | +7.84 |
| I6 | -98.126 | -0.22 | +2.78 | +7.76 |
| Br1 | -67.654 | -0.29 | +4.90 | +9.94 |
| Br2 | -67.785 | -0.16 | +4.49 | +9.50 |
| Br3 | -68.315 | +0.37 | +5.52 | +11.77 |
| Br4 | -67.725 | -0.22 | +4.91 | +9.36 |
| Br5 | -68.027 | +0.08 | +5.26 | +10.34 |
| Br6 | -68.098 | +0.15 | +5.68 | +10.26 |
| Br7 | -67.742 | -0.20 | +4.29 | +9.81 |
| Br8 | -67.335 | -0.61 | +4.48 | +9.78 |
| Br9 | -68.145 | +0.20 | +5.97 | +11.40 |
| Br10 | -68.074 | +0.13 | +6.04 | +11.10 |
| Br11 | -68.073 | +0.13 | +5.46 | +10.22 |
| Br12 | -68.004 | +0.06 | +5.21 | +10.27 |
| Br13 | -67.985 | +0.04 | +5.74 | +11.78 |
| Br14 | -68.326 | +0.38 | +5.58 | +11.71 |
| Br15 | -67.710 | -0.24 | +5.29 | +9.26 |
| Br16 | -67.754 | -0.19 | +5.16 | +9.60 |
| Br17 | -68.046 | +0.10 | +4.97 | +11.67 |
| Br18 | -68.071 | +0.12 | +4.94 | +11.53 |
| Br19 | -67.666 | -0.28 | +4.88 | +9.86 |
| Br20 | -67.696 | -0.25 | +4.69 | +9.67 |
| Br21 | -68.129 | +0.18 | +5.44 | +10.47 |
| Br22 | -68.039 | +0.09 | +5.27 | +10.29 |
| Br23 | -68.327 | +0.38 | +5.31 | +11.84 |
| Br24 | -67.986 | +0.04 | +5.71 | +11.14 |

The Madelung potentials are Ewald sums over point charges at the other nuclei. A higher one binds electrons more tightly, but it leaves out the atom's own charge and the shapes of its neighbours, so it need not follow small shifts. Their energy, E = ½ Σ qV, is -2.36 eV per atom with the Bader charges and -10.12 with the nominal ones.

### Means over the orderings

The weights are scaled to add to one: 0.504, 0.335 and 0.161. The spread is the weighted standard deviation.

| Element | Bader charge (e) | Spread between orderings (e) | Volume (Å³) |
| --- | --- | --- | --- |
| Zn | +1.056 | 0.010 | 11.81 |
| Cr | +1.487 | 0.003 | 10.28 |
| Cu | +0.710 | 0.015 | 12.40 |
| I | -0.295 | 0.006 | 39.28 |
| Br | -0.519 | 0.001 | 32.66 |

| Pair | Distance (Å) | Least density (e/Å³) | Orderings that have it |
| --- | --- | --- | --- |
| Cr–Br | 2.517 | 0.372 | F3-15 (P1), F3-262 (P1) and F3-566 (P1) |
| Cu–I | 2.652 | 0.361 | F3-15 (P1), F3-262 (P1) and F3-566 (P1) |
| Cr–I | 2.731 | 0.331 | F3-15 (P1), F3-262 (P1) and F3-566 (P1) |
| Zn–Br | 2.620 | 0.303 | F3-15 (P1), F3-262 (P1) and F3-566 (P1) |
| Cu–Br | 2.648 | 0.284 | F3-15 (P1), F3-262 (P1) and F3-566 (P1) |
| Zn–I | 2.849 | 0.248 | F3-262 (P1) and F3-566 (P1) |

## Thermal expansion and heat capacity of polymorph F3

The phonons here are calculated in the learned interatomic potential that was used for the structure search.

A harmonic crystal doesn't expand. A real one does because its frequencies change with strain, so that straining it can lower the phonons' free energy at the cost of some elastic energy. Two routes are taken. The first expands to first order about the static structure, which gives every direction. The second finds the least of the free energy over several volumes, which also gives the bulk modulus against temperature, but it keeps the static shape of the cell at each volume. Neither includes the change of frequency that the phonons' own amplitudes bring.

Polymorph F3 is an ensemble of orderings. The values are for ordering F3-15 (P1, 42 atoms), ordering F3-262 (P1, 42 atoms), ordering F3-566 (P1, 42 atoms) and ordering F3-1 (P1, 42 atoms), which stand for 46%, 31%, 15% and 8% of its weight at 300 K, each for itself and for any uncalculated orderings that are assigned to it. Its values are their averages with those weights, scaled to add up to one, at every temperature, and a spread is their weighted standard deviation. Each is a periodic ordering, so disorder within a crystal isn't included.

### Ordering F3-15

The ordering (P1, 42 atoms) was taken from DFT and relaxed again in the learned potential, since phonons need a structure at rest in the forces that are used. Its volume went from 27.478 to 26.755 Å³ per atom, a change of −2.6%, and the furthest that an atom moved within the cell was 0.046 Å. The conventional cell is then a = 9.761, b = 11.719 and c = 11.680 Å, with α = 107.4°, β = 112.6° and γ = 98.4°.

The force constants come from moving each of the 42 atoms of the primitive cell by ±0.02 Å along three axes, in a supercell of 1680 atoms whose shortest repeat is 37.5 Å. On a mesh of 8×8×6 wave vectors, which avoids Γ, the frequencies reach 8.94 THz and average 3.97 THz. The lowest is 0.13 THz, so none is imaginary.

The mesh's modes are spread as follows, per atom of the crystal. Each mode is divided among the elements by their shares of its kinetic energy.

| Frequency (THz) | All | Cr | Cu | Zn | Br | I |
| --- | --- | --- | --- | --- | --- | --- |
| 0.00 to 0.30 | 0.0021 | 0.0002 | 0.0001 | 0.0001 | 0.0012 | 0.0005 |
| 0.30 to 0.60 | 0.0182 | 0.0016 | 0.0010 | 0.0014 | 0.0102 | 0.0041 |
| 0.60 to 0.89 | 0.0601 | 0.0042 | 0.0028 | 0.0091 | 0.0327 | 0.0114 |
| 0.89 to 1.19 | 0.1043 | 0.0066 | 0.0066 | 0.0112 | 0.0555 | 0.0244 |
| 1.19 to 1.49 | 0.1199 | 0.0069 | 0.0116 | 0.0106 | 0.0601 | 0.0307 |
| 1.49 to 1.79 | 0.1254 | 0.0064 | 0.0157 | 0.0140 | 0.0643 | 0.0250 |
| 1.79 to 2.09 | 0.1766 | 0.0082 | 0.0224 | 0.0106 | 0.0918 | 0.0435 |
| 2.09 to 2.38 | 0.1917 | 0.0076 | 0.0228 | 0.0145 | 0.0996 | 0.0472 |
| 2.38 to 2.68 | 0.1963 | 0.0062 | 0.0126 | 0.0176 | 0.1157 | 0.0442 |
| 2.68 to 2.98 | 0.1799 | 0.0046 | 0.0068 | 0.0130 | 0.1226 | 0.0329 |
| 2.98 to 3.28 | 0.1768 | 0.0052 | 0.0042 | 0.0111 | 0.1228 | 0.0335 |
| 3.28 to 3.57 | 0.1751 | 0.0070 | 0.0042 | 0.0087 | 0.1128 | 0.0424 |
| 3.57 to 3.87 | 0.1317 | 0.0083 | 0.0026 | 0.0068 | 0.0959 | 0.0181 |
| 3.87 to 4.17 | 0.1515 | 0.0064 | 0.0022 | 0.0093 | 0.1147 | 0.0190 |
| 4.17 to 4.47 | 0.1204 | 0.0023 | 0.0013 | 0.0024 | 0.0974 | 0.0170 |
| 4.47 to 4.77 | 0.1889 | 0.0011 | 0.0012 | 0.0092 | 0.1736 | 0.0038 |
| 4.77 to 5.06 | 0.0476 | 0.0003 | 0.0003 | 0.0032 | 0.0419 | 0.0018 |
| 5.06 to 5.36 | 0.1414 | 0.0011 | 0.0163 | 0.0054 | 0.1119 | 0.0068 |
| 5.36 to 5.66 | 0.1076 | 0.0019 | 0.0244 | 0.0166 | 0.0613 | 0.0035 |
| 5.66 to 5.96 | 0.0843 | 0.0024 | 0.0182 | 0.0221 | 0.0376 | 0.0041 |
| 5.96 to 6.26 | 0.0714 | 0.0031 | 0.0335 | 0.0111 | 0.0149 | 0.0088 |
| 6.85 to 7.15 | 0.0238 | 0.0195 | 0.0011 | 0.0000 | 0.0004 | 0.0027 |
| 7.45 to 7.75 | 0.0998 | 0.0776 | 0.0006 | 0.0020 | 0.0172 | 0.0024 |
| 7.75 to 8.04 | 0.1065 | 0.0819 | 0.0009 | 0.0023 | 0.0210 | 0.0004 |
| 8.04 to 8.34 | 0.0556 | 0.0434 | 0.0003 | 0.0009 | 0.0109 | 0.0001 |
| 8.34 to 8.64 | 0.0475 | 0.0383 | 0.0001 | 0.0003 | 0.0085 | 0.0002 |
| 8.64 to 8.94 | 0.0954 | 0.0764 | 0.0004 | 0.0008 | 0.0177 | 0.0001 |

#### Heat capacity and entropy

With x = hν/kT, a mode adds k·x²eˣ/(eˣ − 1)² to the heat capacity, k[x/(eˣ − 1) − ln(1 − e⁻ˣ)] to the entropy, and hν/2 + kT ln(1 − e⁻ˣ) to the free energy. These are averaged over the mesh, and given per atom. The mean square frequency is 20.39 THz², which corresponds to a Debye temperature of (h/k)·√(5⟨ν²⟩/3) = 280 K.

| T (K) | Free energy (meV) | Energy (meV) | Entropy (k) | Cv (k) | Cv (J/(g K)) |
| --- | --- | --- | --- | --- | --- |
| 0 | 24.61 | 24.61 | 0.0000 | 0.0000 | 0.0000 |
| 30 | 24.34 | 25.20 | 0.3331 | 0.6601 | 0.0682 |
| 40 | 23.95 | 25.92 | 0.5694 | 0.9941 | 0.1028 |
| 50 | 23.35 | 26.90 | 0.8239 | 1.2910 | 0.1335 |
| 75 | 20.89 | 30.33 | 1.4610 | 1.8476 | 0.1910 |
| 100 | 17.10 | 34.72 | 2.0446 | 2.1991 | 0.2273 |
| 125 | 12.12 | 39.71 | 2.5611 | 2.4226 | 0.2505 |
| 150 | 6.11 | 45.10 | 3.0166 | 2.5690 | 0.2656 |
| 200 | −8.60 | 56.57 | 3.7817 | 2.7377 | 0.2830 |
| 250 | −26.28 | 68.58 | 4.4030 | 2.8255 | 0.2921 |
| 300 | −46.40 | 80.87 | 4.9230 | 2.8761 | 0.2973 |
| 350 | −68.59 | 93.34 | 5.3689 | 2.9078 | 0.3006 |
| 400 | −92.58 | 105.91 | 5.7586 | 2.9287 | 0.3028 |
| 450 | −118.15 | 118.57 | 6.1045 | 2.9434 | 0.3043 |
| 500 | −145.14 | 131.27 | 6.4152 | 2.9539 | 0.3054 |
| 600 | −202.81 | 156.79 | 6.9551 | 2.9678 | 0.3068 |
| 700 | −264.77 | 182.40 | 7.4132 | 2.9763 | 0.3077 |
| 800 | −330.41 | 208.08 | 7.8110 | 2.9818 | 0.3083 |
| 900 | −399.26 | 233.79 | 8.1625 | 2.9856 | 0.3087 |
| 1000 | −470.98 | 259.53 | 8.4772 | 2.9883 | 0.3089 |

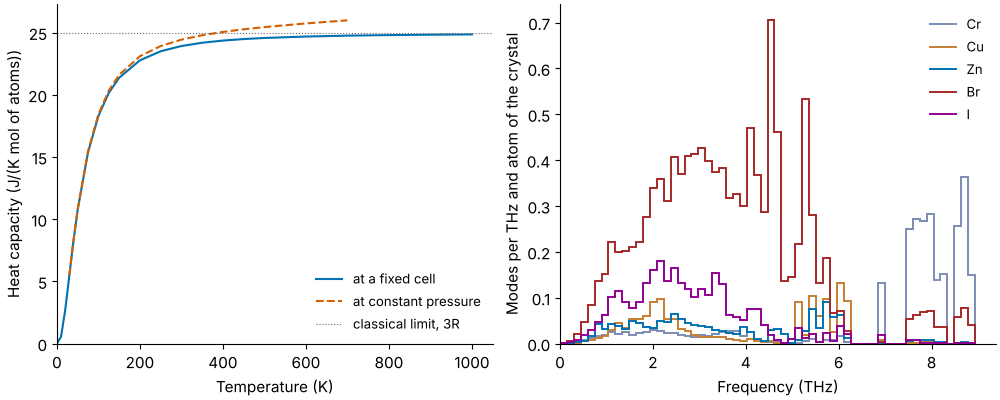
The lattice's heat capacity in ordering F3-15 (left), and the density of the phonons from which it comes, divided among the elements by their shares of each mode's kinetic energy (right). The curve at constant pressure ends before the strain from warming passes 1.7% in the mean or 3% in one direction.

#### Stiffness

The cell was strained by ±0.6% in each of the six Voigt directions, with shears as engineering strains, and its atoms were relaxed each time. x, y and z are the Cartesian axes in which the conventional cell's unit vectors are a = (−1.000, 0.000, 0.001), b = (0.145, 0.386, −0.911), c = (0.385, −0.923, 0.000). Stresses are in GPa, and positive in tension.

| Strain | xx | yy | zz | yz | xz | xy | Energy (meV/atom) | Largest shift (Å) |
| --- | --- | --- | --- | --- | --- | --- | --- | --- |
| +xx | 0.367 | 0.073 | 0.065 | −0.028 | 0.035 | −0.051 | 0.186 | 0.039 |
| −xx | −0.390 | −0.079 | −0.072 | 0.030 | −0.033 | 0.052 | 0.193 | 0.033 |
| +yy | 0.074 | 0.181 | 0.086 | −0.052 | 0.012 | −0.004 | 0.095 | 0.019 |
| −yy | −0.078 | −0.195 | −0.092 | 0.053 | −0.012 | 0.002 | 0.099 | 0.018 |
| +zz | 0.065 | 0.086 | 0.137 | −0.016 | 0.008 | −0.011 | 0.072 | 0.018 |
| −zz | −0.072 | −0.091 | −0.151 | 0.015 | −0.009 | 0.010 | 0.077 | 0.015 |
| +yz | −0.030 | −0.055 | −0.016 | 0.084 | −0.008 | 0.007 | 0.045 | 0.009 |
| −yz | 0.029 | 0.051 | 0.015 | −0.083 | 0.008 | −0.007 | 0.044 | 0.009 |
| +xz | 0.032 | 0.011 | 0.007 | −0.008 | 0.058 | −0.030 | 0.032 | 0.022 |
| −xz | −0.036 | −0.013 | −0.010 | 0.008 | −0.056 | 0.030 | 0.031 | 0.025 |
| +xy | −0.053 | −0.003 | −0.012 | 0.008 | −0.029 | 0.081 | 0.044 | 0.016 |
| −xy | 0.050 | 0.002 | 0.009 | −0.007 | 0.030 | −0.082 | 0.044 | 0.015 |

Each column of the stiffness is the difference between two such stresses over 0.012. So C₁₁ = (0.367 − (−0.390))/0.012 = 63.0 GPa. Making the matrix symmetric and giving it the relaxed structure's symmetry changes no entry by more than 0.1 GPa.

| C (GPa) | xx | yy | zz | yz | xz | xy |
| --- | --- | --- | --- | --- | --- | --- |
| xx | 63.0 | 12.7 | 11.4 | −4.9 | 5.7 | −8.6 |
| yy | 12.7 | 31.4 | 14.8 | −8.8 | 2.0 | −0.5 |
| zz | 11.4 | 14.8 | 24.0 | −2.6 | 1.4 | −1.8 |
| yz | −4.9 | −8.8 | −2.6 | 13.9 | −1.4 | 1.2 |
| xz | 5.7 | 2.0 | 1.4 | −1.4 | 9.5 | −5.0 |
| xy | −8.6 | −0.5 | −1.8 | 1.2 | −5.0 | 13.6 |

Its least eigenvalue is 6.0 GPa, so it resists every strain. Its inverse is the compliance S, and one over the sum of S's upper left nine entries is the static bulk modulus under even pressure, 17.2 GPa.

#### Grüneisen parameters

The force constants were calculated again in each of the twelve strained cells. A mode with eigenvector e and angular frequency ω then has γᵢ = −⟨e|∂D/∂εᵢ|e⟩/(2ω²) = −∂ln ω/∂εᵢ, where D is the dynamical matrix, and its volume parameter is the mean of γ along x, y and z. The optical modes at Γ are these. Modes within 0.005 THz share their mean. No separate long-range electric term is added to the phonons, so the splitting of longitudinal from transverse optical modes is missing at Γ and rough near it.

| Mode | THz | Mostly | γ xx | γ yy | γ zz | γ volume |
| --- | --- | --- | --- | --- | --- | --- |
| 4 | 0.82 | Br 48% | 8.87 | 7.22 | 8.24 | 8.11 |
| 5 | 1.04 | Br 59% | 2.36 | 2.65 | 3.73 | 2.91 |
| 6 | 1.12 | Br 49% | 2.16 | 2.85 | 4.14 | 3.05 |
| 7 | 1.17 | Br 50% | 2.06 | 2.75 | 3.83 | 2.88 |
| 8 | 1.23 | Br 54% | 2.13 | 2.00 | 2.84 | 2.33 |
| 9 | 1.25 | I 36% | 2.51 | 2.36 | 3.20 | 2.69 |
| 10 | 1.29 | Br 41% | 2.05 | 2.69 | 2.81 | 2.52 |
| 11 | 1.43 | Br 53% | 1.44 | 4.06 | 2.18 | 2.56 |
| 12 | 1.49 | Br 63% | 1.78 | 3.42 | 2.33 | 2.51 |
| 13 | 1.54 | Br 52% | 3.13 | 2.74 | 1.83 | 2.57 |
| 14 | 1.57 | Br 54% | 1.83 | 2.57 | 1.25 | 1.88 |
| 15 | 1.58 | Br 62% | 2.44 | 2.18 | 2.21 | 2.28 |
| 16 | 1.64 | Br 49% | 2.05 | 1.53 | 1.42 | 1.67 |
| 17 | 1.72 | Br 51% | 1.10 | 1.20 | 1.19 | 1.17 |
| 18 | 1.78 | Br 56% | 0.70 | 1.27 | 1.07 | 1.01 |
| 19 | 1.79 | Br 68% | 2.00 | 1.61 | 1.49 | 1.70 |
| 20 | 1.83 | Br 50% | 1.85 | 1.49 | 1.23 | 1.52 |
| 21 | 1.84 | Br 46% | 0.94 | 0.93 | 0.75 | 0.87 |
| 22 | 1.90 | Br 64% | 1.63 | 1.93 | 1.03 | 1.53 |
| 23 | 1.94 | Br 53% | 1.14 | 1.54 | 1.06 | 1.25 |
| 24 | 2.01 | Br 53% | 1.40 | 1.48 | 1.05 | 1.31 |
| 25 | 2.05 | Br 49% | 1.59 | 2.16 | 1.17 | 1.64 |
| 26 | 2.09 | Br 43% | 1.55 | 1.71 | 1.09 | 1.45 |
| 27 | 2.10 | Br 51% | 1.74 | 1.94 | 1.05 | 1.58 |
| 28 | 2.13 | Br 44% | 1.06 | 1.17 | 0.68 | 0.97 |
| 29 | 2.15 | I 36% | 1.16 | 1.78 | 0.86 | 1.27 |
| 30 | 2.18 | Br 68% | 1.62 | 1.33 | 1.22 | 1.39 |
| 31 | 2.23 | Br 57% | 1.29 | 1.21 | 0.99 | 1.16 |
| 32 | 2.31 | Br 48% | 1.14 | 0.96 | 0.83 | 0.98 |
| 33 | 2.34 | Br 55% | 1.50 | 1.68 | 1.42 | 1.53 |
| 34 | 2.37 | Br 54% | 2.02 | 0.51 | 0.84 | 1.12 |
| 35 | 2.41 | Br 41% | 1.90 | 1.51 | 1.00 | 1.47 |
| 36 | 2.49 | Br 58% | 1.05 | 0.89 | 0.80 | 0.91 |
| 37 | 2.53 | Br 64% | 1.80 | 0.74 | 0.78 | 1.10 |
| 38 | 2.56 | Br 65% | 1.58 | 0.74 | 1.02 | 1.12 |
| 39 | 2.58 | Br 42% | 1.39 | 0.79 | 0.88 | 1.02 |
| 40 | 2.62 | Br 52% | 1.83 | 1.14 | 1.10 | 1.35 |
| 41 | 2.63 | Br 73% | 1.21 | 0.81 | 0.86 | 0.96 |
| 42 | 2.69 | Br 58% | 1.08 | 1.33 | 0.95 | 1.12 |
| 43 | 2.71 | Br 57% | 0.95 | 0.94 | 0.91 | 0.93 |
| 44 | 2.72 | Br 75% | 1.38 | 0.66 | 0.74 | 0.93 |
| 45 | 2.77 | Br 67% | 1.06 | 1.19 | 0.96 | 1.07 |
| 46 | 2.84 | Br 81% | 0.90 | 1.25 | 0.71 | 0.95 |
| 47 | 2.88 | Br 68% | 1.23 | 1.13 | 0.73 | 1.03 |
| 48 | 2.89 | Br 68% | 1.10 | 0.96 | 0.62 | 0.89 |
| 49 | 2.93 | Br 66% | 1.47 | 0.89 | 0.71 | 1.03 |
| 50 | 3.01 | Br 70% | 0.28 | 0.85 | 0.31 | 0.48 |
| 51 | 3.03 | Br 68% | 0.27 | 0.63 | 0.38 | 0.43 |
| 52 | 3.06 | Br 76% | 0.77 | 0.92 | 0.59 | 0.76 |
| 53 | 3.13 | Br 70% | 1.00 | 0.91 | 0.71 | 0.87 |
| 54 | 3.16 | Br 75% | 1.25 | 0.60 | 0.38 | 0.75 |
| 55 | 3.17 | Br 72% | 0.90 | 0.76 | 0.62 | 0.76 |
| 56 | 3.27 | Br 63% | 0.46 | 0.70 | 0.44 | 0.53 |
| 57 | 3.29 | Br 69% | 1.01 | 0.71 | 0.60 | 0.77 |
| 58 | 3.33 | Br 64% | 0.94 | 0.95 | 0.50 | 0.79 |
| 59 | 3.37 | Br 55% | 0.67 | 0.76 | 0.54 | 0.65 |
| 60 | 3.37 | Br 58% | 0.67 | 0.76 | 0.54 | 0.65 |
| 61 | 3.43 | Br 64% | 0.67 | 0.96 | 0.54 | 0.72 |
| 62 | 3.48 | Br 65% | 0.92 | 0.78 | 0.43 | 0.71 |
| 63 | 3.51 | Br 57% | 0.56 | 1.50 | 0.59 | 0.88 |
| 64 | 3.57 | Br 65% | 0.55 | 1.13 | 0.49 | 0.72 |
| 65 | 3.62 | Br 75% | 0.65 | 0.27 | 0.36 | 0.43 |
| 66 | 3.64 | Br 73% | 0.65 | 0.81 | 0.54 | 0.67 |
| 67 | 3.68 | Br 81% | 1.12 | 0.49 | 0.39 | 0.67 |
| 68 | 3.70 | Br 80% | 0.64 | 0.72 | 0.42 | 0.59 |
| 69 | 3.82 | Br 76% | 0.33 | 0.49 | 0.42 | 0.41 |
| 70 | 3.83 | Br 68% | 0.26 | 0.66 | 0.43 | 0.45 |
| 71 | 3.86 | Br 75% | −0.01 | 0.93 | 0.33 | 0.42 |
| 72 | 4.00 | Br 72% | −0.06 | 0.81 | 0.35 | 0.36 |
| 73 | 4.01 | Br 79% | 0.18 | 0.98 | 0.48 | 0.55 |
| 74 | 4.04 | Br 76% | 0.20 | 0.57 | 0.43 | 0.40 |
| 75 | 4.11 | Br 85% | 0.36 | 1.03 | 0.52 | 0.64 |
| 76 | 4.15 | Br 75% | 0.65 | 0.94 | 0.56 | 0.72 |
| 77 | 4.17 | Br 77% | 0.53 | 0.82 | 0.56 | 0.63 |
| 78 | 4.24 | Br 81% | 0.74 | 0.64 | 0.52 | 0.63 |
| 79 | 4.31 | Br 76% | 0.76 | 0.32 | 0.61 | 0.57 |
| 80 | 4.33 | Br 76% | 0.85 | 0.50 | 0.63 | 0.66 |
| 81 | 4.44 | Br 94% | 0.27 | 0.51 | 0.38 | 0.39 |
| 82 | 4.48 | Br 86% | 0.90 | 0.38 | 0.54 | 0.61 |
| 83 | 4.53 | Br 94% | 0.86 | 0.46 | 0.42 | 0.58 |
| 84 | 4.55 | Br 92% | 0.76 | 0.44 | 0.44 | 0.55 |
| 85 | 4.57 | Br 95% | 1.19 | 0.33 | 0.42 | 0.65 |
| 86 | 4.61 | Br 92% | 0.96 | 0.38 | 0.48 | 0.61 |
| 87 | 4.66 | Br 86% | −1.28 | 0.32 | −0.20 | −0.39 |
| 88 | 4.70 | Br 97% | 1.14 | 0.36 | 0.44 | 0.65 |
| 89 | 4.75 | Br 92% | 1.13 | 0.34 | 0.29 | 0.59 |
| 90 | 4.79 | Br 84% | −0.98 | 0.20 | −0.32 | −0.37 |
| 91 | 5.05 | Br 90% | 1.16 | 0.13 | 0.18 | 0.49 |
| 92 | 5.12 | Cu 56% | 3.11 | −0.46 | 0.09 | 0.91 |
| 93 | 5.12 | Br 94% | 0.60 | 0.23 | 0.35 | 0.39 |
| 94 | 5.21 | Br 91% | 0.84 | 0.27 | 0.34 | 0.48 |
| 95 | 5.25 | Br 92% | 0.79 | 0.27 | 0.41 | 0.49 |
| 96 | 5.32 | Br 92% | 0.77 | 0.22 | 0.24 | 0.41 |
| 97 | 5.35 | Br 76% | 1.25 | 0.22 | 0.33 | 0.60 |
| 98 | 5.39 | Br 79% | 0.99 | 0.30 | 0.42 | 0.57 |
| 99 | 5.46 | Br 64% | 1.44 | −0.08 | 0.40 | 0.59 |
| 100 | 5.48 | Cu 51% | 2.41 | −0.70 | −0.02 | 0.56 |
| 101 | 5.58 | Br 50% | 0.29 | 0.20 | 0.64 | 0.37 |
| 102 | 5.62 | Br 66% | −0.77 | −0.33 | −0.45 | −0.52 |
| 103 | 5.74 | Cu 35% | 0.02 | −0.09 | −0.01 | −0.03 |
| 104 | 5.76 | Br 58% | −0.32 | −0.12 | 0.15 | −0.10 |
| 105 | 5.87 | Br 39% | 0.01 | 0.00 | 0.18 | 0.06 |
| 106 | 5.99 | Cu 36% | 0.37 | −0.04 | 0.27 | 0.20 |
| 107 | 6.07 | Cu 49% | 0.97 | −0.18 | 0.16 | 0.32 |
| 108 | 6.17 | Cu 56% | 0.11 | 0.14 | 0.57 | 0.27 |
| 109 | 6.97 | Cr 82% | 0.07 | 1.02 | 0.47 | 0.52 |
| 110 | 7.52 | Cr 77% | 0.04 | 0.78 | 0.35 | 0.39 |
| 111 | 7.54 | Cr 79% | 1.09 | 0.31 | 0.45 | 0.62 |
| 112 | 7.63 | Cr 77% | 0.22 | 0.70 | 0.36 | 0.43 |
| 113 | 7.71 | Cr 77% | 0.35 | 0.71 | 0.33 | 0.46 |
| 114 | 7.73 | Cr 78% | 0.87 | 0.25 | 0.15 | 0.42 |
| 115 | 7.79 | Cr 77% | 1.01 | 0.24 | 0.17 | 0.48 |
| 116 | 7.84 | Cr 77% | 1.19 | 0.17 | 0.18 | 0.51 |
| 117 | 7.95 | Cr 77% | 0.90 | 0.34 | 0.22 | 0.49 |
| 118 | 7.98 | Cr 76% | 1.20 | 0.22 | 0.26 | 0.56 |
| 119 | 8.03 | Cr 78% | 0.35 | 0.51 | 0.32 | 0.39 |
| 120 | 8.23 | Cr 79% | 0.15 | 0.52 | 0.43 | 0.37 |
| 121 | 8.54 | Cr 81% | 1.08 | 0.10 | 0.21 | 0.46 |
| 122 | 8.66 | Cr 78% | 1.05 | 0.14 | 0.15 | 0.44 |
| 123 | 8.68 | Cr 83% | 0.86 | 0.22 | 0.17 | 0.41 |
| 124 | 8.72 | Cr 83% | 0.95 | 0.22 | 0.22 | 0.46 |
| 125 | 8.78 | Cr 78% | 0.87 | 0.19 | 0.15 | 0.40 |
| 126 | 8.83 | Cr 77% | 0.87 | 0.22 | 0.11 | 0.40 |

Over the whole mesh, with the branches numbered by frequency at each wave vector:

| Branch | Range (THz) | Mean γ | Its standard deviation | Heat capacity at 300 K (k) | Mostly |
| --- | --- | --- | --- | --- | --- |
| 1 | 0.13 to 0.81 | 3.83 | 1.10 | 0.999 | Br 56% |
| 2 | 0.18 to 0.92 | 3.32 | 1.07 | 0.999 | Br 55% |
| 3 | 0.25 to 0.94 | 4.17 | 1.51 | 0.999 | Br 53% |
| 4 | 0.71 to 1.09 | 3.67 | 1.49 | 0.998 | Br 54% |
| 5 | 0.77 to 1.12 | 3.00 | 0.80 | 0.998 | Br 55% |
| 6 | 0.90 to 1.16 | 2.77 | 0.55 | 0.998 | Br 53% |
| 7 | 1.00 to 1.22 | 2.65 | 0.47 | 0.997 | Br 53% |
| 8 | 1.09 to 1.24 | 2.64 | 0.55 | 0.997 | Br 51% |
| 9 | 1.16 to 1.29 | 2.42 | 0.31 | 0.997 | Br 48% |
| 10 | 1.21 to 1.33 | 2.35 | 0.37 | 0.997 | Br 47% |
| 11 | 1.26 to 1.44 | 2.00 | 0.26 | 0.996 | Br 50% |
| 12 | 1.33 to 1.51 | 1.99 | 0.32 | 0.996 | Br 52% |
| 13 | 1.41 to 1.54 | 2.02 | 0.34 | 0.995 | Br 55% |
| 14 | 1.46 to 1.57 | 2.08 | 0.33 | 0.995 | Br 52% |
| 15 | 1.54 to 1.68 | 2.01 | 0.28 | 0.995 | Br 51% |
| 16 | 1.57 to 1.70 | 1.89 | 0.30 | 0.994 | Br 50% |
| 17 | 1.63 to 1.77 | 1.72 | 0.37 | 0.994 | Br 51% |
| 18 | 1.69 to 1.80 | 1.59 | 0.44 | 0.993 | Br 50% |
| 19 | 1.77 to 1.87 | 1.53 | 0.27 | 0.993 | Br 53% |
| 20 | 1.81 to 1.91 | 1.55 | 0.23 | 0.993 | Br 51% |
| 21 | 1.85 to 1.95 | 1.56 | 0.20 | 0.992 | Br 52% |
| 22 | 1.89 to 1.97 | 1.48 | 0.22 | 0.992 | Br 51% |
| 23 | 1.92 to 2.01 | 1.42 | 0.19 | 0.992 | Br 52% |
| 24 | 1.98 to 2.06 | 1.41 | 0.18 | 0.991 | Br 55% |
| 25 | 2.01 to 2.08 | 1.50 | 0.27 | 0.991 | Br 52% |
| 26 | 2.06 to 2.13 | 1.37 | 0.18 | 0.991 | Br 50% |
| 27 | 2.07 to 2.17 | 1.34 | 0.16 | 0.990 | Br 50% |
| 28 | 2.12 to 2.19 | 1.25 | 0.15 | 0.990 | Br 50% |
| 29 | 2.15 to 2.21 | 1.20 | 0.17 | 0.990 | Br 49% |
| 30 | 2.17 to 2.25 | 1.26 | 0.20 | 0.990 | Br 53% |
| 31 | 2.22 to 2.29 | 1.23 | 0.14 | 0.989 | Br 55% |
| 32 | 2.27 to 2.34 | 1.05 | 0.14 | 0.989 | Br 50% |
| 33 | 2.31 to 2.39 | 1.20 | 0.14 | 0.988 | Br 54% |
| 34 | 2.33 to 2.42 | 1.22 | 0.14 | 0.988 | Br 58% |
| 35 | 2.37 to 2.45 | 1.15 | 0.16 | 0.988 | Br 54% |
| 36 | 2.40 to 2.50 | 1.09 | 0.15 | 0.987 | Br 56% |
| 37 | 2.42 to 2.53 | 1.14 | 0.18 | 0.987 | Br 59% |
| 38 | 2.47 to 2.56 | 1.05 | 0.16 | 0.987 | Br 61% |
| 39 | 2.49 to 2.60 | 1.10 | 0.13 | 0.986 | Br 62% |
| 40 | 2.54 to 2.63 | 1.09 | 0.17 | 0.986 | Br 55% |
| 41 | 2.57 to 2.67 | 1.08 | 0.14 | 0.985 | Br 63% |
| 42 | 2.59 to 2.70 | 1.05 | 0.11 | 0.985 | Br 65% |
| 43 | 2.68 to 2.72 | 1.07 | 0.12 | 0.985 | Br 65% |
| 44 | 2.70 to 2.78 | 0.94 | 0.08 | 0.984 | Br 62% |
| 45 | 2.76 to 2.82 | 0.89 | 0.10 | 0.984 | Br 67% |
| 46 | 2.80 to 2.85 | 0.89 | 0.11 | 0.983 | Br 74% |
| 47 | 2.84 to 2.90 | 0.93 | 0.10 | 0.983 | Br 72% |
| 48 | 2.88 to 2.94 | 0.90 | 0.10 | 0.982 | Br 69% |
| 49 | 2.91 to 2.97 | 0.89 | 0.10 | 0.982 | Br 69% |
| 50 | 2.94 to 3.02 | 0.81 | 0.09 | 0.981 | Br 68% |
| 51 | 3.00 to 3.07 | 0.82 | 0.09 | 0.981 | Br 71% |
| 52 | 3.04 to 3.09 | 0.73 | 0.12 | 0.980 | Br 70% |
| 53 | 3.07 to 3.14 | 0.74 | 0.11 | 0.980 | Br 68% |
| 54 | 3.10 to 3.17 | 0.77 | 0.07 | 0.979 | Br 69% |
| 55 | 3.14 to 3.19 | 0.78 | 0.08 | 0.979 | Br 71% |
| 56 | 3.19 to 3.26 | 0.73 | 0.11 | 0.978 | Br 71% |
| 57 | 3.22 to 3.31 | 0.67 | 0.08 | 0.978 | Br 66% |
| 58 | 3.27 to 3.35 | 0.67 | 0.08 | 0.977 | Br 62% |
| 59 | 3.31 to 3.39 | 0.72 | 0.05 | 0.976 | Br 66% |
| 60 | 3.35 to 3.41 | 0.73 | 0.06 | 0.976 | Br 63% |
| 61 | 3.40 to 3.45 | 0.72 | 0.06 | 0.975 | Br 60% |
| 62 | 3.43 to 3.48 | 0.71 | 0.04 | 0.975 | Br 64% |
| 63 | 3.45 to 3.53 | 0.69 | 0.05 | 0.974 | Br 66% |
| 64 | 3.50 to 3.57 | 0.67 | 0.10 | 0.974 | Br 69% |
| 65 | 3.56 to 3.64 | 0.72 | 0.13 | 0.973 | Br 67% |
| 66 | 3.61 to 3.69 | 0.49 | 0.10 | 0.972 | Br 73% |
| 67 | 3.66 to 3.74 | 0.56 | 0.10 | 0.971 | Br 75% |
| 68 | 3.70 to 3.78 | 0.52 | 0.08 | 0.971 | Br 74% |
| 69 | 3.78 to 3.84 | 0.46 | 0.05 | 0.970 | Br 75% |
| 70 | 3.82 to 3.90 | 0.52 | 0.04 | 0.969 | Br 71% |
| 71 | 3.86 to 3.94 | 0.48 | 0.04 | 0.968 | Br 73% |
| 72 | 3.97 to 4.02 | 0.54 | 0.11 | 0.967 | Br 73% |
| 73 | 4.01 to 4.08 | 0.51 | 0.05 | 0.966 | Br 77% |
| 74 | 4.04 to 4.10 | 0.45 | 0.09 | 0.965 | Br 76% |
| 75 | 4.09 to 4.13 | 0.51 | 0.11 | 0.965 | Br 80% |
| 76 | 4.13 to 4.17 | 0.64 | 0.04 | 0.964 | Br 77% |
| 77 | 4.17 to 4.21 | 0.67 | 0.03 | 0.963 | Br 80% |
| 78 | 4.23 to 4.27 | 0.66 | 0.02 | 0.962 | Br 80% |
| 79 | 4.29 to 4.33 | 0.58 | 0.05 | 0.961 | Br 76% |
| 80 | 4.33 to 4.36 | 0.64 | 0.03 | 0.961 | Br 75% |
| 81 | 4.43 to 4.45 | 0.42 | 0.03 | 0.959 | Br 94% |
| 82 | 4.46 to 4.49 | 0.58 | 0.03 | 0.958 | Br 88% |
| 83 | 4.51 to 4.53 | 0.48 | 0.08 | 0.958 | Br 92% |
| 84 | 4.53 to 4.55 | 0.56 | 0.07 | 0.957 | Br 93% |
| 85 | 4.56 to 4.58 | 0.63 | 0.03 | 0.957 | Br 95% |
| 86 | 4.60 to 4.63 | 0.55 | 0.11 | 0.956 | Br 93% |
| 87 | 4.61 to 4.66 | 0.29 | 0.21 | 0.955 | Br 91% |
| 88 | 4.68 to 4.73 | 0.29 | 0.18 | 0.954 | Br 91% |
| 89 | 4.73 to 4.77 | 0.37 | 0.19 | 0.953 | Br 92% |
| 90 | 4.80 to 4.83 | −0.25 | 0.04 | 0.952 | Br 85% |
| 91 | 5.05 to 5.06 | 0.52 | 0.02 | 0.947 | Br 91% |
| 92 | 5.11 to 5.12 | 0.85 | 0.04 | 0.946 | Cu 51% |
| 93 | 5.12 to 5.14 | 0.44 | 0.02 | 0.946 | Br 87% |
| 94 | 5.21 to 5.23 | 0.47 | 0.01 | 0.944 | Br 94% |
| 95 | 5.23 to 5.25 | 0.48 | 0.01 | 0.943 | Br 92% |
| 96 | 5.31 to 5.32 | 0.41 | 0.01 | 0.942 | Br 90% |
| 97 | 5.34 to 5.37 | 0.52 | 0.02 | 0.941 | Br 82% |
| 98 | 5.39 to 5.42 | 0.62 | 0.03 | 0.940 | Br 73% |
| 99 | 5.45 to 5.49 | 0.57 | 0.03 | 0.939 | Br 57% |
| 100 | 5.48 to 5.51 | 0.55 | 0.03 | 0.938 | Cu 42% |
| 101 | 5.57 to 5.60 | 0.23 | 0.08 | 0.936 | Br 55% |
| 102 | 5.63 to 5.69 | −0.31 | 0.08 | 0.934 | Br 59% |
| 103 | 5.74 to 5.76 | 0.00 | 0.14 | 0.932 | Br 39% |
| 104 | 5.76 to 5.79 | 0.05 | 0.06 | 0.932 | Br 46% |
| 105 | 5.87 to 5.93 | −0.09 | 0.09 | 0.929 | Br 41% |
| 106 | 5.99 to 6.04 | 0.15 | 0.15 | 0.926 | Cu 33% |
| 107 | 6.05 to 6.09 | 0.31 | 0.09 | 0.925 | Cu 49% |
| 108 | 6.16 to 6.21 | 0.28 | 0.06 | 0.922 | Cu 59% |
| 109 | 6.97 to 6.99 | 0.50 | 0.01 | 0.902 | Cr 82% |
| 110 | 7.47 to 7.54 | 0.48 | 0.02 | 0.888 | Cr 78% |
| 111 | 7.54 to 7.59 | 0.48 | 0.04 | 0.886 | Cr 78% |
| 112 | 7.60 to 7.64 | 0.45 | 0.03 | 0.885 | Cr 77% |
| 113 | 7.68 to 7.71 | 0.47 | 0.01 | 0.883 | Cr 77% |
| 114 | 7.73 to 7.78 | 0.46 | 0.02 | 0.881 | Cr 77% |
| 115 | 7.79 to 7.91 | 0.45 | 0.01 | 0.879 | Cr 76% |
| 116 | 7.83 to 7.99 | 0.51 | 0.02 | 0.877 | Cr 77% |
| 117 | 7.93 to 8.03 | 0.47 | 0.05 | 0.875 | Cr 77% |
| 118 | 7.97 to 8.11 | 0.44 | 0.05 | 0.873 | Cr 77% |
| 119 | 8.02 to 8.26 | 0.45 | 0.03 | 0.870 | Cr 78% |
| 120 | 8.22 to 8.33 | 0.38 | 0.02 | 0.866 | Cr 79% |
| 121 | 8.49 to 8.56 | 0.46 | 0.00 | 0.858 | Cr 82% |
| 122 | 8.58 to 8.68 | 0.43 | 0.01 | 0.856 | Cr 79% |
| 123 | 8.62 to 8.69 | 0.41 | 0.02 | 0.854 | Cr 82% |
| 124 | 8.68 to 8.73 | 0.45 | 0.02 | 0.853 | Cr 83% |
| 125 | 8.75 to 8.81 | 0.42 | 0.01 | 0.851 | Cr 79% |
| 126 | 8.78 to 8.94 | 0.40 | 0.01 | 0.849 | Cr 77% |

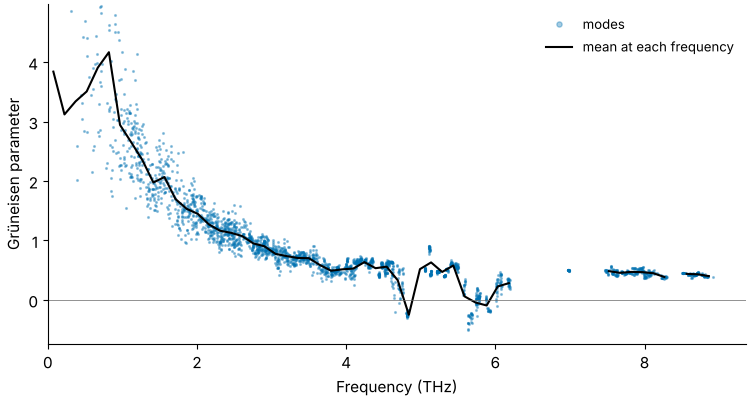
The volume Grüneisen parameters of 2,500 modes of ordering F3-15 picked at random from the mesh, of which 15 lie outside the plot. A positive one softens as the crystal swells. Modes with a negative one hold 3.0% of the heat capacity at 300 K.

#### Expansion to first order

Warming at a fixed cell builds up a thermal pressure, positive in compression, whose slope with temperature is Σ c·γᵢ/V over the modes, where c is a mode's heat capacity. Letting the cell yield turns that into α = S·Σ c·γ/V. At 300 K, Cv = 2.8761 k per atom and V = 26.755 Å³ per atom, so Cv/V = 1.4842 MPa/K.

| Direction | γ, weighted by heat capacity | Thermal pressure's slope (MPa/K) | α (10⁻⁶/K) |
| --- | --- | --- | --- |
| xx | 1.095 | 1.625 | 17.98 |
| yy | 0.987 | 1.465 | 27.38 |
| zz | 0.854 | 1.267 | 29.34 |
| yz | −0.230 | −0.341 | 1.99 |
| xz | −0.009 | −0.013 | −16.96 |
| xy | −0.001 | −0.002 | 9.62 |

The first three add up to a volume coefficient of 74.7×10⁻⁶/K, and the shears are engineering strains. The tensor's principal values are 12.0, 28.5, 34.2×10⁻⁶/K. Zero-point motion alone swells the static cell by 0.43% in volume. The heat capacity at constant pressure adds T·V·α·C·α, which is 0.0616 k per atom at 300 K.

| T (K) | γ = αBV/Cv | α along a (10⁻⁶/K) | along b | along c | α volume | Volume over the static one (%) | Cp (J/(K mol of atoms)) |
| --- | --- | --- | --- | --- | --- | --- | --- |
| 30 | 1.820 | 7.19 | 16.66 | 9.37 | 36.12 | 0.476 | 5.500 |
| 40 | 1.521 | 9.48 | 20.63 | 12.22 | 45.46 | 0.517 | 8.291 |
| 50 | 1.342 | 11.16 | 23.29 | 14.35 | 52.09 | 0.566 | 10.776 |
| 75 | 1.112 | 13.79 | 26.91 | 17.68 | 61.80 | 0.710 | 15.450 |
| 100 | 1.009 | 15.27 | 28.56 | 19.48 | 66.73 | 0.871 | 18.421 |
| 125 | 0.954 | 16.17 | 29.43 | 20.54 | 69.54 | 1.042 | 20.328 |
| 150 | 0.923 | 16.76 | 29.94 | 21.21 | 71.27 | 1.218 | 21.592 |
| 200 | 0.889 | 17.44 | 30.49 | 21.96 | 73.19 | 1.580 | 23.090 |
| 250 | 0.873 | 17.79 | 30.75 | 22.35 | 74.15 | 1.949 | 23.913 |
| 300 | 0.864 | 17.99 | 30.89 | 22.57 | 74.70 | 2.321 | 24.426 |
| 350 | 0.858 | 18.12 | 30.98 | 22.71 | 75.04 | 2.695 | 24.780 |
| 400 | 0.854 | 18.21 | 31.04 | 22.80 | 75.26 | 3.071 | 25.045 |
| 450 | 0.852 | 18.27 | 31.08 | 22.86 | 75.41 | 3.448 | 25.257 |
| 500 | 0.850 | 18.31 | 31.11 | 22.90 | 75.53 | 3.825 | 25.434 |
| 600 | 0.848 | 18.36 | 31.15 | 22.96 | 75.67 | 4.581 | 25.729 |
| 700 | 0.846 | 18.40 | 31.17 | 23.00 | 75.76 | 5.338 | 25.978 |

Under 30 K the mesh is too coarse for the few modes that count. By 800 K the strain from warming has passed 1.7% in the mean or 3% in one direction, and a theory of first order gives no value.

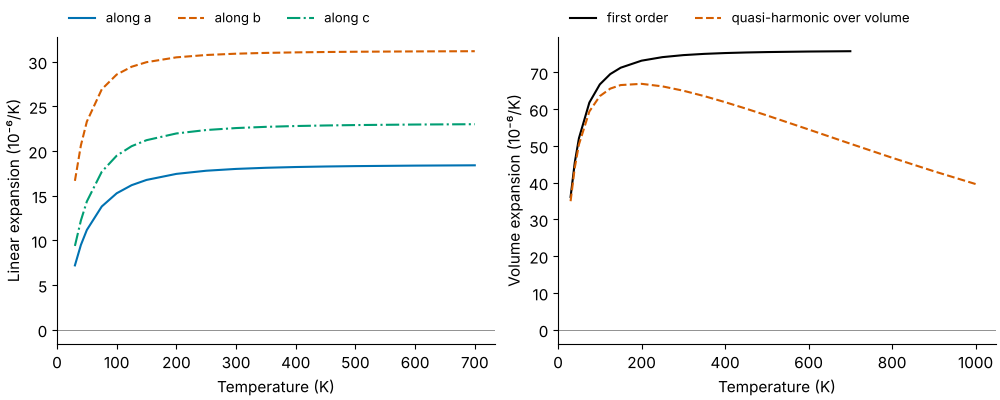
The coefficients of thermal expansion of ordering F3-15, along the conventional cell's axes to first order (left) and of its volume (right). The first-order curves end before the strain from warming passes 1.7% in the mean or 3% in one direction. The quasi-harmonic curve ends where its least free energy leaves the volumes in the fit, or at 1,000 K.

#### The quasi-harmonic approximation over volume

At each of these volumes the cell's shape and the atoms were relaxed in the static potential, and the phonons were calculated again. Energies are in meV per atom, the static one being measured from the static minimum.

| Change (%) | Volume (Å³/atom) | Static energy | Static pressure (GPa) | Lowest mode (THz) | Mean (THz) | Phonons' free energy at 0 K | 300 K | 600 K | 900 K | In the fit |
| --- | --- | --- | --- | --- | --- | --- | --- | --- | --- | --- |
| −3.5 | 25.819 | 2.03 | 0.745 | 0.15 | 4.051 | 25.13 | −43.86 | −197.81 | −391.78 | yes |
| −2.0 | 26.220 | 0.62 | 0.390 | 0.14 | 4.011 | 24.88 | −44.99 | −200.04 | −395.11 | yes |
| −1.0 | 26.488 | 0.15 | 0.183 | 0.13 | 3.988 | 24.74 | −45.71 | −201.46 | −397.23 | yes |
| 0.0 | 26.755 | 0.00 | 0.000 | 0.13 | 3.967 | 24.61 | −46.40 | −202.81 | −399.26 | yes |
| 1.0 | 27.023 | 0.14 | −0.160 | 0.12 | 3.948 | 24.49 | −47.04 | −204.08 | −401.15 | yes |
| 2.0 | 27.291 | 0.52 | −0.298 | 0.11 | 3.933 | 24.40 | −47.62 | −205.23 | −402.88 | yes |
| 3.5 | 27.692 | 1.48 | −0.450 | 0.10 | 3.918 | 24.31 | −48.34 | −206.66 | −405.02 | yes |
| 5.0 | 28.093 | 2.80 | −0.603 | 0.10 | 3.901 | 24.20 | −48.97 | −207.90 | −406.87 | yes |
| 7.0 | 28.628 | 5.08 | −0.757 | 0.09 | 3.886 | 24.10 | −49.59 | −209.13 | −408.71 | yes |
| 9.5 | 29.297 | 8.55 | −0.896 | 0.08 | 3.867 | 23.99 | −50.38 | −210.69 | −411.05 | yes |

The static energy is fitted by a third-order Birch–Murnaghan curve, which gives the calculated pressures within 0.03 GPa, and the phonons' free energy by a parabola, which misses it at 300 K by at most 0.107 meV per atom. Their sum F is least at the equilibrium volume. There B = V·∂²F/∂V², α = (∂s/∂V)/B with s the entropy, and Cp = Cv + T·V·B·α².

| T (K) | Volume (Å³/atom) | B (GPa) | α volume (10⁻⁶/K) | The same to first order | Cp (J/(K mol of atoms)) |
| --- | --- | --- | --- | --- | --- |
| 0 | 26.8781 | 16.6 | 0.0 | 0.0 | 0.000 |
| 50 | 26.9137 | 16.5 | 50.4 | 52.1 | 10.805 |
| 75 | 26.9511 | 16.4 | 59.4 | 61.8 | 15.459 |
| 100 | 26.9929 | 16.3 | 63.5 | 66.7 | 18.414 |
| 125 | 27.0363 | 16.2 | 65.6 | 69.5 | 20.305 |
| 150 | 27.0816 | 16.1 | 66.6 | 71.3 | 21.553 |
| 200 | 27.1720 | 16.0 | 66.9 | 73.2 | 23.012 |
| 250 | 27.2624 | 15.9 | 66.2 | 74.1 | 23.791 |
| 300 | 27.3520 | 15.9 | 65.0 | 74.7 | 24.255 |
| 350 | 27.4407 | 15.8 | 63.5 | 75.0 | 24.555 |
| 400 | 27.5268 | 15.8 | 61.9 | 75.3 | 24.760 |
| 450 | 27.6102 | 15.8 | 60.1 | 75.4 | 24.907 |
| 500 | 27.6929 | 15.8 | 58.3 | 75.5 | 25.015 |
| 600 | 27.8494 | 16.0 | 54.5 | 75.7 | 25.158 |
| 700 | 27.9955 | 16.2 | 50.6 | 75.8 | 25.240 |
| 800 | 28.1328 | 16.6 | 46.8 | none | 25.286 |
| 900 | 28.2589 | 17.0 | 43.1 | none | 25.308 |
| 1000 | 28.3763 | 17.4 | 39.6 | none | 25.315 |

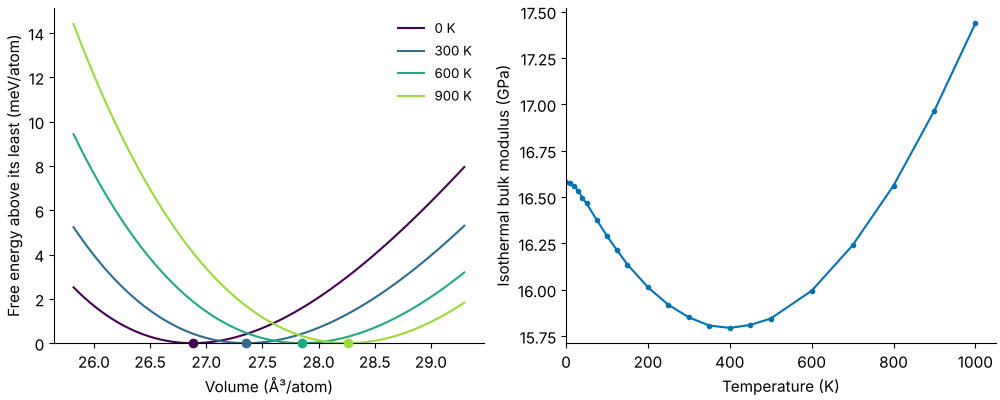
The fitted quasi-harmonic free energy of ordering F3-15 against volume, each curve measured from its own lowest value, with a dot on each minimum that lies inside the range (left). The bulk modulus is the curvature at the minimum (right).

#### Error bars

The first-order calculation was repeated with a supercell of 672 atoms, a mesh of 6×6×4 and strains of ±1.0%. Its lowest mode is 0.17 THz. At 300 K the two runs give the following.

| Run | α along a (10⁻⁶/K) | along b | along c | α volume | γ = αBV/Cv | Static B (GPa) | Cp (J/(K mol of atoms)) | Entropy (J/(K mol of atoms)) |
| --- | --- | --- | --- | --- | --- | --- | --- | --- |
| Main | 17.99 | 30.89 | 22.57 | 74.70 | 0.86 | 17.16 | 24.43 | 40.93 |
| Repeated | 17.75 | 30.65 | 22.78 | 74.36 | 0.86 | 17.20 | 24.42 | 40.93 |

The fit over volume was repeated without an outer volume.

| Fit | B (GPa) | α volume (10⁻⁶/K) |
| --- | --- | --- |
| All volumes | 15.85 | 65.01 |
| Without the smallest | 15.64 | 65.87 |
| Without the largest | 16.15 | 63.22 |

| Value | Source | Arithmetic | Change |
| --- | --- | --- | --- |
| Volume expansion, first order (10⁻⁶/K) | supercell, mesh and strain | 74.36 − 74.70 | −0.34 |
| Volume expansion, first order (10⁻⁶/K) | the two theories | 65.01 − 74.70 | −9.69 |
| Volume expansion, quasi-harmonic over volume (10⁻⁶/K) | the two theories | 74.70 − 65.01 | 9.69 |
| Volume expansion, quasi-harmonic over volume (10⁻⁶/K) | the fit's range | 63.22 − 65.01 | −1.79 |
| Grüneisen parameter, αBV/Cv | supercell, mesh and strain | 0.86 − 0.86 | 0.00 |
| Grüneisen parameter, αBV/Cv | the two theories | −9.69 × 0.0116, which is BV/Cv in 10⁶ K | −0.11 |
| Cp (J/(K mol of atoms)) | supercell, mesh and strain | 24.42 − 24.43 | −0.01 |
| Cp (J/(K mol of atoms)) | the expansion's bar | 2 × 9.70/74.70 × 0.51, which is Cp − Cv | 0.13 |
| Vibrational entropy (J/(K mol of atoms)) | supercell, mesh and strain | 40.93 − 40.93 | 0.00 |
| Static bulk modulus (GPa) | supercell, mesh and strain | 17.20 − 17.16 | 0.04 |
| Bulk modulus, quasi-harmonic over volume (GPa) | the fit's range | 16.15 − 15.85 | 0.30 |

A value's bar is the root of the sum of the squares of its changes, and at least one in the last place that is printed.

### Ordering F3-262

The ordering (P1, 42 atoms) was taken from DFT and relaxed again in the learned potential, since phonons need a structure at rest in the forces that are used. Its volume went from 27.437 to 26.773 Å³ per atom, a change of −2.4%, and the furthest that an atom moved within the cell was 0.039 Å. The conventional cell is then a = 9.742, b = 11.712 and c = 11.718 Å, with α = 107.6°, β = 97.9° and γ = 112.8°.

The force constants come from moving each of the 42 atoms of the primitive cell by ±0.02 Å along three axes, in a supercell of 1680 atoms whose shortest repeat is 37.4 Å. On a mesh of 8×8×6 wave vectors, which avoids Γ, the frequencies reach 8.85 THz and average 3.97 THz. The lowest is 0.13 THz, so none is imaginary.

The mesh's modes are spread as follows, per atom of the crystal. Each mode is divided among the elements by their shares of its kinetic energy.

| Frequency (THz) | All | I | Br | Zn | Cu | Cr |
| --- | --- | --- | --- | --- | --- | --- |
| 0.00 to 0.29 | 0.0019 | 0.0004 | 0.0011 | 0.0001 | 0.0001 | 0.0002 |
| 0.29 to 0.59 | 0.0165 | 0.0037 | 0.0093 | 0.0011 | 0.0009 | 0.0015 |
| 0.59 to 0.88 | 0.0449 | 0.0102 | 0.0252 | 0.0033 | 0.0026 | 0.0036 |
| 0.88 to 1.18 | 0.1034 | 0.0232 | 0.0563 | 0.0109 | 0.0060 | 0.0069 |
| 1.18 to 1.47 | 0.1214 | 0.0309 | 0.0589 | 0.0134 | 0.0116 | 0.0065 |
| 1.47 to 1.77 | 0.1064 | 0.0232 | 0.0523 | 0.0112 | 0.0141 | 0.0056 |
| 1.77 to 2.06 | 0.1677 | 0.0392 | 0.0930 | 0.0120 | 0.0145 | 0.0091 |
| 2.06 to 2.36 | 0.2021 | 0.0471 | 0.1106 | 0.0165 | 0.0199 | 0.0081 |
| 2.36 to 2.65 | 0.1992 | 0.0388 | 0.1157 | 0.0183 | 0.0194 | 0.0070 |
| 2.65 to 2.95 | 0.1845 | 0.0307 | 0.1237 | 0.0166 | 0.0092 | 0.0043 |
| 2.95 to 3.24 | 0.1762 | 0.0354 | 0.1173 | 0.0127 | 0.0061 | 0.0047 |
| 3.24 to 3.54 | 0.1814 | 0.0421 | 0.1178 | 0.0090 | 0.0059 | 0.0065 |
| 3.54 to 3.83 | 0.1559 | 0.0258 | 0.1089 | 0.0093 | 0.0033 | 0.0086 |
| 3.83 to 4.13 | 0.1246 | 0.0220 | 0.0876 | 0.0084 | 0.0017 | 0.0050 |
| 4.13 to 4.42 | 0.1554 | 0.0166 | 0.1270 | 0.0067 | 0.0015 | 0.0036 |
| 4.42 to 4.72 | 0.1959 | 0.0073 | 0.1790 | 0.0066 | 0.0016 | 0.0014 |
| 4.72 to 5.01 | 0.0293 | 0.0020 | 0.0257 | 0.0010 | 0.0002 | 0.0003 |
| 5.01 to 5.31 | 0.1429 | 0.0094 | 0.1100 | 0.0070 | 0.0153 | 0.0011 |
| 5.31 to 5.60 | 0.1197 | 0.0032 | 0.0728 | 0.0229 | 0.0183 | 0.0025 |
| 5.60 to 5.90 | 0.0708 | 0.0028 | 0.0324 | 0.0187 | 0.0153 | 0.0016 |
| 5.90 to 6.19 | 0.0476 | 0.0073 | 0.0071 | 0.0029 | 0.0291 | 0.0013 |
| 6.49 to 6.78 | 0.0238 | 0.0000 | 0.0087 | 0.0005 | 0.0138 | 0.0008 |
| 6.78 to 7.08 | 0.0238 | 0.0026 | 0.0004 | 0.0000 | 0.0007 | 0.0200 |
| 7.37 to 7.67 | 0.0672 | 0.0013 | 0.0119 | 0.0008 | 0.0005 | 0.0526 |
| 7.67 to 7.96 | 0.1107 | 0.0013 | 0.0209 | 0.0019 | 0.0013 | 0.0854 |
| 7.96 to 8.26 | 0.0827 | 0.0005 | 0.0158 | 0.0016 | 0.0005 | 0.0644 |
| 8.26 to 8.55 | 0.0386 | 0.0009 | 0.0055 | 0.0003 | 0.0001 | 0.0318 |
| 8.55 to 8.85 | 0.1055 | 0.0005 | 0.0195 | 0.0007 | 0.0006 | 0.0842 |

#### Heat capacity and entropy

With x = hν/kT, a mode adds k·x²eˣ/(eˣ − 1)² to the heat capacity, k[x/(eˣ − 1) − ln(1 − e⁻ˣ)] to the entropy, and hν/2 + kT ln(1 − e⁻ˣ) to the free energy. These are averaged over the mesh, and given per atom. The mean square frequency is 20.29 THz², which corresponds to a Debye temperature of (h/k)·√(5⟨ν²⟩/3) = 279 K.

| T (K) | Free energy (meV) | Energy (meV) | Entropy (k) | Cv (k) | Cv (J/(g K)) |
| --- | --- | --- | --- | --- | --- |
| 0 | 24.61 | 24.61 | 0.0000 | 0.0000 | 0.0000 |
| 30 | 24.36 | 25.18 | 0.3189 | 0.6473 | 0.0669 |
| 40 | 23.99 | 25.89 | 0.5520 | 0.9853 | 0.1019 |
| 50 | 23.40 | 26.87 | 0.8050 | 1.2861 | 0.1330 |
| 75 | 20.98 | 30.29 | 1.4412 | 1.8477 | 0.1910 |
| 100 | 17.23 | 34.68 | 2.0250 | 2.2005 | 0.2275 |
| 125 | 12.30 | 39.68 | 2.5419 | 2.4242 | 0.2506 |
| 150 | 6.32 | 45.07 | 2.9977 | 2.5704 | 0.2657 |
| 200 | −8.30 | 56.55 | 3.7631 | 2.7388 | 0.2831 |
| 250 | −25.90 | 68.56 | 4.3846 | 2.8262 | 0.2922 |
| 300 | −45.94 | 80.85 | 4.9047 | 2.8767 | 0.2974 |
| 350 | −68.06 | 93.32 | 5.3507 | 2.9082 | 0.3007 |
| 400 | −91.97 | 105.90 | 5.7405 | 2.9291 | 0.3028 |
| 450 | −117.46 | 118.55 | 6.0864 | 2.9436 | 0.3043 |
| 500 | −144.37 | 131.26 | 6.3971 | 2.9541 | 0.3054 |
| 600 | −201.89 | 156.78 | 6.9370 | 2.9680 | 0.3068 |
| 700 | −263.69 | 182.40 | 7.3952 | 2.9764 | 0.3077 |
| 800 | −329.17 | 208.07 | 7.7931 | 2.9819 | 0.3083 |
| 900 | −397.87 | 233.78 | 8.1445 | 2.9857 | 0.3087 |
| 1000 | −469.43 | 259.53 | 8.4592 | 2.9884 | 0.3089 |

#### Stiffness

The cell was strained by ±0.6% in each of the six Voigt directions, with shears as engineering strains, and its atoms were relaxed each time. x, y and z are the Cartesian axes in which the conventional cell's unit vectors are a = (1.000, 0.000, 0.002), b = (−0.387, 0.922, −0.005), c = (−0.140, −0.382, 0.914). Stresses are in GPa, and positive in tension.

| Strain | xx | yy | zz | yz | xz | xy | Energy (meV/atom) | Largest shift (Å) |
| --- | --- | --- | --- | --- | --- | --- | --- | --- |
| +xx | 0.397 | 0.081 | 0.072 | −0.032 | 0.016 | −0.032 | 0.203 | 0.014 |
| −xx | −0.414 | −0.083 | −0.076 | 0.033 | −0.016 | 0.035 | 0.209 | 0.013 |
| +yy | 0.080 | 0.179 | 0.085 | −0.048 | 0.003 | −0.001 | 0.093 | 0.017 |
| −yy | −0.084 | −0.192 | −0.091 | 0.049 | −0.004 | −0.001 | 0.098 | 0.017 |
| +zz | 0.071 | 0.085 | 0.139 | −0.017 | 0.002 | −0.007 | 0.073 | 0.014 |
| −zz | −0.077 | −0.090 | −0.153 | 0.015 | −0.004 | 0.007 | 0.078 | 0.013 |
| +yz | −0.033 | −0.051 | −0.017 | 0.080 | −0.006 | 0.004 | 0.043 | 0.011 |
| −yz | 0.032 | 0.047 | 0.015 | −0.080 | 0.006 | −0.005 | 0.043 | 0.011 |
| +xz | 0.015 | 0.003 | 0.002 | −0.006 | 0.065 | −0.036 | 0.035 | 0.012 |
| −xz | −0.017 | −0.004 | −0.005 | 0.005 | −0.064 | 0.037 | 0.035 | 0.012 |
| +xy | −0.034 | 0.000 | −0.008 | 0.005 | −0.036 | 0.085 | 0.045 | 0.011 |
| −xy | 0.032 | −0.001 | 0.006 | −0.004 | 0.037 | −0.085 | 0.045 | 0.011 |

Each column of the stiffness is the difference between two such stresses over 0.012. So C₁₁ = (0.397 − (−0.414))/0.012 = 67.6 GPa. Making the matrix symmetric and giving it the relaxed structure's symmetry changes no entry by more than 0.1 GPa.

| C (GPa) | xx | yy | zz | yz | xz | xy |
| --- | --- | --- | --- | --- | --- | --- |
| xx | 67.6 | 13.7 | 12.3 | −5.4 | 2.7 | −5.6 |
| yy | 13.7 | 30.9 | 14.6 | −8.1 | 0.6 | 0.0 |
| zz | 12.3 | 14.6 | 24.3 | −2.7 | 0.5 | −1.2 |
| yz | −5.4 | −8.1 | −2.7 | 13.4 | −0.9 | 0.8 |
| xz | 2.7 | 0.6 | 0.5 | −0.9 | 10.8 | −6.1 |
| xy | −5.6 | 0.0 | −1.2 | 0.8 | −6.1 | 14.2 |

Its least eigenvalue is 6.0 GPa, so it resists every strain. Its inverse is the compliance S, and one over the sum of S's upper left nine entries is the static bulk modulus under even pressure, 17.8 GPa.

#### Grüneisen parameters

The force constants were calculated again in each of the twelve strained cells. A mode with eigenvector e and angular frequency ω then has γᵢ = −⟨e|∂D/∂εᵢ|e⟩/(2ω²) = −∂ln ω/∂εᵢ, where D is the dynamical matrix, and its volume parameter is the mean of γ along x, y and z. The optical modes at Γ are these. Modes within 0.005 THz share their mean. No separate long-range electric term is added to the phonons, so the splitting of longitudinal from transverse optical modes is missing at Γ and rough near it.

| Mode | THz | Mostly | γ xx | γ yy | γ zz | γ volume |
| --- | --- | --- | --- | --- | --- | --- |
| 4 | 1.01 | Br 60% | 2.27 | 2.72 | 3.47 | 2.82 |
| 5 | 1.09 | Br 51% | 2.17 | 2.07 | 3.33 | 2.52 |
| 6 | 1.14 | Br 54% | 2.97 | 2.61 | 3.88 | 3.16 |
| 7 | 1.16 | Br 60% | 2.52 | 2.55 | 4.47 | 3.18 |
| 8 | 1.22 | Br 39% | 2.92 | 3.57 | 4.19 | 3.56 |
| 9 | 1.29 | Br 43% | 1.72 | 2.77 | 1.83 | 2.11 |
| 10 | 1.37 | I 36% | 1.97 | 1.80 | 2.15 | 1.97 |
| 11 | 1.46 | I 45% | 1.12 | 3.15 | 1.66 | 1.98 |
| 12 | 1.50 | Br 52% | 1.34 | 2.90 | 1.89 | 2.04 |
| 13 | 1.55 | Br 59% | 2.27 | 3.23 | 1.94 | 2.48 |
| 14 | 1.60 | Br 44% | 2.94 | 2.38 | 0.68 | 2.00 |
| 15 | 1.69 | Br 51% | 0.70 | 1.19 | 0.66 | 0.85 |
| 16 | 1.72 | Br 56% | 1.32 | 1.42 | 1.29 | 1.34 |
| 17 | 1.74 | Br 66% | 1.43 | 0.98 | 1.71 | 1.37 |
| 18 | 1.82 | Br 49% | 1.37 | 0.87 | 0.91 | 1.05 |
| 19 | 1.85 | Br 58% | 1.62 | 0.83 | 1.20 | 1.22 |
| 20 | 1.87 | Br 61% | 1.77 | 2.45 | 1.43 | 1.88 |
| 21 | 1.93 | Br 49% | 1.33 | 2.41 | 1.76 | 1.83 |
| 22 | 1.94 | Br 69% | 1.93 | 1.11 | 1.57 | 1.53 |
| 23 | 1.98 | Br 58% | 1.36 | 1.91 | 1.33 | 1.53 |
| 24 | 2.02 | Br 48% | 1.64 | 2.18 | 1.33 | 1.72 |
| 25 | 2.03 | Br 70% | 1.58 | 1.11 | 1.16 | 1.28 |
| 26 | 2.13 | Br 48% | 0.94 | 0.51 | 0.29 | 0.58 |
| 27 | 2.15 | Br 47% | 1.39 | 0.98 | 0.90 | 1.09 |
| 28 | 2.19 | Br 59% | 1.64 | 1.37 | 1.19 | 1.40 |
| 29 | 2.22 | Br 66% | 1.54 | 0.86 | 1.19 | 1.20 |
| 30 | 2.25 | Br 52% | 0.99 | 1.59 | 0.79 | 1.12 |
| 31 | 2.26 | Br 51% | 2.54 | 0.73 | 1.20 | 1.49 |
| 32 | 2.36 | Br 49% | 1.38 | 1.08 | 0.84 | 1.10 |
| 33 | 2.39 | Br 47% | 1.57 | 0.99 | 1.15 | 1.24 |
| 34 | 2.42 | Br 55% | 1.61 | 0.68 | 0.71 | 1.00 |
| 35 | 2.45 | Br 57% | 1.38 | 1.95 | 1.04 | 1.46 |
| 36 | 2.49 | Br 67% | 1.53 | 0.66 | 0.75 | 0.98 |
| 37 | 2.54 | Br 60% | 1.91 | 0.93 | 0.70 | 1.18 |
| 38 | 2.55 | Br 57% | 1.14 | 0.90 | 0.97 | 1.00 |
| 39 | 2.62 | Br 58% | 1.12 | 0.59 | 0.77 | 0.83 |
| 40 | 2.65 | Br 48% | 0.91 | 1.50 | 0.75 | 1.05 |
| 41 | 2.67 | Br 69% | 1.55 | 1.12 | 0.90 | 1.19 |
| 42 | 2.72 | Br 56% | 1.42 | 0.46 | 0.67 | 0.85 |
| 43 | 2.76 | Br 68% | 1.07 | 0.73 | 0.72 | 0.84 |
| 44 | 2.81 | Br 88% | 1.05 | 1.45 | 0.75 | 1.09 |
| 45 | 2.83 | Br 61% | 1.02 | 1.15 | 0.69 | 0.96 |
| 46 | 2.88 | Br 64% | 0.94 | 1.20 | 0.69 | 0.94 |
| 47 | 2.91 | Br 79% | 1.48 | 0.66 | 0.63 | 0.92 |
| 48 | 2.92 | Br 61% | 0.68 | 0.82 | 0.72 | 0.74 |
| 49 | 2.94 | Br 72% | 1.10 | 0.76 | 0.45 | 0.77 |
| 50 | 3.00 | Br 60% | 0.84 | 0.88 | 0.64 | 0.78 |
| 51 | 3.05 | Br 61% | 0.80 | 0.42 | 0.66 | 0.62 |
| 52 | 3.11 | Br 57% | 0.87 | 0.91 | 0.41 | 0.73 |
| 53 | 3.15 | Br 70% | 1.27 | 0.86 | 0.64 | 0.93 |
| 54 | 3.21 | Br 69% | 1.01 | 0.92 | 0.52 | 0.81 |
| 55 | 3.23 | Br 73% | 1.01 | 0.58 | 0.58 | 0.72 |
| 56 | 3.25 | Br 70% | 0.78 | 0.93 | 0.54 | 0.75 |
| 57 | 3.27 | Br 59% | 1.03 | 0.35 | 0.42 | 0.60 |
| 58 | 3.28 | Br 69% | 1.23 | 0.65 | 0.52 | 0.80 |
| 59 | 3.36 | Br 69% | 0.55 | 1.55 | 0.71 | 0.94 |
| 60 | 3.39 | Br 49% | 0.76 | 1.41 | 0.57 | 0.91 |
| 61 | 3.41 | Br 55% | 0.67 | 1.08 | 0.52 | 0.76 |
| 62 | 3.45 | Br 62% | 0.52 | 0.71 | 0.42 | 0.55 |
| 63 | 3.50 | Br 60% | 0.70 | 0.70 | 0.47 | 0.62 |
| 64 | 3.58 | Br 64% | 0.46 | 1.00 | 0.69 | 0.72 |
| 65 | 3.62 | Br 77% | 1.06 | 0.40 | 0.55 | 0.67 |
| 66 | 3.66 | Br 74% | 0.56 | 1.00 | 0.52 | 0.69 |
| 67 | 3.71 | Br 80% | 0.97 | 0.97 | 0.60 | 0.85 |
| 68 | 3.73 | Br 71% | 0.49 | 0.64 | 0.40 | 0.51 |
| 69 | 3.74 | Br 70% | 0.39 | 1.10 | 0.58 | 0.69 |
| 70 | 3.77 | Br 73% | 0.81 | 0.64 | 0.41 | 0.62 |
| 71 | 3.84 | Br 75% | 0.44 | 0.78 | 0.50 | 0.57 |
| 72 | 3.90 | Br 65% | 0.39 | 1.05 | 0.53 | 0.65 |
| 73 | 3.98 | Br 71% | 0.73 | 1.47 | 0.71 | 0.97 |
| 74 | 4.03 | Br 61% | 0.83 | 0.97 | 0.50 | 0.77 |
| 75 | 4.07 | Br 79% | 0.36 | 0.74 | 0.45 | 0.52 |
| 76 | 4.13 | Br 81% | 0.50 | 1.00 | 0.57 | 0.69 |
| 77 | 4.24 | Br 82% | 0.45 | 0.75 | 0.64 | 0.61 |
| 78 | 4.25 | Br 83% | 0.68 | 0.64 | 0.69 | 0.67 |
| 79 | 4.31 | Br 83% | 0.93 | 0.31 | 0.32 | 0.52 |
| 80 | 4.33 | Br 81% | 1.16 | 0.36 | 0.49 | 0.67 |
| 81 | 4.37 | Br 83% | 1.06 | 0.20 | 0.07 | 0.44 |
| 82 | 4.42 | Br 83% | 0.85 | 0.62 | 0.61 | 0.69 |
| 83 | 4.49 | Br 94% | 0.81 | 0.45 | 0.36 | 0.54 |
| 84 | 4.51 | Br 93% | 0.77 | 0.48 | 0.45 | 0.57 |
| 85 | 4.55 | Br 95% | 0.82 | 0.52 | 0.46 | 0.60 |
| 86 | 4.57 | Br 90% | 0.58 | 0.38 | 0.38 | 0.44 |
| 87 | 4.60 | Br 88% | 0.98 | 0.42 | 0.24 | 0.55 |
| 88 | 4.61 | Br 92% | 1.15 | 0.26 | 0.40 | 0.60 |
| 89 | 4.63 | Br 86% | 1.01 | 0.28 | 0.36 | 0.55 |
| 90 | 4.72 | Br 96% | 1.24 | 0.32 | 0.36 | 0.64 |
| 91 | 4.96 | Br 85% | 0.75 | 0.36 | 0.42 | 0.51 |
| 92 | 5.03 | Br 76% | 1.17 | 0.29 | 0.42 | 0.63 |
| 93 | 5.14 | Br 91% | 0.86 | 0.29 | 0.34 | 0.50 |
| 94 | 5.19 | Br 75% | 1.49 | −0.06 | 0.14 | 0.52 |
| 95 | 5.21 | Br 90% | 0.95 | 0.21 | 0.32 | 0.49 |
| 96 | 5.23 | Br 63% | 1.57 | −0.30 | 0.03 | 0.43 |
| 97 | 5.24 | Br 67% | 1.43 | −0.27 | 0.07 | 0.41 |
| 98 | 5.33 | Br 96% | 0.70 | 0.29 | 0.34 | 0.44 |
| 99 | 5.44 | Br 57% | 1.61 | −0.08 | 0.36 | 0.63 |
| 100 | 5.47 | Br 60% | 1.23 | 0.00 | 0.39 | 0.54 |
| 101 | 5.51 | Br 46% | 1.97 | −0.34 | 0.26 | 0.63 |
| 102 | 5.55 | Br 56% | 1.92 | −0.37 | 0.41 | 0.65 |
| 103 | 5.60 | Cu 46% | 2.23 | −0.49 | 0.25 | 0.66 |
| 104 | 5.70 | Br 59% | 1.28 | 0.32 | 0.69 | 0.76 |
| 105 | 5.80 | Br 51% | 2.16 | −0.71 | −0.54 | 0.30 |
| 106 | 5.92 | Cu 69% | 0.26 | 0.78 | 1.37 | 0.81 |
| 107 | 5.99 | Cu 65% | 0.37 | 0.37 | 0.33 | 0.36 |
| 108 | 6.51 | Cu 58% | −0.03 | 0.61 | 0.38 | 0.32 |
| 109 | 6.95 | Cr 84% | 0.11 | 1.11 | 0.39 | 0.54 |
| 110 | 7.57 | Cr 78% | 0.13 | 0.57 | 0.31 | 0.34 |
| 111 | 7.61 | Cr 79% | 1.05 | 0.26 | 0.23 | 0.51 |
| 112 | 7.66 | Cr 78% | 0.76 | 0.44 | 0.28 | 0.49 |
| 113 | 7.70 | Cr 77% | 0.50 | 0.58 | 0.32 | 0.47 |
| 114 | 7.74 | Cr 78% | 1.05 | 0.28 | 0.29 | 0.54 |
| 115 | 7.79 | Cr 78% | 1.06 | 0.23 | 0.31 | 0.54 |
| 116 | 7.87 | Cr 77% | 1.05 | 0.26 | 0.22 | 0.51 |
| 117 | 7.91 | Cr 76% | 0.67 | 0.36 | 0.21 | 0.41 |
| 118 | 7.95 | Cr 77% | 0.71 | 0.32 | 0.28 | 0.44 |
| 119 | 8.09 | Cr 79% | 0.11 | 0.57 | 0.39 | 0.36 |
| 120 | 8.13 | Cr 78% | 0.10 | 0.60 | 0.37 | 0.36 |
| 121 | 8.52 | Cr 82% | 0.92 | 0.24 | 0.38 | 0.51 |
| 122 | 8.57 | Cr 83% | 0.92 | 0.15 | 0.18 | 0.42 |
| 123 | 8.62 | Cr 82% | 1.09 | 0.18 | 0.21 | 0.49 |
| 124 | 8.66 | Cr 78% | 1.04 | 0.19 | 0.14 | 0.46 |
| 125 | 8.68 | Cr 77% | 1.00 | 0.14 | 0.13 | 0.43 |
| 126 | 8.73 | Cr 78% | 1.12 | 0.15 | 0.11 | 0.46 |

Over the whole mesh, with the branches numbered by frequency at each wave vector:

| Branch | Range (THz) | Mean γ | Its standard deviation | Heat capacity at 300 K (k) | Mostly |
| --- | --- | --- | --- | --- | --- |
| 1 | 0.13 to 0.87 | 2.68 | 0.51 | 0.999 | Br 56% |
| 2 | 0.18 to 0.96 | 2.40 | 0.62 | 0.999 | Br 56% |
| 3 | 0.27 to 1.07 | 2.62 | 0.60 | 0.998 | Br 55% |
| 4 | 0.73 to 1.10 | 2.55 | 0.37 | 0.998 | Br 55% |
| 5 | 0.84 to 1.14 | 2.61 | 0.44 | 0.998 | Br 56% |
| 6 | 0.96 to 1.17 | 2.59 | 0.50 | 0.997 | Br 54% |
| 7 | 1.04 to 1.21 | 2.65 | 0.54 | 0.997 | Br 53% |
| 8 | 1.15 to 1.27 | 2.58 | 0.50 | 0.997 | Br 51% |
| 9 | 1.18 to 1.33 | 2.27 | 0.35 | 0.997 | Br 49% |
| 10 | 1.22 to 1.38 | 2.02 | 0.28 | 0.996 | Br 45% |
| 11 | 1.27 to 1.45 | 1.99 | 0.23 | 0.996 | Br 48% |
| 12 | 1.37 to 1.51 | 1.76 | 0.19 | 0.996 | Br 49% |
| 13 | 1.43 to 1.60 | 1.79 | 0.22 | 0.995 | Br 51% |
| 14 | 1.50 to 1.65 | 1.82 | 0.26 | 0.995 | Br 49% |
| 15 | 1.55 to 1.71 | 1.60 | 0.39 | 0.994 | Br 47% |
| 16 | 1.62 to 1.79 | 1.39 | 0.23 | 0.994 | Br 50% |
| 17 | 1.71 to 1.81 | 1.59 | 0.36 | 0.993 | Br 52% |
| 18 | 1.76 to 1.85 | 1.65 | 0.35 | 0.993 | Br 57% |
| 19 | 1.81 to 1.90 | 1.75 | 0.34 | 0.993 | Br 55% |
| 20 | 1.86 to 1.95 | 1.61 | 0.26 | 0.992 | Br 56% |
| 21 | 1.88 to 1.98 | 1.42 | 0.22 | 0.992 | Br 54% |
| 22 | 1.93 to 2.02 | 1.61 | 0.28 | 0.992 | Br 55% |
| 23 | 1.97 to 2.06 | 1.41 | 0.17 | 0.991 | Br 55% |
| 24 | 2.00 to 2.10 | 1.47 | 0.19 | 0.991 | Br 54% |
| 25 | 2.02 to 2.15 | 1.45 | 0.20 | 0.991 | Br 57% |
| 26 | 2.09 to 2.17 | 1.29 | 0.21 | 0.990 | Br 56% |
| 27 | 2.14 to 2.21 | 1.19 | 0.17 | 0.990 | Br 53% |
| 28 | 2.16 to 2.24 | 1.22 | 0.15 | 0.990 | Br 54% |
| 29 | 2.21 to 2.26 | 1.16 | 0.14 | 0.989 | Br 53% |
| 30 | 2.24 to 2.30 | 1.21 | 0.13 | 0.989 | Br 54% |
| 31 | 2.27 to 2.32 | 1.15 | 0.10 | 0.989 | Br 54% |
| 32 | 2.30 to 2.39 | 1.10 | 0.10 | 0.988 | Br 57% |
| 33 | 2.34 to 2.41 | 0.99 | 0.11 | 0.988 | Br 56% |
| 34 | 2.35 to 2.46 | 0.98 | 0.10 | 0.988 | Br 51% |
| 35 | 2.39 to 2.51 | 1.08 | 0.16 | 0.987 | Br 56% |
| 36 | 2.43 to 2.53 | 1.10 | 0.15 | 0.987 | Br 58% |
| 37 | 2.46 to 2.56 | 1.07 | 0.13 | 0.987 | Br 59% |
| 38 | 2.50 to 2.59 | 1.07 | 0.17 | 0.986 | Br 61% |
| 39 | 2.55 to 2.62 | 0.95 | 0.11 | 0.986 | Br 61% |
| 40 | 2.59 to 2.65 | 1.02 | 0.09 | 0.985 | Br 61% |
| 41 | 2.62 to 2.69 | 1.02 | 0.10 | 0.985 | Br 62% |
| 42 | 2.66 to 2.74 | 0.91 | 0.10 | 0.985 | Br 63% |
| 43 | 2.68 to 2.77 | 0.92 | 0.08 | 0.984 | Br 64% |
| 44 | 2.72 to 2.82 | 0.92 | 0.08 | 0.984 | Br 68% |
| 45 | 2.75 to 2.86 | 0.94 | 0.07 | 0.983 | Br 66% |
| 46 | 2.82 to 2.89 | 0.84 | 0.08 | 0.983 | Br 70% |
| 47 | 2.86 to 2.92 | 0.92 | 0.08 | 0.982 | Br 72% |
| 48 | 2.88 to 2.94 | 0.92 | 0.09 | 0.982 | Br 69% |
| 49 | 2.94 to 3.01 | 0.84 | 0.08 | 0.981 | Br 63% |
| 50 | 2.97 to 3.05 | 0.79 | 0.07 | 0.981 | Br 62% |
| 51 | 3.03 to 3.08 | 0.82 | 0.08 | 0.980 | Br 64% |
| 52 | 3.06 to 3.13 | 0.74 | 0.07 | 0.980 | Br 66% |
| 53 | 3.11 to 3.18 | 0.79 | 0.06 | 0.979 | Br 69% |
| 54 | 3.14 to 3.20 | 0.80 | 0.05 | 0.979 | Br 71% |
| 55 | 3.19 to 3.23 | 0.78 | 0.05 | 0.978 | Br 70% |
| 56 | 3.22 to 3.28 | 0.75 | 0.07 | 0.978 | Br 66% |
| 57 | 3.25 to 3.30 | 0.77 | 0.06 | 0.977 | Br 68% |
| 58 | 3.29 to 3.33 | 0.76 | 0.04 | 0.977 | Br 71% |
| 59 | 3.32 to 3.37 | 0.78 | 0.07 | 0.977 | Br 68% |
| 60 | 3.34 to 3.40 | 0.74 | 0.08 | 0.976 | Br 67% |
| 61 | 3.40 to 3.44 | 0.75 | 0.06 | 0.975 | Br 61% |
| 62 | 3.43 to 3.48 | 0.73 | 0.05 | 0.975 | Br 58% |
| 63 | 3.47 to 3.54 | 0.71 | 0.07 | 0.974 | Br 60% |
| 64 | 3.51 to 3.60 | 0.68 | 0.06 | 0.973 | Br 70% |
| 65 | 3.55 to 3.64 | 0.67 | 0.08 | 0.973 | Br 71% |
| 66 | 3.61 to 3.68 | 0.71 | 0.09 | 0.972 | Br 70% |
| 67 | 3.69 to 3.75 | 0.69 | 0.09 | 0.971 | Br 72% |
| 68 | 3.70 to 3.79 | 0.57 | 0.09 | 0.971 | Br 70% |
| 69 | 3.74 to 3.81 | 0.52 | 0.06 | 0.970 | Br 68% |
| 70 | 3.77 to 3.85 | 0.70 | 0.09 | 0.969 | Br 69% |
| 71 | 3.85 to 3.91 | 0.67 | 0.05 | 0.969 | Br 69% |
| 72 | 3.89 to 3.97 | 0.63 | 0.04 | 0.968 | Br 65% |
| 73 | 3.93 to 4.04 | 0.80 | 0.08 | 0.967 | Br 72% |
| 74 | 4.01 to 4.07 | 0.76 | 0.11 | 0.966 | Br 70% |
| 75 | 4.07 to 4.11 | 0.61 | 0.07 | 0.965 | Br 76% |
| 76 | 4.13 to 4.16 | 0.72 | 0.04 | 0.964 | Br 80% |
| 77 | 4.19 to 4.24 | 0.59 | 0.02 | 0.963 | Br 79% |
| 78 | 4.24 to 4.27 | 0.61 | 0.03 | 0.962 | Br 81% |
| 79 | 4.27 to 4.32 | 0.60 | 0.04 | 0.962 | Br 79% |
| 80 | 4.32 to 4.37 | 0.51 | 0.07 | 0.961 | Br 81% |
| 81 | 4.37 to 4.41 | 0.54 | 0.04 | 0.960 | Br 88% |
| 82 | 4.41 to 4.44 | 0.68 | 0.03 | 0.959 | Br 84% |
| 83 | 4.46 to 4.50 | 0.55 | 0.03 | 0.958 | Br 93% |
| 84 | 4.50 to 4.52 | 0.58 | 0.02 | 0.958 | Br 93% |
| 85 | 4.53 to 4.56 | 0.57 | 0.02 | 0.957 | Br 93% |
| 86 | 4.57 to 4.59 | 0.53 | 0.04 | 0.957 | Br 91% |
| 87 | 4.58 to 4.61 | 0.56 | 0.03 | 0.956 | Br 89% |
| 88 | 4.60 to 4.63 | 0.56 | 0.03 | 0.956 | Br 91% |
| 89 | 4.63 to 4.65 | 0.58 | 0.03 | 0.955 | Br 89% |
| 90 | 4.68 to 4.73 | 0.67 | 0.01 | 0.954 | Br 96% |
| 91 | 4.96 to 4.98 | 0.55 | 0.01 | 0.949 | Br 86% |
| 92 | 5.02 to 5.03 | 0.62 | 0.01 | 0.948 | Br 74% |
| 93 | 5.13 to 5.14 | 0.43 | 0.05 | 0.946 | Br 89% |
| 94 | 5.19 to 5.21 | 0.51 | 0.03 | 0.944 | Br 77% |
| 95 | 5.21 to 5.22 | 0.49 | 0.03 | 0.944 | Br 84% |
| 96 | 5.22 to 5.23 | 0.48 | 0.04 | 0.944 | Br 80% |
| 97 | 5.23 to 5.27 | 0.44 | 0.02 | 0.943 | Br 58% |
| 98 | 5.33 to 5.34 | 0.43 | 0.00 | 0.941 | Br 96% |
| 99 | 5.42 to 5.46 | 0.59 | 0.02 | 0.939 | Br 55% |
| 100 | 5.46 to 5.50 | 0.58 | 0.03 | 0.938 | Br 54% |
| 101 | 5.50 to 5.53 | 0.60 | 0.03 | 0.938 | Br 51% |
| 102 | 5.54 to 5.58 | 0.65 | 0.03 | 0.937 | Br 49% |
| 103 | 5.60 to 5.63 | 0.70 | 0.03 | 0.935 | Br 48% |
| 104 | 5.70 to 5.78 | 0.70 | 0.04 | 0.933 | Br 48% |
| 105 | 5.80 to 5.85 | 0.40 | 0.08 | 0.931 | Br 42% |
| 106 | 5.92 to 5.95 | 0.70 | 0.07 | 0.928 | Cu 58% |
| 107 | 5.99 to 6.02 | 0.35 | 0.01 | 0.927 | Cu 65% |
| 108 | 6.51 to 6.53 | 0.32 | 0.01 | 0.914 | Cu 58% |
| 109 | 6.94 to 6.97 | 0.54 | 0.00 | 0.903 | Cr 84% |
| 110 | 7.53 to 7.59 | 0.35 | 0.02 | 0.887 | Cr 78% |
| 111 | 7.60 to 7.63 | 0.49 | 0.02 | 0.885 | Cr 79% |
| 112 | 7.64 to 7.68 | 0.51 | 0.01 | 0.884 | Cr 77% |
| 113 | 7.70 to 7.78 | 0.47 | 0.01 | 0.882 | Cr 77% |
| 114 | 7.74 to 7.82 | 0.48 | 0.04 | 0.880 | Cr 78% |
| 115 | 7.78 to 7.94 | 0.49 | 0.03 | 0.878 | Cr 77% |
| 116 | 7.84 to 7.99 | 0.47 | 0.05 | 0.876 | Cr 76% |
| 117 | 7.91 to 8.05 | 0.41 | 0.05 | 0.875 | Cr 77% |
| 118 | 7.93 to 8.11 | 0.44 | 0.05 | 0.873 | Cr 77% |
| 119 | 8.08 to 8.22 | 0.37 | 0.02 | 0.870 | Cr 78% |
| 120 | 8.12 to 8.28 | 0.38 | 0.03 | 0.868 | Cr 79% |
| 121 | 8.40 to 8.53 | 0.51 | 0.01 | 0.860 | Cr 82% |
| 122 | 8.52 to 8.57 | 0.42 | 0.01 | 0.858 | Cr 83% |
| 123 | 8.59 to 8.63 | 0.46 | 0.02 | 0.856 | Cr 81% |
| 124 | 8.62 to 8.68 | 0.46 | 0.02 | 0.855 | Cr 81% |
| 125 | 8.64 to 8.77 | 0.46 | 0.01 | 0.854 | Cr 78% |
| 126 | 8.67 to 8.85 | 0.46 | 0.00 | 0.852 | Cr 78% |

#### Expansion to first order

Warming at a fixed cell builds up a thermal pressure, positive in compression, whose slope with temperature is Σ c·γᵢ/V over the modes, where c is a mode's heat capacity. Letting the cell yield turns that into α = S·Σ c·γ/V. At 300 K, Cv = 2.8767 k per atom and V = 26.773 Å³ per atom, so Cv/V = 1.4835 MPa/K.

| Direction | γ, weighted by heat capacity | Thermal pressure's slope (MPa/K) | α (10⁻⁶/K) |
| --- | --- | --- | --- |
| xx | 1.156 | 1.715 | 16.49 |
| yy | 0.919 | 1.363 | 25.96 |
| zz | 0.814 | 1.207 | 26.81 |
| yz | −0.183 | −0.272 | 6.70 |
| xz | −0.025 | −0.037 | −6.62 |
| xy | 0.000 | 0.000 | 5.52 |

The first three add up to a volume coefficient of 69.3×10⁻⁶/K, and the shears are engineering strains. The tensor's principal values are 14.4, 25.1, 29.8×10⁻⁶/K. Zero-point motion alone swells the static cell by 0.45% in volume. The heat capacity at constant pressure adds T·V·α·C·α, which is 0.0549 k per atom at 300 K.

| T (K) | γ = αBV/Cv | α along a (10⁻⁶/K) | along b | along c | α volume | Volume over the static one (%) | Cp (J/(K mol of atoms)) |
| --- | --- | --- | --- | --- | --- | --- | --- |
| 30 | 1.559 | 3.93 | 9.32 | 11.16 | 29.24 | 0.491 | 5.389 |
| 40 | 1.330 | 5.87 | 12.27 | 14.55 | 37.96 | 0.525 | 8.210 |
| 50 | 1.194 | 7.56 | 14.48 | 17.00 | 44.50 | 0.566 | 10.723 |
| 75 | 1.022 | 10.73 | 17.83 | 20.63 | 54.70 | 0.692 | 15.431 |
| 100 | 0.944 | 12.71 | 19.59 | 22.46 | 60.16 | 0.836 | 18.409 |
| 125 | 0.902 | 13.96 | 20.61 | 23.48 | 63.34 | 0.990 | 20.313 |
| 150 | 0.877 | 14.78 | 21.25 | 24.10 | 65.32 | 1.151 | 21.573 |
| 200 | 0.851 | 15.71 | 21.96 | 24.77 | 67.52 | 1.484 | 23.060 |
| 250 | 0.838 | 16.20 | 22.32 | 25.10 | 68.63 | 1.825 | 23.872 |
| 300 | 0.831 | 16.47 | 22.53 | 25.28 | 69.26 | 2.170 | 24.375 |
| 350 | 0.826 | 16.65 | 22.66 | 25.40 | 69.65 | 2.517 | 24.719 |
| 400 | 0.824 | 16.76 | 22.74 | 25.47 | 69.90 | 2.866 | 24.975 |
| 450 | 0.822 | 16.84 | 22.80 | 25.53 | 70.08 | 3.216 | 25.178 |
| 500 | 0.820 | 16.90 | 22.84 | 25.56 | 70.21 | 3.567 | 25.346 |
| 600 | 0.818 | 16.98 | 22.90 | 25.61 | 70.38 | 4.270 | 25.623 |
| 700 | 0.817 | 17.02 | 22.93 | 25.64 | 70.48 | 4.974 | 25.854 |

Under 30 K the mesh is too coarse for the few modes that count. By 800 K the strain from warming has passed 1.7% in the mean or 3% in one direction, and a theory of first order gives no value.

#### The quasi-harmonic approximation over volume

At each of these volumes the cell's shape and the atoms were relaxed in the static potential, and the phonons were calculated again. Energies are in meV per atom, the static one being measured from the static minimum.

| Change (%) | Volume (Å³/atom) | Static energy | Static pressure (GPa) | Lowest mode (THz) | Mean (THz) | Phonons' free energy at 0 K | 300 K | 600 K | 900 K | In the fit |
| --- | --- | --- | --- | --- | --- | --- | --- | --- | --- | --- |
| −3.5 | 25.835 | 2.08 | 0.757 | 0.15 | 4.055 | 25.15 | −43.51 | −197.11 | −390.72 | yes |
| −2.0 | 26.237 | 0.64 | 0.399 | 0.14 | 4.015 | 24.90 | −44.60 | −199.24 | −393.91 | yes |
| −1.0 | 26.505 | 0.15 | 0.188 | 0.14 | 3.990 | 24.75 | −45.28 | −200.59 | −395.93 | yes |
| 0.0 | 26.773 | 0.00 | 0.000 | 0.13 | 3.967 | 24.61 | −45.94 | −201.89 | −397.87 | yes |
| 1.0 | 27.040 | 0.14 | −0.168 | 0.12 | 3.946 | 24.48 | −46.57 | −203.13 | −399.73 | yes |
| 2.0 | 27.308 | 0.55 | −0.316 | 0.11 | 3.927 | 24.36 | −47.18 | −204.32 | −401.51 | yes |
| 3.5 | 27.710 | 1.59 | −0.504 | 0.10 | 3.902 | 24.21 | −48.03 | −206.01 | −404.03 | yes |
| 5.0 | 28.111 | 3.05 | −0.654 | 0.09 | 3.881 | 24.08 | −48.79 | −207.50 | −406.26 | yes |
| 7.0 | 28.647 | 5.48 | −0.796 | 0.08 | 3.860 | 23.95 | −49.74 | −209.38 | −409.08 | yes |
| 9.5 | 29.316 | 8.96 | −0.818 | 0.06 | 3.874 | 24.03 | −50.09 | −210.11 | −410.18 | no |

Modes that are imaginary or under 0.1 THz are left out of the sums, and take their entropy with them. So the fit uses the longest run of volumes round the static one in which a real lowest mode keeps a third of its frequency, the share that is left out changes by under 0.05%, the cell relaxed, and the results lie on smooth curves.

The static energy is fitted by a third-order Birch–Murnaghan curve, which gives the calculated pressures within 0.01 GPa, and the phonons' free energy by a parabola, which misses it at 300 K by at most 0.009 meV per atom. Their sum F is least at the equilibrium volume. There B = V·∂²F/∂V², α = (∂s/∂V)/B with s the entropy, and Cp = Cv + T·V·B·α².

| T (K) | Volume (Å³/atom) | B (GPa) | α volume (10⁻⁶/K) | The same to first order | Cp (J/(K mol of atoms)) |
| --- | --- | --- | --- | --- | --- |
| 0 | 26.8903 | 17.6 | 0.0 | 0.0 | 0.000 |
| 50 | 26.9213 | 17.3 | 45.3 | 44.5 | 10.767 |
| 75 | 26.9557 | 17.1 | 55.7 | 54.7 | 15.469 |
| 100 | 26.9957 | 16.9 | 61.4 | 60.2 | 18.437 |
| 125 | 27.0386 | 16.7 | 64.8 | 63.3 | 20.332 |
| 150 | 27.0829 | 16.5 | 67.0 | 65.3 | 21.583 |
| 200 | 27.1757 | 16.2 | 69.6 | 67.5 | 23.052 |
| 250 | 27.2719 | 15.8 | 71.1 | 68.6 | 23.846 |
| 300 | 27.3696 | 15.4 | 72.0 | 69.3 | 24.331 |
| 350 | 27.4687 | 15.1 | 72.7 | 69.6 | 24.655 |
| 400 | 27.5692 | 14.8 | 73.1 | 69.9 | 24.890 |
| 450 | 27.6704 | 14.5 | 73.4 | 70.1 | 25.069 |
| 500 | 27.7723 | 14.2 | 73.5 | 70.2 | 25.211 |
| 600 | 27.9768 | 13.6 | 73.5 | 70.4 | 25.426 |
| 700 | 28.1827 | 13.1 | 72.9 | 70.5 | 25.581 |
| 800 | 28.3872 | 12.7 | 71.9 | none | 25.696 |
| 900 | 28.5904 | 12.4 | 70.4 | none | 25.778 |

By 1000 K the least free energy has left the volumes in the fit, and no value is given.

#### Error bars

The first-order calculation was repeated with a supercell of 672 atoms, a mesh of 6×6×4 and strains of ±1.0%. Its lowest mode is 0.17 THz. At 300 K the two runs give the following.

| Run | α along a (10⁻⁶/K) | along b | along c | α volume | γ = αBV/Cv | Static B (GPa) | Cp (J/(K mol of atoms)) | Entropy (J/(K mol of atoms)) |
| --- | --- | --- | --- | --- | --- | --- | --- | --- |
| Main | 16.47 | 22.53 | 25.28 | 69.26 | 0.83 | 17.80 | 24.37 | 40.78 |
| Repeated | 16.42 | 22.49 | 25.34 | 69.15 | 0.83 | 17.84 | 24.37 | 40.78 |

The fit over volume was repeated without an outer volume.

| Fit | B (GPa) | α volume (10⁻⁶/K) |
| --- | --- | --- |
| All volumes | 15.44 | 72.05 |
| Without the smallest | 15.47 | 71.92 |
| Without the largest | 15.55 | 71.40 |

| Value | Source | Arithmetic | Change |
| --- | --- | --- | --- |
| Volume expansion, first order (10⁻⁶/K) | supercell, mesh and strain | 69.15 − 69.26 | −0.11 |
| Volume expansion, first order (10⁻⁶/K) | the two theories | 72.05 − 69.26 | 2.79 |
| Volume expansion, quasi-harmonic over volume (10⁻⁶/K) | the two theories | 69.26 − 72.05 | −2.79 |
| Volume expansion, quasi-harmonic over volume (10⁻⁶/K) | the fit's range | 71.40 − 72.05 | −0.65 |
| Grüneisen parameter, αBV/Cv | supercell, mesh and strain | 0.83 − 0.83 | 0.00 |
| Grüneisen parameter, αBV/Cv | the two theories | 2.79 × 0.0120, which is BV/Cv in 10⁶ K | 0.03 |
| Cp (J/(K mol of atoms)) | supercell, mesh and strain | 24.37 − 24.37 | 0.00 |
| Cp (J/(K mol of atoms)) | the expansion's bar | 2 × 2.79/69.26 × 0.46, which is Cp − Cv | 0.04 |
| Vibrational entropy (J/(K mol of atoms)) | supercell, mesh and strain | 40.78 − 40.78 | 0.00 |
| Static bulk modulus (GPa) | supercell, mesh and strain | 17.84 − 17.80 | 0.04 |
| Bulk modulus, quasi-harmonic over volume (GPa) | the fit's range | 15.55 − 15.44 | 0.11 |

A value's bar is the root of the sum of the squares of its changes, and at least one in the last place that is printed.

### Ordering F3-566

The ordering (P1, 42 atoms) was taken from DFT and relaxed again in the learned potential, since phonons need a structure at rest in the forces that are used. Its volume went from 27.538 to 26.885 Å³ per atom, a change of −2.4%, and the furthest that an atom moved within the cell was 0.062 Å. The conventional cell is then a = 9.820, b = 11.632 and c = 11.713 Å, with α = 106.7°, β = 97.8° and γ = 113.2°.

The force constants come from moving each of the 42 atoms of the primitive cell by ±0.02 Å along three axes, in a supercell of 1680 atoms whose shortest repeat is 37.5 Å. On a mesh of 8×8×6 wave vectors, which avoids Γ, the frequencies reach 8.89 THz and average 3.96 THz. The lowest is 0.12 THz, so none is imaginary.

The mesh's modes are spread as follows, per atom of the crystal. Each mode is divided among the elements by their shares of its kinetic energy.

| Frequency (THz) | All | Br | I | Cu | Zn | Cr |
| --- | --- | --- | --- | --- | --- | --- |
| 0.00 to 0.30 | 0.0021 | 0.0012 | 0.0005 | 0.0001 | 0.0001 | 0.0002 |
| 0.30 to 0.59 | 0.0196 | 0.0109 | 0.0044 | 0.0011 | 0.0014 | 0.0017 |
| 0.59 to 0.89 | 0.0615 | 0.0331 | 0.0129 | 0.0029 | 0.0083 | 0.0043 |
| 0.89 to 1.19 | 0.1090 | 0.0585 | 0.0250 | 0.0062 | 0.0124 | 0.0068 |
| 1.19 to 1.48 | 0.1164 | 0.0630 | 0.0273 | 0.0084 | 0.0112 | 0.0066 |
| 1.48 to 1.78 | 0.1369 | 0.0736 | 0.0306 | 0.0095 | 0.0165 | 0.0066 |
| 1.78 to 2.07 | 0.1528 | 0.0833 | 0.0415 | 0.0103 | 0.0114 | 0.0064 |
| 2.07 to 2.37 | 0.1954 | 0.1123 | 0.0445 | 0.0192 | 0.0123 | 0.0072 |
| 2.37 to 2.67 | 0.1968 | 0.1176 | 0.0376 | 0.0214 | 0.0130 | 0.0072 |
| 2.67 to 2.96 | 0.1817 | 0.1164 | 0.0334 | 0.0126 | 0.0134 | 0.0060 |
| 2.96 to 3.26 | 0.1509 | 0.0958 | 0.0297 | 0.0083 | 0.0123 | 0.0048 |
| 3.26 to 3.56 | 0.1760 | 0.1175 | 0.0344 | 0.0061 | 0.0103 | 0.0077 |
| 3.56 to 3.85 | 0.1437 | 0.0999 | 0.0236 | 0.0047 | 0.0073 | 0.0083 |
| 3.85 to 4.15 | 0.1463 | 0.1066 | 0.0253 | 0.0027 | 0.0061 | 0.0057 |
| 4.15 to 4.45 | 0.1437 | 0.1092 | 0.0228 | 0.0037 | 0.0049 | 0.0032 |
| 4.45 to 4.74 | 0.1861 | 0.1648 | 0.0074 | 0.0042 | 0.0086 | 0.0011 |
| 4.74 to 5.04 | 0.0714 | 0.0424 | 0.0082 | 0.0141 | 0.0058 | 0.0009 |
| 5.04 to 5.34 | 0.1631 | 0.1130 | 0.0087 | 0.0284 | 0.0114 | 0.0016 |
| 5.34 to 5.63 | 0.0750 | 0.0570 | 0.0008 | 0.0037 | 0.0127 | 0.0008 |
| 5.63 to 5.93 | 0.0753 | 0.0314 | 0.0028 | 0.0235 | 0.0153 | 0.0022 |
| 5.93 to 6.22 | 0.0438 | 0.0211 | 0.0010 | 0.0075 | 0.0130 | 0.0013 |
| 6.22 to 6.52 | 0.0238 | 0.0084 | 0.0008 | 0.0130 | 0.0013 | 0.0003 |
| 7.11 to 7.41 | 0.0143 | 0.0022 | 0.0004 | 0.0001 | 0.0001 | 0.0114 |
| 7.41 to 7.71 | 0.0635 | 0.0111 | 0.0014 | 0.0004 | 0.0007 | 0.0499 |
| 7.71 to 8.00 | 0.1362 | 0.0254 | 0.0022 | 0.0011 | 0.0023 | 0.1052 |
| 8.00 to 8.30 | 0.0480 | 0.0093 | 0.0003 | 0.0004 | 0.0008 | 0.0372 |
| 8.30 to 8.60 | 0.0892 | 0.0151 | 0.0006 | 0.0003 | 0.0009 | 0.0723 |
| 8.60 to 8.89 | 0.0775 | 0.0145 | 0.0005 | 0.0004 | 0.0005 | 0.0617 |

#### Heat capacity and entropy

With x = hν/kT, a mode adds k·x²eˣ/(eˣ − 1)² to the heat capacity, k[x/(eˣ − 1) − ln(1 − e⁻ˣ)] to the entropy, and hν/2 + kT ln(1 − e⁻ˣ) to the free energy. These are averaged over the mesh, and given per atom. The mean square frequency is 20.36 THz², which corresponds to a Debye temperature of (h/k)·√(5⟨ν²⟩/3) = 280 K.

| T (K) | Free energy (meV) | Energy (meV) | Entropy (k) | Cv (k) | Cv (J/(g K)) |
| --- | --- | --- | --- | --- | --- |
| 0 | 24.57 | 24.57 | 0.0000 | 0.0000 | 0.0000 |
| 30 | 24.30 | 25.17 | 0.3386 | 0.6628 | 0.0685 |
| 40 | 23.91 | 25.89 | 0.5756 | 0.9964 | 0.1030 |
| 50 | 23.30 | 26.88 | 0.8307 | 1.2934 | 0.1337 |
| 75 | 20.82 | 30.31 | 1.4687 | 1.8497 | 0.1912 |
| 100 | 17.01 | 34.70 | 2.0528 | 2.2006 | 0.2275 |
| 125 | 12.02 | 39.70 | 2.5696 | 2.4237 | 0.2506 |
| 150 | 5.99 | 45.09 | 3.0253 | 2.5697 | 0.2657 |
| 200 | −8.76 | 56.57 | 3.7905 | 2.7382 | 0.2831 |
| 250 | −26.47 | 68.57 | 4.4118 | 2.8258 | 0.2921 |
| 300 | −46.63 | 80.87 | 4.9319 | 2.8763 | 0.2974 |
| 350 | −68.87 | 93.33 | 5.3778 | 2.9079 | 0.3006 |
| 400 | −92.90 | 105.91 | 5.7676 | 2.9289 | 0.3028 |
| 450 | −118.51 | 118.56 | 6.1134 | 2.9434 | 0.3043 |
| 500 | −145.53 | 131.27 | 6.4241 | 2.9540 | 0.3054 |
| 600 | −203.28 | 156.79 | 6.9640 | 2.9679 | 0.3068 |
| 700 | −265.32 | 182.40 | 7.4222 | 2.9763 | 0.3077 |
| 800 | −331.03 | 208.08 | 7.8200 | 2.9818 | 0.3083 |
| 900 | −399.96 | 233.79 | 8.1715 | 2.9856 | 0.3087 |
| 1000 | −471.76 | 259.53 | 8.4862 | 2.9883 | 0.3089 |

#### Stiffness

The cell was strained by ±0.6% in each of the six Voigt directions, with shears as engineering strains, and its atoms were relaxed each time. x, y and z are the Cartesian axes in which the conventional cell's unit vectors are a = (1.000, −0.001, 0.000), b = (−0.393, 0.919, −0.002), c = (−0.136, −0.370, 0.919). Stresses are in GPa, and positive in tension.

| Strain | xx | yy | zz | yz | xz | xy | Energy (meV/atom) | Largest shift (Å) |
| --- | --- | --- | --- | --- | --- | --- | --- | --- |
| +xx | 0.333 | 0.078 | 0.064 | −0.037 | 0.026 | −0.033 | 0.170 | 0.036 |
| −xx | −0.360 | −0.083 | −0.069 | 0.038 | −0.023 | 0.033 | 0.179 | 0.031 |
| +yy | 0.079 | 0.186 | 0.094 | −0.062 | 0.001 | −0.002 | 0.097 | 0.017 |
| −yy | −0.082 | −0.198 | −0.100 | 0.063 | −0.002 | 0.001 | 0.102 | 0.017 |
| +zz | 0.064 | 0.095 | 0.137 | −0.024 | 0.002 | −0.003 | 0.073 | 0.014 |
| −zz | −0.069 | −0.100 | −0.149 | 0.023 | −0.004 | 0.003 | 0.077 | 0.014 |
| +yz | −0.038 | −0.064 | −0.024 | 0.088 | −0.004 | 0.002 | 0.047 | 0.010 |
| −yz | 0.037 | 0.060 | 0.023 | −0.087 | 0.004 | −0.002 | 0.047 | 0.010 |
| +xz | 0.024 | 0.001 | 0.002 | −0.004 | 0.055 | −0.029 | 0.030 | 0.017 |
| −xz | −0.026 | −0.003 | −0.004 | 0.004 | −0.053 | 0.029 | 0.030 | 0.017 |
| +xy | −0.034 | −0.002 | −0.004 | 0.002 | −0.029 | 0.075 | 0.041 | 0.013 |
| −xy | 0.032 | 0.001 | 0.002 | −0.001 | 0.029 | −0.076 | 0.041 | 0.013 |

Each column of the stiffness is the difference between two such stresses over 0.012. So C₁₁ = (0.333 − (−0.360))/0.012 = 57.7 GPa. Making the matrix symmetric and giving it the relaxed structure's symmetry changes no entry by more than 0.1 GPa.

| C (GPa) | xx | yy | zz | yz | xz | xy |
| --- | --- | --- | --- | --- | --- | --- |
| xx | 57.7 | 13.4 | 11.1 | −6.3 | 4.1 | −5.5 |
| yy | 13.4 | 32.0 | 16.2 | −10.4 | 0.3 | −0.3 |
| zz | 11.1 | 16.2 | 23.8 | −4.0 | 0.5 | −0.5 |
| yz | −6.3 | −10.4 | −4.0 | 14.6 | −0.6 | 0.3 |
| xz | 4.1 | 0.3 | 0.5 | −0.6 | 9.0 | −4.8 |
| xy | −5.5 | −0.3 | −0.5 | 0.3 | −4.8 | 12.6 |

Its least eigenvalue is 5.6 GPa, so it resists every strain. Its inverse is the compliance S, and one over the sum of S's upper left nine entries is the static bulk modulus under even pressure, 16.8 GPa.

#### Grüneisen parameters

The force constants were calculated again in each of the twelve strained cells. A mode with eigenvector e and angular frequency ω then has γᵢ = −⟨e|∂D/∂εᵢ|e⟩/(2ω²) = −∂ln ω/∂εᵢ, where D is the dynamical matrix, and its volume parameter is the mean of γ along x, y and z. The optical modes at Γ are these. Modes within 0.005 THz share their mean. No separate long-range electric term is added to the phonons, so the splitting of longitudinal from transverse optical modes is missing at Γ and rough near it.

| Mode | THz | Mostly | γ xx | γ yy | γ zz | γ volume |
| --- | --- | --- | --- | --- | --- | --- |
| 4 | 0.83 | Br 46% | 5.00 | 6.50 | 5.98 | 5.83 |
| 5 | 0.99 | Br 54% | 3.53 | 2.40 | 3.99 | 3.30 |
| 6 | 1.06 | Br 52% | 2.76 | 2.88 | 4.01 | 3.21 |
| 7 | 1.12 | Br 51% | 2.12 | 2.62 | 3.79 | 2.84 |
| 8 | 1.18 | Br 49% | 1.11 | 2.20 | 1.44 | 1.58 |
| 9 | 1.20 | Br 47% | 3.55 | 1.64 | 3.19 | 2.79 |
| 10 | 1.34 | Br 43% | 1.75 | 2.70 | 2.92 | 2.45 |
| 11 | 1.42 | Br 53% | 4.64 | 3.64 | 2.91 | 3.73 |
| 12 | 1.49 | Br 67% | 2.54 | 2.09 | 2.17 | 2.27 |
| 13 | 1.53 | Br 50% | 3.45 | 3.04 | 2.20 | 2.89 |
| 14 | 1.57 | Br 63% | 2.37 | 1.91 | 1.37 | 1.88 |
| 15 | 1.63 | Br 60% | 2.93 | 1.81 | 1.70 | 2.15 |
| 16 | 1.64 | Br 59% | 1.25 | 2.12 | 1.53 | 1.63 |
| 17 | 1.68 | Br 61% | 2.16 | 1.71 | 1.87 | 1.92 |
| 18 | 1.73 | Br 55% | 1.49 | 1.33 | 1.41 | 1.41 |
| 19 | 1.77 | Br 58% | 1.78 | 0.81 | 0.99 | 1.20 |
| 20 | 1.78 | Br 61% | 2.54 | 0.76 | 1.03 | 1.45 |
| 21 | 1.86 | Br 50% | 0.81 | 1.24 | 0.88 | 0.98 |
| 22 | 1.87 | Br 58% | 2.86 | 1.54 | 1.35 | 1.92 |
| 23 | 1.93 | Br 54% | 2.24 | 1.11 | 1.20 | 1.52 |
| 24 | 1.99 | Br 58% | 1.66 | 1.16 | 0.69 | 1.17 |
| 25 | 2.02 | Br 61% | 1.79 | 0.70 | 1.19 | 1.23 |
| 26 | 2.03 | Br 40% | 1.27 | 0.47 | 0.86 | 0.87 |
| 27 | 2.08 | Br 51% | 2.45 | 0.76 | 1.08 | 1.43 |
| 28 | 2.12 | Br 53% | 2.37 | 0.41 | 0.85 | 1.21 |
| 29 | 2.19 | Br 57% | 2.45 | 1.65 | 1.51 | 1.87 |
| 30 | 2.23 | Br 41% | 1.49 | 1.14 | 0.91 | 1.18 |
| 31 | 2.27 | Br 68% | 2.02 | 1.06 | 0.96 | 1.34 |
| 32 | 2.30 | Br 57% | 2.61 | 0.71 | 0.88 | 1.40 |
| 33 | 2.36 | Br 62% | 1.28 | 0.63 | 0.81 | 0.91 |
| 34 | 2.37 | Br 61% | 0.94 | 1.63 | 0.95 | 1.17 |
| 35 | 2.44 | Br 63% | 1.23 | 1.21 | 0.67 | 1.03 |
| 36 | 2.47 | Br 58% | 0.92 | 1.02 | 0.91 | 0.95 |
| 37 | 2.49 | Br 57% | 1.06 | 0.74 | 0.78 | 0.86 |
| 38 | 2.53 | Br 45% | 1.22 | 1.30 | 0.96 | 1.16 |
| 39 | 2.58 | Br 66% | 1.65 | 0.97 | 0.82 | 1.15 |
| 40 | 2.62 | Br 50% | 0.90 | 0.99 | 0.75 | 0.88 |
| 41 | 2.64 | Br 69% | 1.41 | 0.98 | 0.92 | 1.10 |
| 42 | 2.69 | Br 64% | 1.15 | 0.84 | 0.83 | 0.94 |
| 43 | 2.72 | Br 65% | 0.76 | 1.37 | 0.67 | 0.93 |
| 44 | 2.75 | Br 68% | 1.56 | 1.04 | 0.91 | 1.17 |
| 45 | 2.78 | Br 66% | −0.40 | 1.08 | 0.37 | 0.35 |
| 46 | 2.84 | Br 68% | 0.89 | 1.06 | 0.62 | 0.86 |
| 47 | 2.90 | Br 58% | 0.50 | 0.69 | 0.57 | 0.59 |
| 48 | 2.91 | Br 63% | 0.86 | 0.52 | 0.41 | 0.60 |
| 49 | 2.93 | Br 69% | 1.13 | 1.00 | 0.74 | 0.96 |
| 50 | 2.96 | Br 51% | 1.04 | 1.11 | 0.72 | 0.96 |
| 51 | 3.02 | Br 56% | 0.83 | 0.72 | 0.50 | 0.68 |
| 52 | 3.11 | Br 61% | 1.59 | 0.47 | 0.60 | 0.89 |
| 53 | 3.12 | Br 55% | 0.75 | 0.50 | 0.46 | 0.57 |
| 54 | 3.15 | Br 70% | 1.07 | 0.71 | 0.64 | 0.80 |
| 55 | 3.24 | Br 73% | 0.69 | 0.56 | 0.36 | 0.54 |
| 56 | 3.25 | Br 61% | 0.74 | 0.56 | 0.39 | 0.56 |
| 57 | 3.28 | Br 70% | 0.79 | 0.73 | 0.55 | 0.69 |
| 58 | 3.30 | Br 62% | 0.43 | 0.90 | 0.45 | 0.59 |
| 59 | 3.35 | Br 68% | 0.79 | 0.68 | 0.54 | 0.67 |
| 60 | 3.39 | Br 65% | 0.68 | 0.71 | 0.39 | 0.60 |
| 61 | 3.49 | Br 66% | 0.61 | 1.11 | 0.66 | 0.79 |
| 62 | 3.50 | Br 76% | 0.97 | 0.65 | 0.48 | 0.70 |
| 63 | 3.53 | Br 64% | 0.97 | 0.57 | 0.54 | 0.70 |
| 64 | 3.59 | Br 78% | 0.76 | 0.43 | 0.26 | 0.49 |
| 65 | 3.61 | Br 64% | 0.65 | 0.93 | 0.76 | 0.78 |
| 66 | 3.65 | Br 66% | 0.51 | 0.75 | 0.71 | 0.66 |
| 67 | 3.67 | Br 74% | 0.73 | 0.53 | 0.47 | 0.57 |
| 68 | 3.75 | Br 69% | 0.46 | 0.84 | 0.50 | 0.60 |
| 69 | 3.79 | Br 75% | 0.69 | 1.21 | 0.63 | 0.84 |
| 70 | 3.88 | Br 80% | 0.56 | 0.72 | 0.68 | 0.65 |
| 71 | 3.97 | Br 72% | 0.32 | 1.08 | 0.72 | 0.71 |
| 72 | 4.01 | Br 70% | 0.26 | 0.75 | 0.53 | 0.51 |
| 73 | 4.05 | Br 76% | 0.64 | 0.79 | 0.62 | 0.68 |
| 74 | 4.06 | Br 71% | 0.43 | 1.11 | 0.56 | 0.70 |
| 75 | 4.11 | Br 73% | 0.49 | 0.90 | 0.53 | 0.64 |
| 76 | 4.15 | Br 63% | 0.66 | 0.55 | 0.46 | 0.56 |
| 77 | 4.21 | Br 78% | 0.06 | 1.26 | 0.67 | 0.66 |
| 78 | 4.24 | Br 72% | 0.84 | 0.67 | 0.65 | 0.72 |
| 79 | 4.27 | Br 63% | 0.83 | 0.47 | 0.41 | 0.57 |
| 80 | 4.35 | Br 86% | 0.92 | 0.43 | 0.40 | 0.59 |
| 81 | 4.40 | Br 84% | 0.76 | 0.66 | 0.48 | 0.63 |
| 82 | 4.45 | Br 90% | 0.49 | 0.70 | 0.44 | 0.55 |
| 83 | 4.50 | Br 83% | 0.29 | 0.92 | 0.57 | 0.59 |
| 84 | 4.52 | Br 90% | 0.68 | 0.62 | 0.42 | 0.57 |
| 85 | 4.53 | Br 91% | 0.32 | 0.76 | 0.44 | 0.51 |
| 86 | 4.55 | Br 93% | 0.27 | 0.73 | 0.43 | 0.48 |
| 87 | 4.60 | Br 85% | 0.45 | 0.83 | 0.57 | 0.62 |
| 88 | 4.67 | Br 95% | 1.11 | 0.33 | 0.45 | 0.63 |
| 89 | 4.70 | Br 80% | 0.04 | 0.91 | 0.32 | 0.42 |
| 90 | 4.83 | Br 70% | −0.43 | 1.04 | 0.17 | 0.26 |
| 91 | 4.98 | Br 87% | 1.02 | 0.25 | 0.23 | 0.50 |
| 92 | 5.00 | Cu 55% | 4.27 | −1.21 | 0.12 | 1.06 |
| 93 | 5.08 | Br 74% | −0.35 | 0.82 | 0.21 | 0.23 |
| 94 | 5.15 | Br 86% | 0.60 | 0.29 | 0.19 | 0.36 |
| 95 | 5.18 | Br 83% | 0.57 | 0.37 | 0.31 | 0.42 |
| 96 | 5.20 | Cu 57% | 2.28 | −1.20 | −0.38 | 0.23 |
| 97 | 5.24 | Br 74% | 0.42 | 0.59 | 0.40 | 0.47 |
| 98 | 5.31 | Br 95% | 0.32 | 0.43 | 0.40 | 0.38 |
| 99 | 5.33 | Cu 49% | −2.35 | 1.63 | −0.08 | −0.26 |
| 100 | 5.38 | Br 97% | 0.55 | 0.37 | 0.40 | 0.44 |
| 101 | 5.53 | Br 74% | −0.45 | 0.24 | 0.39 | 0.06 |
| 102 | 5.59 | Br 66% | 0.06 | 0.12 | 0.77 | 0.32 |
| 103 | 5.74 | Br 43% | 0.13 | 0.13 | 0.44 | 0.23 |
| 104 | 5.81 | Br 49% | −0.30 | 0.13 | 0.11 | −0.02 |
| 105 | 5.88 | Br 38% | 0.59 | −0.10 | 0.23 | 0.24 |
| 106 | 5.89 | Cu 40% | 1.02 | −0.02 | 0.36 | 0.45 |
| 107 | 5.99 | Br 53% | 0.43 | 0.13 | 0.25 | 0.27 |
| 108 | 6.25 | Cu 56% | 0.17 | 0.59 | 0.93 | 0.56 |
| 109 | 7.39 | Cr 80% | 1.17 | 0.37 | 0.54 | 0.70 |
| 110 | 7.50 | Cr 79% | 1.02 | 0.30 | 0.26 | 0.53 |
| 111 | 7.66 | Cr 78% | 0.54 | 0.49 | 0.31 | 0.45 |
| 112 | 7.69 | Cr 76% | 0.47 | 0.58 | 0.29 | 0.45 |
| 113 | 7.78 | Cr 78% | 0.63 | 0.44 | 0.23 | 0.43 |
| 114 | 7.81 | Cr 78% | 0.67 | 0.36 | 0.18 | 0.40 |
| 115 | 7.82 | Cr 77% | 0.79 | 0.46 | 0.30 | 0.52 |
| 116 | 7.87 | Cr 77% | 0.69 | 0.34 | 0.19 | 0.41 |
| 117 | 7.95 | Cr 78% | 0.42 | 0.43 | 0.20 | 0.35 |
| 118 | 7.99 | Cr 77% | 0.16 | 0.61 | 0.34 | 0.37 |
| 119 | 8.12 | Cr 78% | 0.15 | 0.67 | 0.34 | 0.39 |
| 120 | 8.36 | Cr 79% | 0.05 | 0.40 | 0.30 | 0.25 |
| 121 | 8.46 | Cr 81% | 0.73 | 0.23 | 0.21 | 0.39 |
| 122 | 8.48 | Cr 82% | 0.94 | 0.22 | 0.26 | 0.47 |
| 123 | 8.60 | Cr 82% | 1.00 | 0.21 | 0.22 | 0.48 |
| 124 | 8.65 | Cr 80% | 0.75 | 0.24 | 0.12 | 0.37 |
| 125 | 8.75 | Cr 78% | 0.87 | 0.23 | 0.20 | 0.43 |
| 126 | 8.78 | Cr 79% | 0.91 | 0.23 | 0.20 | 0.45 |

Over the whole mesh, with the branches numbered by frequency at each wave vector:

| Branch | Range (THz) | Mean γ | Its standard deviation | Heat capacity at 300 K (k) | Mostly |
| --- | --- | --- | --- | --- | --- |
| 1 | 0.12 to 0.78 | 3.49 | 0.89 | 0.999 | Br 55% |
| 2 | 0.17 to 0.88 | 3.07 | 0.76 | 0.999 | Br 54% |
| 3 | 0.24 to 0.92 | 3.63 | 1.04 | 0.999 | Br 54% |
| 4 | 0.71 to 1.04 | 3.15 | 0.84 | 0.998 | Br 53% |
| 5 | 0.77 to 1.08 | 2.87 | 0.53 | 0.998 | Br 54% |
| 6 | 0.88 to 1.13 | 2.72 | 0.41 | 0.998 | Br 54% |
| 7 | 0.96 to 1.18 | 2.68 | 0.43 | 0.997 | Br 54% |
| 8 | 1.06 to 1.22 | 2.75 | 0.48 | 0.997 | Br 53% |
| 9 | 1.14 to 1.26 | 2.43 | 0.32 | 0.997 | Br 51% |
| 10 | 1.20 to 1.36 | 2.43 | 0.38 | 0.997 | Br 53% |
| 11 | 1.25 to 1.44 | 2.16 | 0.34 | 0.996 | Br 56% |
| 12 | 1.33 to 1.50 | 2.22 | 0.38 | 0.996 | Br 56% |
| 13 | 1.39 to 1.53 | 2.19 | 0.36 | 0.995 | Br 55% |
| 14 | 1.45 to 1.58 | 2.20 | 0.32 | 0.995 | Br 55% |
| 15 | 1.52 to 1.62 | 2.18 | 0.32 | 0.995 | Br 55% |
| 16 | 1.57 to 1.69 | 1.94 | 0.31 | 0.994 | Br 55% |
| 17 | 1.61 to 1.72 | 1.90 | 0.29 | 0.994 | Br 54% |
| 18 | 1.68 to 1.77 | 1.69 | 0.28 | 0.994 | Br 51% |
| 19 | 1.73 to 1.82 | 1.56 | 0.26 | 0.993 | Br 53% |
| 20 | 1.78 to 1.87 | 1.56 | 0.30 | 0.993 | Br 52% |
| 21 | 1.83 to 1.93 | 1.56 | 0.25 | 0.993 | Br 53% |
| 22 | 1.87 to 1.98 | 1.48 | 0.27 | 0.992 | Br 56% |
| 23 | 1.93 to 2.01 | 1.34 | 0.14 | 0.992 | Br 51% |
| 24 | 1.97 to 2.05 | 1.45 | 0.19 | 0.991 | Br 58% |
| 25 | 2.00 to 2.09 | 1.37 | 0.18 | 0.991 | Br 57% |
| 26 | 2.04 to 2.14 | 1.32 | 0.14 | 0.991 | Br 58% |
| 27 | 2.07 to 2.16 | 1.32 | 0.16 | 0.990 | Br 60% |
| 28 | 2.12 to 2.20 | 1.26 | 0.16 | 0.990 | Br 59% |
| 29 | 2.19 to 2.23 | 1.30 | 0.17 | 0.990 | Br 58% |
| 30 | 2.22 to 2.27 | 1.28 | 0.21 | 0.989 | Br 54% |
| 31 | 2.25 to 2.31 | 1.18 | 0.19 | 0.989 | Br 56% |
| 32 | 2.29 to 2.33 | 1.20 | 0.20 | 0.989 | Br 56% |
| 33 | 2.31 to 2.39 | 1.02 | 0.15 | 0.988 | Br 59% |
| 34 | 2.35 to 2.42 | 1.08 | 0.14 | 0.988 | Br 60% |
| 35 | 2.37 to 2.46 | 1.09 | 0.13 | 0.988 | Br 59% |
| 36 | 2.40 to 2.49 | 1.05 | 0.11 | 0.987 | Br 58% |
| 37 | 2.44 to 2.52 | 1.00 | 0.13 | 0.987 | Br 59% |
| 38 | 2.47 to 2.54 | 0.95 | 0.12 | 0.987 | Br 57% |
| 39 | 2.50 to 2.60 | 0.89 | 0.10 | 0.986 | Br 62% |
| 40 | 2.54 to 2.64 | 0.89 | 0.14 | 0.986 | Br 62% |
| 41 | 2.58 to 2.68 | 0.84 | 0.15 | 0.985 | Br 60% |
| 42 | 2.63 to 2.70 | 0.85 | 0.12 | 0.985 | Br 60% |
| 43 | 2.65 to 2.74 | 0.85 | 0.13 | 0.985 | Br 62% |
| 44 | 2.68 to 2.77 | 0.89 | 0.15 | 0.984 | Br 65% |
| 45 | 2.74 to 2.82 | 0.95 | 0.20 | 0.984 | Br 61% |
| 46 | 2.78 to 2.86 | 0.84 | 0.13 | 0.983 | Br 62% |
| 47 | 2.83 to 2.90 | 0.79 | 0.09 | 0.983 | Br 67% |
| 48 | 2.85 to 2.92 | 0.84 | 0.08 | 0.982 | Br 68% |
| 49 | 2.88 to 2.97 | 0.84 | 0.09 | 0.982 | Br 67% |
| 50 | 2.92 to 3.01 | 0.84 | 0.12 | 0.981 | Br 65% |
| 51 | 3.00 to 3.07 | 0.78 | 0.12 | 0.981 | Br 61% |
| 52 | 3.03 to 3.10 | 0.82 | 0.11 | 0.980 | Br 62% |
| 53 | 3.06 to 3.13 | 0.75 | 0.09 | 0.980 | Br 65% |
| 54 | 3.13 to 3.19 | 0.70 | 0.08 | 0.979 | Br 63% |
| 55 | 3.17 to 3.24 | 0.67 | 0.07 | 0.978 | Br 67% |
| 56 | 3.23 to 3.29 | 0.66 | 0.09 | 0.978 | Br 65% |
| 57 | 3.26 to 3.31 | 0.67 | 0.07 | 0.977 | Br 65% |
| 58 | 3.30 to 3.35 | 0.61 | 0.05 | 0.977 | Br 65% |
| 59 | 3.33 to 3.38 | 0.62 | 0.06 | 0.976 | Br 64% |
| 60 | 3.37 to 3.43 | 0.65 | 0.06 | 0.976 | Br 64% |
| 61 | 3.41 to 3.48 | 0.70 | 0.06 | 0.975 | Br 69% |
| 62 | 3.47 to 3.53 | 0.66 | 0.05 | 0.974 | Br 70% |
| 63 | 3.51 to 3.57 | 0.62 | 0.05 | 0.974 | Br 71% |
| 64 | 3.55 to 3.62 | 0.67 | 0.09 | 0.973 | Br 67% |
| 65 | 3.60 to 3.68 | 0.64 | 0.07 | 0.972 | Br 68% |
| 66 | 3.63 to 3.71 | 0.58 | 0.07 | 0.972 | Br 69% |
| 67 | 3.67 to 3.77 | 0.68 | 0.06 | 0.971 | Br 72% |
| 68 | 3.73 to 3.80 | 0.70 | 0.06 | 0.970 | Br 69% |
| 69 | 3.77 to 3.84 | 0.70 | 0.06 | 0.970 | Br 71% |
| 70 | 3.88 to 3.93 | 0.53 | 0.06 | 0.968 | Br 78% |
| 71 | 3.97 to 3.99 | 0.71 | 0.05 | 0.967 | Br 73% |
| 72 | 3.99 to 4.03 | 0.77 | 0.12 | 0.966 | Br 76% |
| 73 | 4.03 to 4.07 | 0.67 | 0.05 | 0.966 | Br 71% |
| 74 | 4.05 to 4.09 | 0.62 | 0.05 | 0.965 | Br 71% |
| 75 | 4.07 to 4.13 | 0.62 | 0.05 | 0.965 | Br 70% |
| 76 | 4.14 to 4.19 | 0.56 | 0.04 | 0.964 | Br 65% |
| 77 | 4.20 to 4.23 | 0.65 | 0.01 | 0.963 | Br 79% |
| 78 | 4.23 to 4.25 | 0.67 | 0.05 | 0.963 | Br 71% |
| 79 | 4.26 to 4.29 | 0.60 | 0.02 | 0.962 | Br 68% |
| 80 | 4.35 to 4.38 | 0.61 | 0.02 | 0.960 | Br 85% |
| 81 | 4.39 to 4.43 | 0.60 | 0.02 | 0.959 | Br 86% |
| 82 | 4.43 to 4.47 | 0.59 | 0.06 | 0.959 | Br 87% |
| 83 | 4.47 to 4.50 | 0.58 | 0.06 | 0.958 | Br 87% |
| 84 | 4.49 to 4.51 | 0.59 | 0.03 | 0.958 | Br 91% |
| 85 | 4.50 to 4.53 | 0.52 | 0.02 | 0.958 | Br 93% |
| 86 | 4.56 to 4.59 | 0.54 | 0.05 | 0.956 | Br 89% |
| 87 | 4.59 to 4.63 | 0.56 | 0.04 | 0.956 | Br 86% |
| 88 | 4.64 to 4.67 | 0.61 | 0.03 | 0.955 | Br 93% |
| 89 | 4.67 to 4.72 | 0.45 | 0.02 | 0.954 | Br 82% |
| 90 | 4.83 to 4.85 | 0.26 | 0.01 | 0.952 | Br 69% |
| 91 | 4.98 to 4.99 | 0.52 | 0.02 | 0.949 | Br 88% |
| 92 | 5.00 to 5.02 | 1.05 | 0.02 | 0.948 | Cu 56% |
| 93 | 5.07 to 5.08 | 0.21 | 0.01 | 0.947 | Br 75% |
| 94 | 5.14 to 5.16 | 0.34 | 0.01 | 0.945 | Br 83% |
| 95 | 5.17 to 5.18 | 0.42 | 0.01 | 0.945 | Br 81% |
| 96 | 5.20 to 5.22 | 0.26 | 0.02 | 0.944 | Cu 48% |
| 97 | 5.23 to 5.26 | 0.42 | 0.04 | 0.943 | Br 67% |
| 98 | 5.31 to 5.32 | 0.10 | 0.25 | 0.942 | Br 71% |
| 99 | 5.32 to 5.34 | 0.07 | 0.26 | 0.942 | Br 67% |
| 100 | 5.38 to 5.39 | 0.43 | 0.01 | 0.940 | Br 96% |
| 101 | 5.54 to 5.55 | 0.16 | 0.08 | 0.937 | Br 69% |
| 102 | 5.59 to 5.63 | 0.19 | 0.09 | 0.936 | Br 68% |
| 103 | 5.74 to 5.77 | 0.26 | 0.05 | 0.932 | Br 45% |
| 104 | 5.78 to 5.83 | 0.04 | 0.05 | 0.931 | Br 47% |
| 105 | 5.86 to 5.90 | 0.40 | 0.05 | 0.929 | Cu 46% |
| 106 | 5.89 to 5.99 | 0.31 | 0.10 | 0.928 | Br 46% |
| 107 | 5.97 to 6.03 | 0.18 | 0.08 | 0.927 | Br 50% |
| 108 | 6.25 to 6.28 | 0.54 | 0.01 | 0.920 | Cu 54% |
| 109 | 7.39 to 7.42 | 0.68 | 0.01 | 0.891 | Cr 80% |
| 110 | 7.50 to 7.52 | 0.52 | 0.01 | 0.888 | Cr 80% |
| 111 | 7.62 to 7.67 | 0.45 | 0.01 | 0.884 | Cr 77% |
| 112 | 7.69 to 7.76 | 0.43 | 0.02 | 0.882 | Cr 76% |
| 113 | 7.77 to 7.85 | 0.40 | 0.04 | 0.879 | Cr 78% |
| 114 | 7.80 to 7.91 | 0.42 | 0.05 | 0.878 | Cr 77% |
| 115 | 7.82 to 7.94 | 0.41 | 0.05 | 0.877 | Cr 77% |
| 116 | 7.86 to 7.99 | 0.38 | 0.05 | 0.876 | Cr 77% |
| 117 | 7.92 to 8.03 | 0.39 | 0.05 | 0.875 | Cr 77% |
| 118 | 7.97 to 8.16 | 0.40 | 0.02 | 0.873 | Cr 78% |
| 119 | 8.11 to 8.23 | 0.39 | 0.02 | 0.869 | Cr 78% |
| 120 | 8.34 to 8.40 | 0.26 | 0.02 | 0.863 | Cr 79% |
| 121 | 8.40 to 8.49 | 0.38 | 0.03 | 0.861 | Cr 81% |
| 122 | 8.45 to 8.51 | 0.45 | 0.02 | 0.860 | Cr 81% |
| 123 | 8.55 to 8.60 | 0.49 | 0.01 | 0.857 | Cr 83% |
| 124 | 8.60 to 8.68 | 0.36 | 0.01 | 0.855 | Cr 80% |
| 125 | 8.70 to 8.79 | 0.43 | 0.01 | 0.852 | Cr 79% |
| 126 | 8.75 to 8.89 | 0.44 | 0.01 | 0.850 | Cr 79% |

#### Expansion to first order

Warming at a fixed cell builds up a thermal pressure, positive in compression, whose slope with temperature is Σ c·γᵢ/V over the modes, where c is a mode's heat capacity. Letting the cell yield turns that into α = S·Σ c·γ/V. At 300 K, Cv = 2.8763 k per atom and V = 26.885 Å³ per atom, so Cv/V = 1.4771 MPa/K.

| Direction | γ, weighted by heat capacity | Thermal pressure's slope (MPa/K) | α (10⁻⁶/K) |
| --- | --- | --- | --- |
| xx | 1.118 | 1.652 | 19.53 |
| yy | 0.951 | 1.405 | 24.50 |
| zz | 0.848 | 1.253 | 28.79 |
| yz | −0.228 | −0.337 | 10.04 |
| xz | −0.015 | −0.022 | −12.22 |
| xy | −0.030 | −0.045 | 1.89 |

The first three add up to a volume coefficient of 72.8×10⁻⁶/K, and the shears are engineering strains. The tensor's principal values are 15.3, 23.7, 33.7×10⁻⁶/K. Zero-point motion alone swells the static cell by 0.44% in volume. The heat capacity at constant pressure adds T·V·α·C·α, which is 0.0582 k per atom at 300 K.

| T (K) | γ = αBV/Cv | α along a (10⁻⁶/K) | along b | along c | α volume | Volume over the static one (%) | Cp (J/(K mol of atoms)) |
| --- | --- | --- | --- | --- | --- | --- | --- |
| 30 | 1.692 | 8.30 | 10.18 | 11.91 | 34.28 | 0.481 | 5.521 |
| 40 | 1.418 | 10.89 | 12.97 | 15.12 | 43.19 | 0.520 | 8.306 |
| 50 | 1.255 | 12.72 | 15.08 | 17.48 | 49.64 | 0.567 | 10.790 |
| 75 | 1.050 | 15.45 | 18.35 | 21.14 | 59.38 | 0.704 | 15.457 |
| 100 | 0.958 | 16.91 | 20.09 | 23.09 | 64.46 | 0.860 | 18.421 |
| 125 | 0.909 | 17.79 | 21.10 | 24.21 | 67.39 | 1.025 | 20.322 |
| 150 | 0.881 | 18.36 | 21.74 | 24.90 | 69.21 | 1.196 | 21.582 |
| 200 | 0.851 | 19.00 | 22.45 | 25.66 | 71.22 | 1.547 | 23.073 |
| 250 | 0.836 | 19.34 | 22.82 | 26.04 | 72.24 | 1.906 | 23.891 |
| 300 | 0.828 | 19.53 | 23.02 | 26.25 | 72.82 | 2.269 | 24.398 |
| 350 | 0.823 | 19.65 | 23.15 | 26.38 | 73.18 | 2.634 | 24.748 |
| 400 | 0.820 | 19.73 | 23.23 | 26.47 | 73.41 | 3.001 | 25.008 |
| 450 | 0.818 | 19.78 | 23.29 | 26.53 | 73.58 | 3.368 | 25.215 |
| 500 | 0.816 | 19.82 | 23.34 | 26.57 | 73.69 | 3.736 | 25.388 |
| 600 | 0.814 | 19.88 | 23.39 | 26.63 | 73.85 | 4.474 | 25.674 |
| 700 | 0.813 | 19.91 | 23.43 | 26.66 | 73.94 | 5.213 | 25.913 |

Under 30 K the mesh is too coarse for the few modes that count. By 800 K the strain from warming has passed 1.7% in the mean or 3% in one direction, and a theory of first order gives no value.

#### The quasi-harmonic approximation over volume

At each of these volumes the cell's shape and the atoms were relaxed in the static potential, and the phonons were calculated again. Energies are in meV per atom, the static one being measured from the static minimum.

| Change (%) | Volume (Å³/atom) | Static energy | Static pressure (GPa) | Lowest mode (THz) | Mean (THz) | Phonons' free energy at 0 K | 300 K | 600 K | 900 K | In the fit |
| --- | --- | --- | --- | --- | --- | --- | --- | --- | --- | --- |
| −3.5 | 25.944 | 1.98 | 0.718 | 0.14 | 4.041 | 25.07 | −44.27 | −198.62 | −393.00 | yes |
| −2.0 | 26.348 | 0.61 | 0.377 | 0.13 | 4.004 | 24.84 | −45.31 | −200.67 | −396.05 | yes |
| −1.0 | 26.617 | 0.15 | 0.178 | 0.13 | 3.982 | 24.70 | −45.98 | −201.99 | −398.04 | yes |
| 0.0 | 26.885 | 0.00 | 0.000 | 0.12 | 3.961 | 24.57 | −46.63 | −203.28 | −399.96 | yes |
| 1.0 | 27.154 | 0.14 | −0.158 | 0.11 | 3.942 | 24.45 | −47.26 | −204.52 | −401.82 | yes |
| 2.0 | 27.423 | 0.52 | −0.298 | 0.11 | 3.925 | 24.35 | −47.87 | −205.72 | −403.60 | yes |
| 3.5 | 27.826 | 1.50 | −0.473 | 0.10 | 3.903 | 24.21 | −48.71 | −207.39 | −406.10 | yes |
| 5.0 | 28.230 | 2.87 | −0.610 | 0.09 | 3.884 | 24.10 | −49.54 | −209.02 | −408.55 | yes |
| 7.0 | 28.767 | 4.81 | −0.575 | 0.06i | 3.906 | 24.23 | −50.41 | −210.76 | −411.12 | no |
| 9.5 | 29.439 | 7.46 | −0.689 | 0.08 | 3.899 | 24.19 | −50.50 | −210.99 | −411.51 | no |

Modes that are imaginary or under 0.1 THz are left out of the sums, and take their entropy with them. So the fit uses the longest run of volumes round the static one in which a real lowest mode keeps a third of its frequency, the share that is left out changes by under 0.05%, the cell relaxed, and the results lie on smooth curves.

The static energy is fitted by a third-order Birch–Murnaghan curve, which gives the calculated pressures within 0.01 GPa, and the phonons' free energy by a parabola, which misses it at 300 K by at most 0.012 meV per atom. Their sum F is least at the equilibrium volume. There B = V·∂²F/∂V², α = (∂s/∂V)/B with s the entropy, and Cp = Cv + T·V·B·α².

| T (K) | Volume (Å³/atom) | B (GPa) | α volume (10⁻⁶/K) | The same to first order | Cp (J/(K mol of atoms)) |
| --- | --- | --- | --- | --- | --- |
| 0 | 27.0002 | 16.6 | 0.0 | 0.0 | 0.000 |
| 50 | 27.0367 | 16.3 | 51.1 | 49.6 | 10.830 |
| 75 | 27.0750 | 16.1 | 61.4 | 59.4 | 15.491 |
| 100 | 27.1184 | 15.8 | 67.0 | 64.5 | 18.446 |
| 125 | 27.1653 | 15.6 | 70.5 | 67.4 | 20.340 |
| 150 | 27.2144 | 15.3 | 73.0 | 69.2 | 21.593 |
| 200 | 27.3161 | 14.9 | 76.2 | 71.2 | 23.072 |
| 250 | 27.4218 | 14.4 | 78.5 | 72.2 | 23.879 |
| 300 | 27.5309 | 14.0 | 80.4 | 72.8 | 24.378 |
| 350 | 27.6435 | 13.5 | 82.0 | 73.2 | 24.720 |
| 400 | 27.7577 | 13.1 | 83.6 | 73.4 | 24.973 |
| 450 | 27.8754 | 12.7 | 85.1 | 73.6 | 25.174 |
| 500 | 27.9948 | 12.3 | 86.5 | 73.7 | 25.340 |

By 600 K the least free energy has left the volumes in the fit, and no value is given.

#### Error bars

The first-order calculation was repeated with a supercell of 672 atoms, a mesh of 6×6×4 and strains of ±1.0%. Its lowest mode is 0.16 THz. At 300 K the two runs give the following.

| Run | α along a (10⁻⁶/K) | along b | along c | α volume | γ = αBV/Cv | Static B (GPa) | Cp (J/(K mol of atoms)) | Entropy (J/(K mol of atoms)) |
| --- | --- | --- | --- | --- | --- | --- | --- | --- |
| Main | 19.53 | 23.02 | 26.25 | 72.82 | 0.83 | 16.80 | 24.40 | 41.01 |
| Repeated | 19.20 | 22.98 | 26.21 | 72.57 | 0.83 | 16.83 | 24.39 | 41.00 |

The fit over volume was repeated without an outer volume.

| Fit | B (GPa) | α volume (10⁻⁶/K) |
| --- | --- | --- |
| All volumes | 13.97 | 80.37 |
| Without the smallest | 13.99 | 80.19 |
| Without the largest | 14.17 | 78.92 |

| Value | Source | Arithmetic | Change |
| --- | --- | --- | --- |
| Volume expansion, first order (10⁻⁶/K) | supercell, mesh and strain | 72.57 − 72.82 | −0.25 |
| Volume expansion, first order (10⁻⁶/K) | the two theories | 80.37 − 72.82 | 7.55 |
| Volume expansion, quasi-harmonic over volume (10⁻⁶/K) | the two theories | 72.82 − 80.37 | −7.55 |
| Volume expansion, quasi-harmonic over volume (10⁻⁶/K) | the fit's range | 78.92 − 80.37 | −1.45 |
| Grüneisen parameter, αBV/Cv | supercell, mesh and strain | 0.83 − 0.83 | 0.00 |
| Grüneisen parameter, αBV/Cv | the two theories | 7.55 × 0.0114, which is BV/Cv in 10⁶ K | 0.09 |
| Cp (J/(K mol of atoms)) | supercell, mesh and strain | 24.39 − 24.40 | −0.01 |
| Cp (J/(K mol of atoms)) | the expansion's bar | 2 × 7.55/72.82 × 0.48, which is Cp − Cv | 0.10 |
| Vibrational entropy (J/(K mol of atoms)) | supercell, mesh and strain | 41.00 − 41.01 | −0.01 |
| Static bulk modulus (GPa) | supercell, mesh and strain | 16.83 − 16.80 | 0.03 |
| Bulk modulus, quasi-harmonic over volume (GPa) | the fit's range | 14.17 − 13.97 | 0.20 |

A value's bar is the root of the sum of the squares of its changes, and at least one in the last place that is printed.

### Ordering F3-1

The ordering (P1, 42 atoms) was taken from DFT and relaxed again in the learned potential, since phonons need a structure at rest in the forces that are used. Its volume went from 27.465 to 26.772 Å³ per atom, a change of −2.5%, and the furthest that an atom moved within the cell was 0.037 Å. The conventional cell is then a = 9.738, b = 11.716 and c = 11.710 Å, with α = 107.5°, β = 112.7° and γ = 98.1°.

The force constants come from moving each of the 42 atoms of the primitive cell by ±0.02 Å along three axes, in a supercell of 1680 atoms whose shortest repeat is 37.5 Å. On a mesh of 8×6×8 wave vectors, which avoids Γ, the frequencies reach 8.95 THz and average 3.97 THz. The lowest is 0.12 THz, so none is imaginary.

The mesh's modes are spread as follows, per atom of the crystal. Each mode is divided among the elements by their shares of its kinetic energy.

| Frequency (THz) | All | Cr | Cu | Zn | Br | I |
| --- | --- | --- | --- | --- | --- | --- |
| 0.00 to 0.30 | 0.0021 | 0.0002 | 0.0001 | 0.0001 | 0.0012 | 0.0005 |
| 0.30 to 0.60 | 0.0175 | 0.0015 | 0.0010 | 0.0011 | 0.0097 | 0.0041 |
| 0.60 to 0.90 | 0.0510 | 0.0040 | 0.0027 | 0.0050 | 0.0282 | 0.0112 |
| 0.90 to 1.19 | 0.1125 | 0.0069 | 0.0064 | 0.0142 | 0.0583 | 0.0266 |
| 1.19 to 1.49 | 0.1164 | 0.0069 | 0.0092 | 0.0099 | 0.0568 | 0.0337 |
| 1.49 to 1.79 | 0.1172 | 0.0063 | 0.0158 | 0.0123 | 0.0603 | 0.0225 |
| 1.79 to 2.09 | 0.1873 | 0.0085 | 0.0278 | 0.0141 | 0.0916 | 0.0452 |
| 2.09 to 2.39 | 0.1951 | 0.0073 | 0.0239 | 0.0144 | 0.0991 | 0.0503 |
| 2.39 to 2.69 | 0.1711 | 0.0061 | 0.0088 | 0.0133 | 0.1080 | 0.0350 |
| 2.69 to 2.98 | 0.1930 | 0.0049 | 0.0054 | 0.0152 | 0.1380 | 0.0295 |
| 2.98 to 3.28 | 0.2066 | 0.0054 | 0.0049 | 0.0144 | 0.1391 | 0.0428 |
| 3.28 to 3.58 | 0.1724 | 0.0077 | 0.0033 | 0.0092 | 0.1107 | 0.0415 |
| 3.58 to 3.88 | 0.1157 | 0.0072 | 0.0013 | 0.0063 | 0.0831 | 0.0178 |
| 3.88 to 4.18 | 0.1559 | 0.0077 | 0.0010 | 0.0097 | 0.1215 | 0.0159 |
| 4.18 to 4.48 | 0.1350 | 0.0019 | 0.0007 | 0.0083 | 0.1049 | 0.0192 |
| 4.48 to 4.78 | 0.1843 | 0.0008 | 0.0006 | 0.0080 | 0.1722 | 0.0027 |
| 4.78 to 5.07 | 0.0099 | 0.0000 | 0.0000 | 0.0008 | 0.0090 | 0.0001 |
| 5.07 to 5.37 | 0.1617 | 0.0013 | 0.0057 | 0.0067 | 0.1433 | 0.0048 |
| 5.37 to 5.67 | 0.1240 | 0.0033 | 0.0325 | 0.0227 | 0.0570 | 0.0085 |
| 5.67 to 5.97 | 0.0971 | 0.0022 | 0.0408 | 0.0143 | 0.0322 | 0.0077 |
| 5.97 to 6.27 | 0.0458 | 0.0008 | 0.0192 | 0.0084 | 0.0136 | 0.0037 |
| 6.86 to 7.16 | 0.0238 | 0.0203 | 0.0005 | 0.0000 | 0.0004 | 0.0026 |
| 7.46 to 7.76 | 0.1107 | 0.0862 | 0.0009 | 0.0020 | 0.0197 | 0.0020 |
| 7.76 to 8.06 | 0.1007 | 0.0774 | 0.0008 | 0.0018 | 0.0201 | 0.0006 |
| 8.06 to 8.36 | 0.0499 | 0.0386 | 0.0002 | 0.0012 | 0.0098 | 0.0001 |
| 8.36 to 8.66 | 0.0551 | 0.0446 | 0.0003 | 0.0001 | 0.0100 | 0.0000 |
| 8.66 to 8.95 | 0.0884 | 0.0706 | 0.0003 | 0.0008 | 0.0167 | 0.0001 |

#### Heat capacity and entropy

With x = hν/kT, a mode adds k·x²eˣ/(eˣ − 1)² to the heat capacity, k[x/(eˣ − 1) − ln(1 − e⁻ˣ)] to the entropy, and hν/2 + kT ln(1 − e⁻ˣ) to the free energy. These are averaged over the mesh, and given per atom. The mean square frequency is 20.43 THz², which corresponds to a Debye temperature of (h/k)·√(5⟨ν²⟩/3) = 280 K.

| T (K) | Free energy (meV) | Energy (meV) | Entropy (k) | Cv (k) | Cv (J/(g K)) |
| --- | --- | --- | --- | --- | --- |
| 0 | 24.66 | 24.66 | 0.0000 | 0.0000 | 0.0000 |
| 30 | 24.40 | 25.24 | 0.3261 | 0.6531 | 0.0675 |
| 40 | 24.02 | 25.95 | 0.5605 | 0.9881 | 0.1022 |
| 50 | 23.43 | 26.93 | 0.8138 | 1.2863 | 0.1330 |
| 75 | 20.98 | 30.35 | 1.4494 | 1.8449 | 0.1907 |
| 100 | 17.22 | 34.73 | 2.0323 | 2.1974 | 0.2272 |
| 125 | 12.27 | 39.73 | 2.5486 | 2.4215 | 0.2503 |
| 150 | 6.28 | 45.11 | 3.0039 | 2.5681 | 0.2655 |
| 200 | −8.37 | 56.58 | 3.7687 | 2.7372 | 0.2830 |
| 250 | −25.99 | 68.59 | 4.3900 | 2.8252 | 0.2921 |
| 300 | −46.05 | 80.88 | 4.9099 | 2.8759 | 0.2973 |
| 350 | −68.19 | 93.34 | 5.3558 | 2.9076 | 0.3006 |
| 400 | −92.13 | 105.92 | 5.7455 | 2.9286 | 0.3028 |
| 450 | −117.64 | 118.57 | 6.0913 | 2.9433 | 0.3043 |
| 500 | −144.57 | 131.27 | 6.4020 | 2.9538 | 0.3054 |
| 600 | −202.13 | 156.79 | 6.9419 | 2.9678 | 0.3068 |
| 700 | −263.98 | 182.41 | 7.4001 | 2.9762 | 0.3077 |
| 800 | −329.50 | 208.08 | 7.7979 | 2.9818 | 0.3083 |
| 900 | −398.24 | 233.79 | 8.1493 | 2.9856 | 0.3086 |
| 1000 | −469.84 | 259.53 | 8.4640 | 2.9883 | 0.3089 |

#### Stiffness

The cell was strained by ±0.6% in each of the six Voigt directions, with shears as engineering strains, and its atoms were relaxed each time. x, y and z are the Cartesian axes in which the conventional cell's unit vectors are a = (1.000, 0.000, 0.000), b = (−0.141, 0.990, 0.000), c = (−0.386, −0.359, 0.850). Stresses are in GPa, and positive in tension.

| Strain | xx | yy | zz | yz | xz | xy | Energy (meV/atom) | Largest shift (Å) |
| --- | --- | --- | --- | --- | --- | --- | --- | --- |
| +xx | 0.387 | 0.097 | 0.055 | −0.026 | −0.031 | 0.046 | 0.196 | 0.028 |
| −xx | −0.409 | −0.102 | −0.058 | 0.026 | 0.033 | −0.044 | 0.204 | 0.023 |
| +yy | 0.097 | 0.195 | 0.084 | −0.054 | −0.005 | 0.005 | 0.101 | 0.015 |
| −yy | −0.102 | −0.206 | −0.091 | 0.056 | 0.004 | −0.007 | 0.105 | 0.015 |
| +zz | 0.055 | 0.086 | 0.132 | −0.009 | 0.000 | −0.002 | 0.070 | 0.016 |
| −zz | −0.058 | −0.089 | −0.146 | 0.009 | −0.001 | 0.002 | 0.075 | 0.015 |
| +yz | −0.027 | −0.057 | −0.010 | 0.078 | −0.001 | −0.003 | 0.042 | 0.007 |
| −yz | 0.026 | 0.053 | 0.008 | −0.077 | 0.001 | 0.003 | 0.041 | 0.007 |
| +xz | −0.032 | −0.006 | 0.000 | −0.002 | 0.057 | −0.032 | 0.031 | 0.009 |
| −xz | 0.031 | 0.003 | −0.001 | 0.001 | −0.056 | 0.033 | 0.031 | 0.009 |
| +xy | 0.043 | 0.005 | −0.003 | −0.002 | −0.032 | 0.087 | 0.046 | 0.017 |
| −xy | −0.047 | −0.007 | 0.001 | 0.003 | 0.032 | −0.086 | 0.046 | 0.019 |

Each column of the stiffness is the difference between two such stresses over 0.012. So C₁₁ = (0.387 − (−0.409))/0.012 = 66.4 GPa. Making the matrix symmetric and giving it the relaxed structure's symmetry changes no entry by more than 0.1 GPa.

| C (GPa) | xx | yy | zz | yz | xz | xy |
| --- | --- | --- | --- | --- | --- | --- |
| xx | 66.4 | 16.6 | 9.4 | −4.4 | −5.3 | 7.5 |
| yy | 16.6 | 33.4 | 14.6 | −9.2 | −0.7 | 1.0 |
| zz | 9.4 | 14.6 | 23.2 | −1.5 | 0.1 | −0.4 |
| yz | −4.4 | −9.2 | −1.5 | 12.9 | −0.2 | −0.4 |
| xz | −5.3 | −0.7 | 0.1 | −0.2 | 9.4 | −5.4 |
| xy | 7.5 | 1.0 | −0.4 | −0.4 | −5.4 | 14.4 |

Its least eigenvalue is 5.9 GPa, so it resists every strain. Its inverse is the compliance S, and one over the sum of S's upper left nine entries is the static bulk modulus under even pressure, 17.9 GPa.

#### Grüneisen parameters

The force constants were calculated again in each of the twelve strained cells. A mode with eigenvector e and angular frequency ω then has γᵢ = −⟨e|∂D/∂εᵢ|e⟩/(2ω²) = −∂ln ω/∂εᵢ, where D is the dynamical matrix, and its volume parameter is the mean of γ along x, y and z. The optical modes at Γ are these. Modes within 0.005 THz share their mean. No separate long-range electric term is added to the phonons, so the splitting of longitudinal from transverse optical modes is missing at Γ and rough near it.

| Mode | THz | Mostly | γ xx | γ yy | γ zz | γ volume |
| --- | --- | --- | --- | --- | --- | --- |
| 4 | 0.96 | Br 51% | 9.07 | 4.52 | 4.12 | 5.90 |
| 5 | 1.08 | Br 56% | 2.52 | 3.61 | 2.88 | 3.00 |
| 6 | 1.12 | Br 58% | 2.41 | 3.14 | 3.65 | 3.06 |
| 7 | 1.17 | Br 51% | 2.30 | 2.70 | 2.52 | 2.51 |
| 8 | 1.20 | Br 49% | 2.12 | 3.02 | 3.60 | 2.91 |
| 9 | 1.25 | I 51% | 1.55 | 2.78 | 2.50 | 2.28 |
| 10 | 1.29 | I 40% | 2.76 | 3.23 | 2.93 | 2.97 |
| 11 | 1.46 | Br 57% | 0.77 | 2.04 | 2.51 | 1.77 |
| 12 | 1.48 | Br 49% | 0.74 | 2.98 | 3.17 | 2.29 |
| 13 | 1.55 | Br 49% | 2.77 | 2.07 | 2.33 | 2.39 |
| 14 | 1.60 | Br 50% | 2.17 | 1.56 | 1.47 | 1.74 |
| 15 | 1.64 | Br 55% | 2.80 | 1.35 | 1.36 | 1.83 |
| 16 | 1.69 | Br 61% | 2.50 | 1.69 | 1.16 | 1.78 |
| 17 | 1.72 | Br 52% | 3.15 | 1.70 | 1.47 | 2.11 |
| 18 | 1.78 | Br 55% | 1.12 | 1.50 | 0.85 | 1.16 |
| 19 | 1.81 | Br 55% | 2.04 | 0.89 | 0.85 | 1.26 |
| 20 | 1.85 | Br 53% | 1.42 | 0.89 | 1.02 | 1.11 |
| 21 | 1.88 | Br 47% | 1.20 | 1.84 | 1.27 | 1.43 |
| 22 | 1.91 | Br 57% | 2.02 | 1.49 | 1.33 | 1.61 |
| 23 | 1.96 | Br 56% | 0.94 | 1.09 | 1.03 | 1.02 |
| 24 | 2.04 | Br 56% | 1.36 | 1.70 | 1.13 | 1.40 |
| 25 | 2.07 | Br 40% | 1.33 | 1.38 | 0.95 | 1.22 |
| 26 | 2.08 | Br 56% | 1.71 | 1.59 | 1.22 | 1.51 |
| 27 | 2.11 | Br 52% | 1.48 | 1.41 | 1.00 | 1.30 |
| 28 | 2.12 | Br 40% | 1.67 | 0.78 | 0.49 | 0.98 |
| 29 | 2.15 | Br 44% | 1.19 | 2.61 | 1.45 | 1.75 |
| 30 | 2.22 | Br 57% | 1.42 | 0.92 | 0.42 | 0.92 |
| 31 | 2.28 | Br 42% | 1.47 | 1.27 | 0.92 | 1.22 |
| 32 | 2.32 | Br 65% | 1.31 | 1.53 | 0.87 | 1.24 |
| 33 | 2.35 | Br 44% | 1.82 | 1.53 | 0.61 | 1.32 |
| 34 | 2.37 | Br 50% | 1.20 | 0.93 | 0.42 | 0.85 |
| 35 | 2.41 | Br 47% | 1.78 | 0.87 | 0.47 | 1.04 |
| 36 | 2.48 | Br 47% | 1.09 | 1.22 | 0.90 | 1.07 |
| 37 | 2.56 | Br 81% | 1.54 | 1.31 | 0.80 | 1.22 |
| 38 | 2.56 | Br 66% | 1.08 | 0.85 | 0.55 | 0.83 |
| 39 | 2.63 | Br 70% | 1.10 | 1.08 | 0.63 | 0.94 |
| 40 | 2.66 | Br 52% | 1.69 | 0.96 | 0.74 | 1.13 |
| 41 | 2.69 | Br 80% | 1.04 | 0.98 | 0.67 | 0.90 |
| 42 | 2.72 | Br 67% | 1.63 | 0.88 | 0.72 | 1.08 |
| 43 | 2.77 | Br 81% | 1.32 | 1.00 | 0.90 | 1.08 |
| 44 | 2.79 | Br 64% | 1.30 | 0.84 | 0.47 | 0.87 |
| 45 | 2.83 | Br 66% | 1.45 | 0.89 | 0.52 | 0.95 |
| 46 | 2.87 | Br 85% | 1.11 | 0.96 | 1.01 | 1.02 |
| 47 | 2.90 | Br 75% | 0.84 | 0.99 | 0.87 | 0.90 |
| 48 | 2.96 | Br 60% | 0.92 | 1.26 | 0.66 | 0.95 |
| 49 | 2.98 | Br 70% | 0.98 | 0.85 | 0.69 | 0.84 |
| 50 | 3.01 | Br 65% | 0.73 | 1.07 | 0.69 | 0.83 |
| 51 | 3.02 | Br 75% | 1.12 | 0.74 | 0.64 | 0.83 |
| 52 | 3.07 | Br 67% | 0.91 | 0.85 | 0.85 | 0.87 |
| 53 | 3.11 | Br 66% | 0.68 | 0.76 | 0.67 | 0.70 |
| 54 | 3.15 | Br 65% | 1.33 | 0.67 | 0.49 | 0.83 |
| 55 | 3.23 | Br 72% | 1.04 | 0.80 | 0.68 | 0.84 |
| 56 | 3.25 | Br 58% | 0.80 | 0.65 | 0.60 | 0.68 |
| 57 | 3.25 | Br 63% | 0.80 | 0.65 | 0.60 | 0.68 |
| 58 | 3.31 | Br 70% | 0.91 | 0.67 | 0.74 | 0.77 |
| 59 | 3.33 | Br 65% | 0.60 | 0.58 | 0.83 | 0.67 |
| 60 | 3.36 | Br 49% | 0.51 | 0.74 | 0.91 | 0.72 |
| 61 | 3.42 | Br 54% | 0.54 | 0.72 | 0.80 | 0.69 |
| 62 | 3.43 | Br 55% | 0.55 | 0.85 | 1.28 | 0.89 |
| 63 | 3.50 | Br 64% | 0.75 | 0.73 | 0.76 | 0.75 |
| 64 | 3.56 | Br 75% | 1.34 | 0.44 | 0.20 | 0.66 |
| 65 | 3.62 | Br 74% | 1.04 | 0.60 | 0.36 | 0.67 |
| 66 | 3.64 | Br 72% | 0.79 | 0.65 | 0.80 | 0.75 |
| 67 | 3.68 | Br 74% | 0.36 | 0.68 | 0.54 | 0.53 |
| 68 | 3.73 | Br 79% | 0.43 | 0.85 | 0.55 | 0.61 |
| 69 | 3.78 | Br 72% | 0.69 | 1.01 | 0.74 | 0.81 |
| 70 | 3.81 | Br 79% | 0.19 | 0.44 | 0.43 | 0.35 |
| 71 | 3.91 | Br 69% | 0.37 | 0.84 | 0.55 | 0.58 |
| 72 | 3.95 | Br 79% | 0.49 | 0.61 | 0.50 | 0.53 |
| 73 | 4.04 | Br 82% | 0.39 | 0.91 | 0.54 | 0.61 |
| 74 | 4.06 | Br 74% | 0.40 | 1.08 | 0.63 | 0.71 |
| 75 | 4.12 | Br 80% | 0.41 | 0.81 | 0.54 | 0.59 |
| 76 | 4.15 | Br 83% | 0.38 | 0.68 | 0.64 | 0.57 |
| 77 | 4.16 | Br 80% | 0.16 | 0.73 | 0.40 | 0.43 |
| 78 | 4.24 | Br 71% | 0.78 | 0.69 | 0.41 | 0.63 |
| 79 | 4.29 | Br 75% | 0.52 | 0.84 | 0.47 | 0.61 |
| 80 | 4.34 | Br 69% | 0.66 | 0.53 | 0.43 | 0.54 |
| 81 | 4.39 | Br 86% | −0.29 | 1.14 | 0.49 | 0.44 |
| 82 | 4.46 | Br 86% | 0.54 | 0.66 | 0.32 | 0.51 |
| 83 | 4.50 | Br 96% | 1.12 | 0.48 | 0.25 | 0.62 |
| 84 | 4.54 | Br 95% | 1.00 | 0.57 | 0.32 | 0.63 |
| 85 | 4.56 | Br 96% | 0.92 | 0.68 | 0.31 | 0.64 |
| 86 | 4.60 | Br 91% | 0.78 | 0.62 | 0.31 | 0.57 |
| 87 | 4.65 | Br 86% | −0.29 | 1.04 | 0.44 | 0.40 |
| 88 | 4.70 | Br 97% | 1.31 | 0.45 | 0.28 | 0.68 |
| 89 | 4.74 | Br 96% | 1.24 | 0.48 | 0.28 | 0.67 |
| 90 | 4.78 | Br 90% | 1.02 | 0.46 | 0.30 | 0.59 |
| 91 | 5.13 | Br 93% | 0.85 | 0.29 | 0.18 | 0.44 |
| 92 | 5.19 | Br 93% | 0.72 | 0.30 | 0.23 | 0.42 |
| 93 | 5.20 | Br 92% | 0.86 | 0.25 | 0.22 | 0.44 |
| 94 | 5.22 | Br 93% | 0.87 | 0.39 | 0.27 | 0.51 |
| 95 | 5.25 | Br 92% | 0.80 | 0.37 | 0.26 | 0.48 |
| 96 | 5.34 | Br 80% | 1.41 | 0.13 | 0.12 | 0.55 |
| 97 | 5.37 | Br 76% | 1.48 | 0.08 | 0.14 | 0.57 |
| 98 | 5.46 | Cu 48% | 2.21 | 0.00 | −0.13 | 0.69 |
| 99 | 5.52 | Br 65% | 0.82 | 0.15 | 0.03 | 0.33 |
| 100 | 5.58 | Cu 55% | 0.63 | 0.97 | 0.20 | 0.60 |
| 101 | 5.61 | Br 56% | 1.08 | 0.65 | 0.26 | 0.66 |
| 102 | 5.64 | Br 54% | 0.47 | 0.33 | 0.04 | 0.28 |
| 103 | 5.73 | Br 39% | 1.33 | 0.20 | 0.01 | 0.51 |
| 104 | 5.78 | Br 46% | 1.16 | 0.42 | 0.16 | 0.58 |
| 105 | 5.81 | Cu 61% | 1.85 | 0.02 | −0.14 | 0.58 |
| 106 | 5.89 | Cu 57% | 0.59 | 0.74 | 0.18 | 0.51 |
| 107 | 5.98 | Br 41% | 0.40 | 0.56 | 0.21 | 0.39 |
| 108 | 6.05 | Cu 58% | 0.55 | 0.67 | 0.16 | 0.46 |
| 109 | 6.89 | Cr 85% | 0.17 | 0.85 | 1.04 | 0.69 |
| 110 | 7.53 | Cr 78% | 0.08 | 0.62 | 0.56 | 0.42 |
| 111 | 7.63 | Cr 78% | 0.03 | 0.55 | 0.39 | 0.32 |
| 112 | 7.67 | Cr 78% | 0.40 | 0.47 | 0.32 | 0.40 |
| 113 | 7.68 | Cr 77% | 0.91 | 0.34 | 0.19 | 0.48 |
| 114 | 7.74 | Cr 77% | 0.30 | 0.48 | 0.33 | 0.37 |
| 115 | 7.77 | Cr 78% | 0.80 | 0.32 | 0.18 | 0.44 |
| 116 | 7.81 | Cr 77% | 1.10 | 0.29 | 0.25 | 0.55 |
| 117 | 7.87 | Cr 77% | 1.15 | 0.32 | 0.14 | 0.54 |
| 118 | 7.98 | Cr 77% | 1.12 | 0.29 | 0.18 | 0.53 |
| 119 | 8.01 | Cr 76% | 1.17 | 0.27 | 0.19 | 0.55 |
| 120 | 8.27 | Cr 78% | 0.15 | 0.58 | 0.13 | 0.29 |
| 121 | 8.57 | Cr 81% | 1.03 | 0.24 | 0.05 | 0.44 |
| 122 | 8.66 | Cr 79% | 1.04 | 0.13 | 0.09 | 0.42 |
| 123 | 8.68 | Cr 82% | 1.01 | 0.26 | 0.14 | 0.47 |
| 124 | 8.75 | Cr 82% | 1.02 | 0.26 | 0.15 | 0.48 |
| 125 | 8.75 | Cr 78% | 1.02 | 0.26 | 0.15 | 0.48 |
| 126 | 8.86 | Cr 77% | 1.06 | 0.26 | 0.14 | 0.49 |

Over the whole mesh, with the branches numbered by frequency at each wave vector:

| Branch | Range (THz) | Mean γ | Its standard deviation | Heat capacity at 300 K (k) | Mostly |
| --- | --- | --- | --- | --- | --- |
| 1 | 0.12 to 0.84 | 3.08 | 0.60 | 0.999 | Br 55% |
| 2 | 0.18 to 0.91 | 2.89 | 0.66 | 0.999 | Br 56% |
| 3 | 0.26 to 0.98 | 3.30 | 0.87 | 0.999 | Br 55% |
| 4 | 0.73 to 1.10 | 3.32 | 0.82 | 0.998 | Br 54% |
| 5 | 0.80 to 1.13 | 3.04 | 0.74 | 0.998 | Br 53% |
| 6 | 0.92 to 1.17 | 2.98 | 0.72 | 0.998 | Br 52% |
| 7 | 1.02 to 1.20 | 2.85 | 0.61 | 0.997 | Br 50% |
| 8 | 1.08 to 1.25 | 2.70 | 0.54 | 0.997 | Br 48% |
| 9 | 1.16 to 1.32 | 2.40 | 0.31 | 0.997 | Br 47% |
| 10 | 1.20 to 1.37 | 2.24 | 0.28 | 0.996 | Br 46% |
| 11 | 1.25 to 1.46 | 2.07 | 0.25 | 0.996 | Br 48% |
| 12 | 1.33 to 1.51 | 1.94 | 0.26 | 0.996 | Br 52% |
| 13 | 1.40 to 1.59 | 1.89 | 0.25 | 0.995 | Br 52% |
| 14 | 1.47 to 1.63 | 1.91 | 0.30 | 0.995 | Br 52% |
| 15 | 1.56 to 1.69 | 1.94 | 0.27 | 0.994 | Br 48% |
| 16 | 1.60 to 1.74 | 1.83 | 0.41 | 0.994 | Br 54% |
| 17 | 1.66 to 1.80 | 1.47 | 0.31 | 0.994 | Br 52% |
| 18 | 1.76 to 1.84 | 1.50 | 0.27 | 0.993 | Br 52% |
| 19 | 1.80 to 1.88 | 1.65 | 0.22 | 0.993 | Br 51% |
| 20 | 1.85 to 1.91 | 1.62 | 0.26 | 0.993 | Br 50% |
| 21 | 1.87 to 1.95 | 1.45 | 0.21 | 0.992 | Br 47% |
| 22 | 1.90 to 1.98 | 1.51 | 0.18 | 0.992 | Br 50% |
| 23 | 1.95 to 2.02 | 1.32 | 0.14 | 0.992 | Br 48% |
| 24 | 1.99 to 2.07 | 1.32 | 0.14 | 0.991 | Br 48% |
| 25 | 2.03 to 2.09 | 1.34 | 0.18 | 0.991 | Br 48% |
| 26 | 2.06 to 2.12 | 1.34 | 0.18 | 0.991 | Br 51% |
| 27 | 2.09 to 2.15 | 1.28 | 0.14 | 0.990 | Br 49% |
| 28 | 2.13 to 2.19 | 1.24 | 0.15 | 0.990 | Br 47% |
| 29 | 2.16 to 2.24 | 1.11 | 0.13 | 0.990 | Br 46% |
| 30 | 2.21 to 2.27 | 1.19 | 0.15 | 0.989 | Br 50% |
| 31 | 2.23 to 2.30 | 1.23 | 0.15 | 0.989 | Br 54% |
| 32 | 2.29 to 2.35 | 1.14 | 0.15 | 0.989 | Br 54% |
| 33 | 2.33 to 2.39 | 1.12 | 0.12 | 0.988 | Br 55% |
| 34 | 2.36 to 2.42 | 1.01 | 0.12 | 0.988 | Br 52% |
| 35 | 2.39 to 2.44 | 1.03 | 0.11 | 0.988 | Br 58% |
| 36 | 2.42 to 2.49 | 1.02 | 0.08 | 0.987 | Br 60% |
| 37 | 2.45 to 2.56 | 1.02 | 0.09 | 0.987 | Br 63% |
| 38 | 2.48 to 2.60 | 1.01 | 0.09 | 0.986 | Br 68% |
| 39 | 2.51 to 2.64 | 1.05 | 0.10 | 0.986 | Br 67% |
| 40 | 2.54 to 2.66 | 1.00 | 0.08 | 0.985 | Br 65% |
| 41 | 2.63 to 2.72 | 0.89 | 0.12 | 0.985 | Br 68% |
| 42 | 2.67 to 2.75 | 0.97 | 0.11 | 0.984 | Br 69% |
| 43 | 2.70 to 2.78 | 1.00 | 0.10 | 0.984 | Br 71% |
| 44 | 2.75 to 2.82 | 0.97 | 0.11 | 0.984 | Br 74% |
| 45 | 2.79 to 2.86 | 0.93 | 0.10 | 0.983 | Br 72% |
| 46 | 2.81 to 2.89 | 0.90 | 0.06 | 0.983 | Br 74% |
| 47 | 2.86 to 2.93 | 0.87 | 0.10 | 0.982 | Br 72% |
| 48 | 2.90 to 2.97 | 0.90 | 0.10 | 0.982 | Br 70% |
| 49 | 2.94 to 3.00 | 0.94 | 0.09 | 0.981 | Br 73% |
| 50 | 2.98 to 3.06 | 0.88 | 0.10 | 0.981 | Br 69% |
| 51 | 3.00 to 3.08 | 0.84 | 0.10 | 0.980 | Br 70% |
| 52 | 3.05 to 3.11 | 0.83 | 0.10 | 0.980 | Br 67% |
| 53 | 3.08 to 3.15 | 0.84 | 0.09 | 0.980 | Br 66% |
| 54 | 3.11 to 3.18 | 0.80 | 0.07 | 0.979 | Br 67% |
| 55 | 3.16 to 3.22 | 0.80 | 0.07 | 0.979 | Br 67% |
| 56 | 3.19 to 3.26 | 0.71 | 0.10 | 0.978 | Br 65% |
| 57 | 3.22 to 3.29 | 0.75 | 0.08 | 0.978 | Br 68% |
| 58 | 3.25 to 3.32 | 0.73 | 0.06 | 0.977 | Br 65% |
| 59 | 3.28 to 3.34 | 0.74 | 0.07 | 0.977 | Br 63% |
| 60 | 3.33 to 3.38 | 0.78 | 0.05 | 0.976 | Br 65% |
| 61 | 3.37 to 3.42 | 0.82 | 0.06 | 0.976 | Br 60% |
| 62 | 3.41 to 3.48 | 0.72 | 0.07 | 0.975 | Br 61% |
| 63 | 3.46 to 3.54 | 0.69 | 0.04 | 0.974 | Br 66% |
| 64 | 3.49 to 3.57 | 0.65 | 0.05 | 0.974 | Br 70% |
| 65 | 3.53 to 3.61 | 0.69 | 0.04 | 0.973 | Br 66% |
| 66 | 3.61 to 3.68 | 0.70 | 0.04 | 0.972 | Br 72% |
| 67 | 3.65 to 3.72 | 0.70 | 0.06 | 0.971 | Br 69% |
| 68 | 3.73 to 3.79 | 0.59 | 0.07 | 0.970 | Br 74% |
| 69 | 3.77 to 3.84 | 0.57 | 0.08 | 0.970 | Br 72% |
| 70 | 3.79 to 3.93 | 0.51 | 0.07 | 0.969 | Br 74% |
| 71 | 3.89 to 3.95 | 0.56 | 0.03 | 0.968 | Br 74% |
| 72 | 3.95 to 4.01 | 0.61 | 0.06 | 0.967 | Br 75% |
| 73 | 4.02 to 4.06 | 0.63 | 0.06 | 0.966 | Br 79% |
| 74 | 4.06 to 4.10 | 0.53 | 0.12 | 0.965 | Br 81% |
| 75 | 4.09 to 4.13 | 0.54 | 0.04 | 0.965 | Br 79% |
| 76 | 4.13 to 4.18 | 0.53 | 0.04 | 0.964 | Br 80% |
| 77 | 4.17 to 4.23 | 0.52 | 0.05 | 0.963 | Br 76% |
| 78 | 4.24 to 4.28 | 0.62 | 0.03 | 0.962 | Br 74% |
| 79 | 4.28 to 4.31 | 0.60 | 0.03 | 0.962 | Br 75% |
| 80 | 4.32 to 4.34 | 0.56 | 0.02 | 0.961 | Br 69% |
| 81 | 4.39 to 4.40 | 0.48 | 0.02 | 0.960 | Br 87% |
| 82 | 4.45 to 4.48 | 0.55 | 0.05 | 0.959 | Br 86% |
| 83 | 4.50 to 4.51 | 0.63 | 0.02 | 0.958 | Br 95% |
| 84 | 4.54 to 4.55 | 0.59 | 0.03 | 0.957 | Br 95% |
| 85 | 4.56 to 4.58 | 0.60 | 0.03 | 0.957 | Br 93% |
| 86 | 4.59 to 4.61 | 0.60 | 0.02 | 0.956 | Br 92% |
| 87 | 4.64 to 4.66 | 0.46 | 0.03 | 0.955 | Br 88% |
| 88 | 4.68 to 4.71 | 0.65 | 0.01 | 0.954 | Br 96% |
| 89 | 4.73 to 4.75 | 0.62 | 0.03 | 0.953 | Br 95% |
| 90 | 4.75 to 4.80 | 0.63 | 0.02 | 0.953 | Br 93% |
| 91 | 5.13 to 5.14 | 0.45 | 0.01 | 0.946 | Br 93% |
| 92 | 5.19 to 5.20 | 0.44 | 0.01 | 0.944 | Br 93% |
| 93 | 5.20 to 5.21 | 0.47 | 0.02 | 0.944 | Br 93% |
| 94 | 5.21 to 5.22 | 0.47 | 0.02 | 0.944 | Br 91% |
| 95 | 5.24 to 5.25 | 0.44 | 0.02 | 0.943 | Br 93% |
| 96 | 5.33 to 5.36 | 0.52 | 0.02 | 0.941 | Br 87% |
| 97 | 5.36 to 5.38 | 0.59 | 0.02 | 0.941 | Br 66% |
| 98 | 5.46 to 5.48 | 0.69 | 0.03 | 0.939 | Cu 46% |
| 99 | 5.51 to 5.56 | 0.32 | 0.02 | 0.937 | Br 62% |
| 100 | 5.58 to 5.60 | 0.57 | 0.02 | 0.936 | Cu 52% |
| 101 | 5.60 to 5.63 | 0.63 | 0.05 | 0.935 | Br 56% |
| 102 | 5.64 to 5.67 | 0.42 | 0.04 | 0.934 | Br 50% |
| 103 | 5.69 to 5.76 | 0.55 | 0.04 | 0.933 | Br 46% |
| 104 | 5.76 to 5.84 | 0.50 | 0.04 | 0.931 | Br 37% |
| 105 | 5.80 to 5.87 | 0.58 | 0.01 | 0.930 | Cu 60% |
| 106 | 5.89 to 5.96 | 0.46 | 0.05 | 0.928 | Cu 45% |
| 107 | 5.96 to 6.02 | 0.40 | 0.03 | 0.927 | Br 35% |
| 108 | 6.04 to 6.09 | 0.42 | 0.02 | 0.925 | Cu 53% |
| 109 | 6.89 to 6.92 | 0.69 | 0.00 | 0.904 | Cr 85% |
| 110 | 7.51 to 7.59 | 0.43 | 0.02 | 0.887 | Cr 79% |
| 111 | 7.56 to 7.63 | 0.40 | 0.03 | 0.885 | Cr 79% |
| 112 | 7.64 to 7.68 | 0.33 | 0.03 | 0.884 | Cr 78% |
| 113 | 7.68 to 7.72 | 0.47 | 0.02 | 0.883 | Cr 77% |
| 114 | 7.73 to 7.78 | 0.38 | 0.05 | 0.881 | Cr 77% |
| 115 | 7.77 to 7.83 | 0.46 | 0.03 | 0.880 | Cr 77% |
| 116 | 7.81 to 7.94 | 0.51 | 0.02 | 0.878 | Cr 77% |
| 117 | 7.86 to 8.02 | 0.49 | 0.02 | 0.876 | Cr 77% |
| 118 | 7.92 to 8.11 | 0.51 | 0.02 | 0.873 | Cr 77% |
| 119 | 8.00 to 8.32 | 0.48 | 0.06 | 0.869 | Cr 77% |
| 120 | 8.27 to 8.37 | 0.30 | 0.03 | 0.865 | Cr 78% |
| 121 | 8.53 to 8.59 | 0.44 | 0.00 | 0.857 | Cr 81% |
| 122 | 8.60 to 8.66 | 0.44 | 0.01 | 0.855 | Cr 80% |
| 123 | 8.62 to 8.69 | 0.45 | 0.01 | 0.854 | Cr 81% |
| 124 | 8.69 to 8.76 | 0.50 | 0.01 | 0.852 | Cr 83% |
| 125 | 8.72 to 8.79 | 0.46 | 0.01 | 0.851 | Cr 78% |
| 126 | 8.80 to 8.95 | 0.49 | 0.01 | 0.848 | Cr 77% |

#### Expansion to first order

Warming at a fixed cell builds up a thermal pressure, positive in compression, whose slope with temperature is Σ c·γᵢ/V over the modes, where c is a mode's heat capacity. Letting the cell yield turns that into α = S·Σ c·γ/V. At 300 K, Cv = 2.8759 k per atom and V = 26.772 Å³ per atom, so Cv/V = 1.4831 MPa/K.

| Direction | γ, weighted by heat capacity | Thermal pressure's slope (MPa/K) | α (10⁻⁶/K) |
| --- | --- | --- | --- |
| xx | 1.169 | 1.733 | 18.09 |
| yy | 0.991 | 1.470 | 23.04 |
| zz | 0.813 | 1.206 | 30.06 |
| yz | −0.200 | −0.296 | 2.45 |
| xz | −0.010 | −0.015 | 1.49 |
| xy | −0.054 | −0.081 | −15.21 |

The first three add up to a volume coefficient of 71.2×10⁻⁶/K, and the shears are engineering strains. The tensor's principal values are 12.5, 28.4, 30.3×10⁻⁶/K. Zero-point motion alone swells the static cell by 0.45% in volume. The heat capacity at constant pressure adds T·V·α·C·α, which is 0.0593 k per atom at 300 K.

| T (K) | γ = αBV/Cv | α along a (10⁻⁶/K) | along b | along c | α volume | Volume over the static one (%) | Cp (J/(K mol of atoms)) |
| --- | --- | --- | --- | --- | --- | --- | --- |
| 30 | 1.672 | 6.37 | 11.15 | 9.75 | 31.54 | 0.492 | 5.440 |
| 40 | 1.413 | 8.57 | 14.29 | 12.81 | 40.33 | 0.528 | 8.236 |
| 50 | 1.261 | 10.27 | 16.61 | 15.13 | 46.83 | 0.572 | 10.729 |
| 75 | 1.068 | 13.13 | 20.20 | 18.78 | 56.89 | 0.703 | 15.417 |
| 100 | 0.981 | 14.84 | 22.08 | 20.73 | 62.26 | 0.852 | 18.395 |
| 125 | 0.935 | 15.91 | 23.15 | 21.88 | 65.38 | 1.012 | 20.305 |
| 150 | 0.908 | 16.62 | 23.80 | 22.59 | 67.32 | 1.178 | 21.572 |
| 200 | 0.879 | 17.43 | 24.51 | 23.39 | 69.48 | 1.521 | 23.071 |
| 250 | 0.865 | 17.85 | 24.86 | 23.79 | 70.57 | 1.871 | 23.893 |
| 300 | 0.857 | 18.09 | 25.06 | 24.02 | 71.18 | 2.226 | 24.405 |
| 350 | 0.852 | 18.24 | 25.18 | 24.17 | 71.57 | 2.583 | 24.757 |
| 400 | 0.849 | 18.35 | 25.26 | 24.26 | 71.82 | 2.941 | 25.020 |
| 450 | 0.847 | 18.42 | 25.32 | 24.33 | 72.00 | 3.301 | 25.229 |
| 500 | 0.845 | 18.47 | 25.36 | 24.37 | 72.12 | 3.661 | 25.404 |
| 600 | 0.843 | 18.53 | 25.41 | 24.44 | 72.29 | 4.383 | 25.694 |
| 700 | 0.842 | 18.58 | 25.44 | 24.47 | 72.39 | 5.107 | 25.938 |

Under 30 K the mesh is too coarse for the few modes that count. By 800 K the strain from warming has passed 1.7% in the mean or 3% in one direction, and a theory of first order gives no value.

#### The quasi-harmonic approximation over volume

At each of these volumes the cell's shape and the atoms were relaxed in the static potential, and the phonons were calculated again. Energies are in meV per atom, the static one being measured from the static minimum.

| Change (%) | Volume (Å³/atom) | Static energy | Static pressure (GPa) | Lowest mode (THz) | Mean (THz) | Phonons' free energy at 0 K | 300 K | 600 K | 900 K | In the fit |
| --- | --- | --- | --- | --- | --- | --- | --- | --- | --- | --- |
| −3.5 | 25.835 | 2.08 | 0.757 | 0.15 | 4.062 | 25.20 | −43.56 | −197.24 | −390.92 | yes |
| −2.0 | 26.236 | 0.64 | 0.399 | 0.13 | 4.022 | 24.95 | −44.67 | −199.41 | −394.17 | yes |
| −1.0 | 26.504 | 0.15 | 0.189 | 0.13 | 3.997 | 24.80 | −45.38 | −200.80 | −396.24 | yes |
| 0.0 | 26.772 | 0.00 | 0.000 | 0.12 | 3.975 | 24.66 | −46.05 | −202.13 | −398.24 | yes |
| 1.0 | 27.040 | 0.14 | −0.169 | 0.12 | 3.954 | 24.53 | −46.71 | −203.41 | −400.16 | yes |
| 2.0 | 27.307 | 0.55 | −0.318 | 0.11 | 3.935 | 24.41 | −47.33 | −204.64 | −401.99 | yes |
| 3.5 | 27.709 | 1.60 | −0.510 | 0.10 | 3.910 | 24.25 | −48.20 | −206.36 | −404.57 | yes |
| 5.0 | 28.110 | 3.08 | −0.664 | 0.09 | 3.888 | 24.12 | −48.99 | −207.91 | −406.88 | yes |
| 7.0 | 28.646 | 5.57 | −0.818 | 0.08 | 3.866 | 23.98 | −49.96 | −209.83 | −409.76 | yes |
| 9.5 | 29.315 | 9.27 | −0.940 | 0.07 | 3.847 | 23.87 | −50.97 | −211.84 | −412.75 | yes |

The static energy is fitted by a third-order Birch–Murnaghan curve, which gives the calculated pressures within 0.01 GPa, and the phonons' free energy by a parabola, which misses it at 300 K by at most 0.010 meV per atom. Their sum F is least at the equilibrium volume. There B = V·∂²F/∂V², α = (∂s/∂V)/B with s the entropy, and Cp = Cv + T·V·B·α².

| T (K) | Volume (Å³/atom) | B (GPa) | α volume (10⁻⁶/K) | The same to first order | Cp (J/(K mol of atoms)) |
| --- | --- | --- | --- | --- | --- |
| 0 | 26.8885 | 17.7 | 0.0 | 0.0 | 0.000 |
| 50 | 26.9216 | 17.4 | 47.2 | 46.8 | 10.769 |
| 75 | 26.9572 | 17.2 | 57.4 | 56.9 | 15.448 |
| 100 | 26.9973 | 17.1 | 62.9 | 62.3 | 18.416 |
| 125 | 27.0416 | 16.9 | 66.2 | 65.4 | 20.316 |
| 150 | 27.0869 | 16.7 | 68.3 | 67.3 | 21.572 |
| 200 | 27.1817 | 16.3 | 70.7 | 69.5 | 23.050 |
| 250 | 27.2783 | 16.0 | 72.1 | 70.6 | 23.850 |
| 300 | 27.3775 | 15.6 | 72.8 | 71.2 | 24.338 |
| 350 | 27.4775 | 15.3 | 73.3 | 71.6 | 24.666 |
| 400 | 27.5793 | 15.0 | 73.6 | 71.8 | 24.902 |
| 450 | 27.6811 | 14.7 | 73.7 | 72.0 | 25.082 |
| 500 | 27.7829 | 14.5 | 73.6 | 72.1 | 25.224 |
| 600 | 27.9874 | 14.0 | 73.2 | 72.3 | 25.438 |
| 700 | 28.1919 | 13.5 | 72.3 | 72.4 | 25.590 |
| 800 | 28.3946 | 13.2 | 70.9 | none | 25.700 |
| 900 | 28.5947 | 12.9 | 69.1 | none | 25.778 |
| 1000 | 28.7896 | 12.7 | 66.8 | none | 25.828 |

#### Error bars

The first-order calculation was repeated with a supercell of 672 atoms, a mesh of 6×4×6 and strains of ±1.0%. Its lowest mode is 0.16 THz. At 300 K the two runs give the following.

| Run | α along a (10⁻⁶/K) | along b | along c | α volume | γ = αBV/Cv | Static B (GPa) | Cp (J/(K mol of atoms)) | Entropy (J/(K mol of atoms)) |
| --- | --- | --- | --- | --- | --- | --- | --- | --- |
| Main | 18.09 | 25.06 | 24.02 | 71.18 | 0.86 | 17.86 | 24.40 | 40.82 |
| Repeated | 17.84 | 24.87 | 24.02 | 70.85 | 0.85 | 17.90 | 24.40 | 40.82 |

The fit over volume was repeated without an outer volume.

| Fit | B (GPa) | α volume (10⁻⁶/K) |
| --- | --- | --- |
| All volumes | 15.65 | 72.84 |
| Without the smallest | 15.73 | 72.65 |
| Without the largest | 15.64 | 72.98 |

| Value | Source | Arithmetic | Change |
| --- | --- | --- | --- |
| Volume expansion, first order (10⁻⁶/K) | supercell, mesh and strain | 70.85 − 71.18 | −0.33 |
| Volume expansion, first order (10⁻⁶/K) | the two theories | 72.84 − 71.18 | 1.66 |
| Volume expansion, quasi-harmonic over volume (10⁻⁶/K) | the two theories | 71.18 − 72.84 | −1.66 |
| Volume expansion, quasi-harmonic over volume (10⁻⁶/K) | the fit's range | 72.65 − 72.84 | −0.19 |
| Grüneisen parameter, αBV/Cv | supercell, mesh and strain | 0.85 − 0.86 | −0.01 |
| Grüneisen parameter, αBV/Cv | the two theories | 1.66 × 0.0120, which is BV/Cv in 10⁶ K | 0.02 |
| Cp (J/(K mol of atoms)) | supercell, mesh and strain | 24.40 − 24.40 | 0.00 |
| Cp (J/(K mol of atoms)) | the expansion's bar | 2 × 1.69/71.18 × 0.49, which is Cp − Cv | 0.02 |
| Vibrational entropy (J/(K mol of atoms)) | supercell, mesh and strain | 40.82 − 40.82 | 0.00 |
| Static bulk modulus (GPa) | supercell, mesh and strain | 17.90 − 17.86 | 0.04 |
| Bulk modulus, quasi-harmonic over volume (GPa) | the fit's range | 15.73 − 15.65 | 0.08 |

A value's bar is the root of the sum of the squares of its changes, and at least one in the last place that is printed.

### The polymorph's values

| At 300 K | Value | Error bar | The bar covers | Spread among orderings |
| --- | --- | --- | --- | --- |
| Volume expansion, first order (10⁻⁶/K) | 72.5 | ±6.6 | supercell, mesh and strain; the two theories | 2.4 |
| Volume expansion, quasi-harmonic over volume (10⁻⁶/K) | 70.1 | ±6.7 | the two theories; the fit's range | 5.4 |
| Grüneisen parameter, αBV/Cv | 0.85 | ±0.08 | supercell, mesh and strain; the two theories | 0.02 |
| Cp (J/(K mol of atoms)) | 24.40 | ±0.09 | supercell, mesh and strain; the expansion's bar | 0.02 |
| Vibrational entropy (J/(K mol of atoms)) | 40.89 | ±0.01 | supercell, mesh and strain | 0.08 |
| Static bulk modulus (GPa) | 17.4 | ±0.1 | supercell, mesh and strain | 0.4 |
| Bulk modulus, quasi-harmonic over volume (GPa) | 15.4 | ±0.2 | the fit's range | 0.6 |
| Cp (J/(g K)) | 0.303 | ±0.001 | supercell, mesh and strain; the expansion's bar | 0.000 |
| Debye temperature of the hot limit, from the mean square frequency (K) | 280 | not calculated | nothing | 0 |

The linear expansion of ordering F3-15 at 300 K, to first order and in 10⁻⁶/K, is:

| Run | Along a | Along b | Along c | Least principal value | Middle | Greatest |
| --- | --- | --- | --- | --- | --- | --- |
| Main | 18.0 | 30.9 | 22.6 | 12.0 | 28.5 | 34.2 |
| Repeated with other settings | 17.8 | 30.7 | 22.8 | 11.9 | 28.6 | 33.9 |

As a test, six supercells were drawn from the harmonic phonons' own distribution of displacements, with zero-point motion. This is the rms force that the harmonic constants miss in them, as a share of the whole, at the first of 100, 300 and 600 K where it passes 40%. The test's supercell is smaller than the phonons', and has harmonic constants of its own. A large share need not shift an element's mean frequency much.

| T (K) | All atoms of ordering F3-15 | Cr | Cu | Zn | Br | I |
| --- | --- | --- | --- | --- | --- | --- |
| 300 | 29% | 20% | 42% | 46% | 29% | 24% |
| 600 | 58% | 30% | 52% | 86% | 58% | 32% |

| T (K) | All atoms of ordering F3-262 | I | Br | Zn | Cu | Cr |
| --- | --- | --- | --- | --- | --- | --- |
| 300 | 33% | 29% | 33% | 58% | 41% | 21% |
| 600 | 48% | 32% | 48% | 73% | 69% | 31% |

| T (K) | All atoms of ordering F3-566 | Br | I | Cu | Zn | Cr |
| --- | --- | --- | --- | --- | --- | --- |
| 300 | 35% | 34% | 30% | 43% | 59% | 21% |
| 600 | 55% | 54% | 43% | 59% | 83% | 34% |

| T (K) | All atoms of ordering F3-1 | Cr | Cu | Zn | Br | I |
| --- | --- | --- | --- | --- | --- | --- |
| 300 | 35% | 23% | 37% | 61% | 35% | 22% |
| 600 | 50% | 31% | 62% | 78% | 49% | 31% |

Each error bar is the weighted mean of the orderings' own. No bar covers anharmonicity beyond the quasi-harmonic level or the functional's error. The potential has no spins, so magnetic order, its heat capacity and its coupling to the lattice are left out. In ordering F3-15 58% of the rms force at 600 K isn't harmonic, so its values at that temperature and above are rough. For Zn in ordering F3-15 46% of the rms force isn't harmonic at 300 K, so that element's motion is rough from there. In ordering F3-262 48% of the rms force at 600 K isn't harmonic, so its values at that temperature and above are rough. For Zn in ordering F3-262 58% of the rms force isn't harmonic at 300 K, so that element's motion is rough from there. In ordering F3-566 55% of the rms force at 600 K isn't harmonic, so its values at that temperature and above are rough. For Zn in ordering F3-566 59% of the rms force isn't harmonic at 300 K, so that element's motion is rough from there. In ordering F3-1 50% of the rms force at 600 K isn't harmonic, so its values at that temperature and above are rough. For Zn in ordering F3-1 61% of the rms force isn't harmonic at 300 K, so that element's motion is rough from there. No separate long-range electric term is added to the phonons, so the splitting of longitudinal from transverse optical modes is missing at Γ and rough near it. Values above room temperature assume that the phase survives.

## Thermal conductivity of the lattice of polymorph F3

The phonons here are calculated in the learned interatomic potential that was used for the structure search.

Phonons carry heat in two ways. Each mode travels as a particle until it is scattered, which gives κ = Σ c·v·v·τ/V from its heat capacity c, group velocity v and lifetime τ. Where branches lie closer together than their widths, heat also passes between them like a wave. That second part, the coherence, comes from the terms of the Green–Kubo formula that join two different branches at one wave vector, each weighted by a Lorentzian of their difference in frequency with the sum of their widths. It is negligible in simple crystals, but its share grows with temperature, and it can dominate in large or soft cells. Both need the modes' widths, and so the cubic part of the energy.

Polymorph F3 is an ensemble of orderings. The values are for ordering F3-15 (P1, 42 atoms), ordering F3-262 (P1, 42 atoms), ordering F3-566 (P1, 42 atoms) and ordering F3-1 (P1, 42 atoms), which stand for 46%, 31%, 15% and 8% of its weight at 300 K, each for itself and for any uncalculated orderings that are assigned to it. Its values are their averages with those weights, scaled to add up to one, at every temperature, and a spread is their weighted standard deviation. Each is a periodic ordering, so disorder within a crystal isn't included.

### Ordering F3-15

The structure (42 atoms in the primitive cell) is at rest in the potential, and its harmonic constants come from a supercell of 1680 atoms.

#### How anharmonic it is

Six supercells were drawn at each temperature from the harmonic phonons' own distribution of displacements, with zero-point motion and without modes under 0.3 THz. The measure is the rms of the force that the harmonic constants miss, over the rms of the whole force. The test's supercell is smaller than the phonons', and has harmonic constants of its own. Perturbation theory is taken here to be rough where that passes 0.4.

| T (K) | All atoms | Cr | Cu | Zn | Br | I |
| --- | --- | --- | --- | --- | --- | --- |
| 100 | 0.186 | 0.142 | 0.242 | 0.293 | 0.196 | 0.147 |
| 300 | 0.291 | 0.204 | 0.420 | 0.456 | 0.293 | 0.237 |
| 600 | 0.583 | 0.304 | 0.520 | 0.861 | 0.578 | 0.321 |

#### Third-order force constants

Each atom of the primitive cell was moved by ±0.03 Å along each axis, together with each atom within 6.74 Å of it, in a supercell of 168 atoms. That took 76,104 supercells. From the force F on a third atom, Φ = −[F(+,+) − F(+,−) − F(−,+) + F(−,−)]/(4h²), where h is the step. The constants were kept for the 51,174 ordered sets of three atoms, the first in the primitive cell, that all lie within that range of one another. They should not depend on the order of the three, and averaging over the orders changed them by 0.78%. They should also sum to zero over any one atom, since moving the whole crystal costs nothing. The cut-off breaks that rule slightly, and restoring it changed them by 0.68%.

#### Widths

A mode decays into two others, or merges with one, at a rate given by the golden rule, and its width is that rate over 2π. The sum runs over a mesh of 120 wave vectors, of which 62 are distinct, with tetrahedra for the conservation of energy. Natural isotopes add a width that doesn't depend on temperature. Widths here are full widths in THz, and a lifetime is τ = 1/(2π × width). These are the optical modes at Γ. The rule fails for a mode that is wider than its frequency, and overstates the isotopes' width in a flat branch. No separate long-range electric term is added to the phonons, so the splitting of longitudinal from transverse optical modes is missing at Γ and rough near it.

| Mode | THz | Width at 100 K | 300 K | 600 K | From isotopes | Lifetime at 300 K (ps) |
| --- | --- | --- | --- | --- | --- | --- |
| 4 | 0.82 | 0.0445 | 0.1438 | 0.2898 | 0.0002 | 1.11 |
| 5 | 1.04 | 0.0086 | 0.0281 | 0.0567 | 0.0000 | 5.65 |
| 6 | 1.12 | 0.0128 | 0.0426 | 0.0862 | 0.0001 | 3.72 |
| 7 | 1.17 | 0.0166 | 0.0554 | 0.1120 | 0.0001 | 2.87 |
| 8 | 1.23 | 0.0183 | 0.0606 | 0.1224 | 0.0002 | 2.62 |
| 9 | 1.25 | 0.0407 | 0.1355 | 0.2738 | 0.0002 | 1.17 |
| 10 | 1.29 | 0.0256 | 0.0847 | 0.1712 | 0.0001 | 1.88 |
| 11 | 1.43 | 0.0326 | 0.1066 | 0.2150 | 0.0001 | 1.49 |
| 12 | 1.49 | 0.0221 | 0.0701 | 0.1411 | 0.0001 | 2.27 |
| 13 | 1.54 | 0.0267 | 0.0877 | 0.1770 | 0.0002 | 1.81 |
| 14 | 1.57 | 0.0313 | 0.1047 | 0.2118 | 0.0002 | 1.52 |
| 15 | 1.58 | 0.0212 | 0.0700 | 0.1413 | 0.0002 | 2.27 |
| 16 | 1.64 | 0.0130 | 0.0430 | 0.0869 | 0.0002 | 3.68 |
| 17 | 1.72 | 0.0163 | 0.0535 | 0.1079 | 0.0001 | 2.97 |
| 18 | 1.78 | 0.0132 | 0.0444 | 0.0898 | 0.0001 | 3.58 |
| 19 | 1.79 | 0.0164 | 0.0540 | 0.1091 | 0.0004 | 2.93 |
| 20 | 1.83 | 0.0278 | 0.0882 | 0.1775 | 0.0002 | 1.80 |
| 21 | 1.84 | 0.0218 | 0.0718 | 0.1448 | 0.0004 | 2.21 |
| 22 | 1.90 | 0.0259 | 0.0864 | 0.1748 | 0.0002 | 1.84 |
| 23 | 1.94 | 0.0335 | 0.1105 | 0.2232 | 0.0003 | 1.44 |
| 24 | 2.01 | 0.0226 | 0.0753 | 0.1522 | 0.0004 | 2.10 |
| 25 | 2.05 | 0.0282 | 0.0934 | 0.1886 | 0.0006 | 1.69 |
| 26 | 2.09 | 0.0386 | 0.1268 | 0.2560 | 0.0007 | 1.25 |
| 27 | 2.10 | 0.0432 | 0.1385 | 0.2791 | 0.0007 | 1.14 |
| 28 | 2.13 | 0.0223 | 0.0741 | 0.1498 | 0.0009 | 2.12 |
| 29 | 2.15 | 0.0437 | 0.1445 | 0.2919 | 0.0005 | 1.10 |
| 30 | 2.18 | 0.0410 | 0.1358 | 0.2744 | 0.0002 | 1.17 |
| 31 | 2.23 | 0.0383 | 0.1267 | 0.2560 | 0.0004 | 1.25 |
| 32 | 2.31 | 0.0224 | 0.0724 | 0.1460 | 0.0006 | 2.18 |
| 33 | 2.34 | 0.0615 | 0.1963 | 0.3952 | 0.0002 | 0.810 |
| 34 | 2.37 | 0.0267 | 0.0883 | 0.1784 | 0.0007 | 1.79 |
| 35 | 2.41 | 0.0635 | 0.2048 | 0.4128 | 0.0006 | 0.775 |
| 36 | 2.49 | 0.0254 | 0.0826 | 0.1666 | 0.0006 | 1.91 |
| 37 | 2.53 | 0.0375 | 0.1249 | 0.2525 | 0.0009 | 1.26 |
| 38 | 2.56 | 0.0325 | 0.1075 | 0.2173 | 0.0009 | 1.47 |
| 39 | 2.58 | 0.0348 | 0.1141 | 0.2304 | 0.0004 | 1.39 |
| 40 | 2.62 | 0.0453 | 0.1427 | 0.2870 | 0.0010 | 1.11 |
| 41 | 2.63 | 0.0234 | 0.0771 | 0.1557 | 0.0010 | 2.04 |
| 42 | 2.69 | 0.0380 | 0.1192 | 0.2396 | 0.0003 | 1.33 |
| 43 | 2.71 | 0.0228 | 0.0737 | 0.1486 | 0.0013 | 2.12 |
| 44 | 2.72 | 0.0254 | 0.0837 | 0.1690 | 0.0003 | 1.89 |
| 45 | 2.77 | 0.0375 | 0.1210 | 0.2439 | 0.0004 | 1.31 |
| 46 | 2.84 | 0.0232 | 0.0752 | 0.1518 | 0.0000 | 2.11 |
| 47 | 2.88 | 0.0421 | 0.1330 | 0.2676 | 0.0023 | 1.18 |
| 48 | 2.89 | 0.0394 | 0.1250 | 0.2515 | 0.0002 | 1.27 |
| 49 | 2.93 | 0.0443 | 0.1386 | 0.2785 | 0.0010 | 1.14 |
| 50 | 3.01 | 0.0466 | 0.1477 | 0.2972 | 0.0004 | 1.07 |
| 51 | 3.03 | 0.0559 | 0.1763 | 0.3545 | 0.0014 | 0.895 |
| 52 | 3.06 | 0.0507 | 0.1562 | 0.3134 | 0.0016 | 1.01 |
| 53 | 3.13 | 0.0249 | 0.0776 | 0.1559 | 0.0009 | 2.03 |
| 54 | 3.16 | 0.0427 | 0.1372 | 0.2765 | 0.0009 | 1.15 |
| 55 | 3.17 | 0.0431 | 0.1320 | 0.2646 | 0.0016 | 1.19 |
| 56 | 3.27 | 0.0400 | 0.1272 | 0.2562 | 0.0008 | 1.24 |
| 57 | 3.29 | 0.0257 | 0.0806 | 0.1622 | 0.0009 | 1.95 |
| 58 | 3.33 | 0.0534 | 0.1650 | 0.3313 | 0.0011 | 0.958 |
| 59 | 3.37 | 0.0308 | 0.1000 | 0.2020 | 0.0008 | 1.58 |
| 60 | 3.37 | 0.0405 | 0.1293 | 0.2606 | 0.0006 | 1.23 |
| 61 | 3.43 | 0.0515 | 0.1583 | 0.3177 | 0.0023 | 0.991 |
| 62 | 3.48 | 0.0341 | 0.1100 | 0.2220 | 0.0014 | 1.43 |
| 63 | 3.51 | 0.0732 | 0.2225 | 0.4460 | 0.0002 | 0.715 |
| 64 | 3.57 | 0.0654 | 0.2019 | 0.4054 | 0.0022 | 0.780 |
| 65 | 3.62 | 0.0357 | 0.1107 | 0.2225 | 0.0004 | 1.43 |
| 66 | 3.64 | 0.0520 | 0.1571 | 0.3147 | 0.0010 | 1.01 |
| 67 | 3.68 | 0.0352 | 0.1071 | 0.2147 | 0.0007 | 1.48 |
| 68 | 3.70 | 0.0550 | 0.1664 | 0.3333 | 0.0015 | 0.948 |
| 69 | 3.82 | 0.0330 | 0.1022 | 0.2055 | 0.0008 | 1.54 |
| 70 | 3.83 | 0.0586 | 0.1821 | 0.3660 | 0.0005 | 0.872 |
| 71 | 3.86 | 0.0812 | 0.2488 | 0.4992 | 0.0007 | 0.638 |
| 72 | 4.00 | 0.1110 | 0.3341 | 0.6692 | 0.0033 | 0.472 |
| 73 | 4.01 | 0.0910 | 0.2703 | 0.5408 | 0.0032 | 0.582 |
| 74 | 4.04 | 0.0496 | 0.1516 | 0.3042 | 0.0012 | 1.04 |
| 75 | 4.11 | 0.0644 | 0.1931 | 0.3866 | 0.0089 | 0.788 |
| 76 | 4.15 | 0.1050 | 0.3062 | 0.6111 | 0.0089 | 0.505 |
| 77 | 4.17 | 0.0745 | 0.2205 | 0.4406 | 0.0000 | 0.722 |
| 78 | 4.24 | 0.0559 | 0.1634 | 0.3261 | 0.0126 | 0.904 |
| 79 | 4.31 | 0.0699 | 0.2004 | 0.3991 | 0.0156 | 0.737 |
| 80 | 4.33 | 0.0419 | 0.1247 | 0.2495 | 0.0013 | 1.26 |
| 81 | 4.44 | 0.0486 | 0.1443 | 0.2887 | 0.0427 | 0.851 |
| 82 | 4.48 | 0.1807 | 0.5116 | 1.0175 | 0.0348 | 0.291 |
| 83 | 4.53 | 0.0327 | 0.1009 | 0.2028 | 0.0010 | 1.56 |
| 84 | 4.55 | 0.0561 | 0.1660 | 0.3319 | 0.0081 | 0.914 |
| 85 | 4.57 | 0.0197 | 0.0624 | 0.1259 | 0.0321 | 1.68 |
| 86 | 4.61 | 0.0328 | 0.0976 | 0.1953 | 0.0602 | 1.01 |
| 87 | 4.66 | 0.1363 | 0.3999 | 0.7984 | 0.0078 | 0.390 |
| 88 | 4.70 | 0.0343 | 0.1067 | 0.2148 | 0.0084 | 1.38 |
| 89 | 4.75 | 0.0400 | 0.1219 | 0.2447 | 0.0211 | 1.11 |
| 90 | 4.79 | 0.1232 | 0.3686 | 0.7375 | 0.0000 | 0.432 |
| 91 | 5.05 | 0.0261 | 0.0819 | 0.1649 | 0.4972 | 0.275 |
| 92 | 5.12 | 0.1204 | 0.3331 | 0.6610 | 0.4170 | 0.212 |
| 93 | 5.12 | 0.0223 | 0.0691 | 0.1390 | 0.0000 | 2.30 |
| 94 | 5.21 | 0.0313 | 0.0929 | 0.1858 | 0.0604 | 1.04 |
| 95 | 5.25 | 0.0328 | 0.0992 | 0.1990 | 0.0184 | 1.35 |
| 96 | 5.32 | 0.0318 | 0.0963 | 0.1932 | 0.1178 | 0.743 |
| 97 | 5.35 | 0.0937 | 0.2648 | 0.5269 | 0.0376 | 0.526 |
| 98 | 5.39 | 0.0858 | 0.2398 | 0.4766 | 0.0000 | 0.664 |
| 99 | 5.46 | 0.0722 | 0.1994 | 0.3957 | 0.0473 | 0.645 |
| 100 | 5.48 | 0.0585 | 0.1607 | 0.3187 | 0.1437 | 0.523 |
| 101 | 5.58 | 0.1061 | 0.2888 | 0.5720 | 0.1122 | 0.397 |
| 102 | 5.62 | 0.0985 | 0.2728 | 0.5413 | 0.0000 | 0.583 |
| 103 | 5.74 | 0.0740 | 0.2034 | 0.4033 | 0.0922 | 0.538 |
| 104 | 5.76 | 0.0919 | 0.2522 | 0.5000 | 0.0110 | 0.605 |
| 105 | 5.87 | 0.0906 | 0.2518 | 0.4999 | 0.0000 | 0.632 |
| 106 | 5.99 | 0.0724 | 0.1994 | 0.3955 | 0.0000 | 0.798 |
| 107 | 6.07 | 0.0549 | 0.1501 | 0.2974 | 0.2019 | 0.452 |
| 108 | 6.17 | 0.0516 | 0.1407 | 0.2786 | 0.0996 | 0.662 |
| 109 | 6.97 | 0.0436 | 0.1121 | 0.2204 | 0.2220 | 0.476 |
| 110 | 7.52 | 0.0468 | 0.1174 | 0.2302 | 0.0484 | 0.960 |
| 111 | 7.54 | 0.0247 | 0.0652 | 0.1286 | 0.0126 | 2.05 |
| 112 | 7.63 | 0.0622 | 0.1563 | 0.3067 | 0.0938 | 0.636 |
| 113 | 7.71 | 0.0433 | 0.1094 | 0.2147 | 0.0051 | 1.39 |
| 114 | 7.73 | 0.0373 | 0.0979 | 0.1930 | 0.0000 | 1.63 |
| 115 | 7.79 | 0.0379 | 0.0984 | 0.1937 | 0.0000 | 1.62 |
| 116 | 7.84 | 0.0343 | 0.0886 | 0.1743 | 0.0165 | 1.51 |
| 117 | 7.95 | 0.0506 | 0.1292 | 0.2539 | 0.0166 | 1.09 |
| 118 | 7.98 | 0.0309 | 0.0817 | 0.1612 | 0.0208 | 1.55 |
| 119 | 8.03 | 0.0320 | 0.0795 | 0.1557 | 0.0218 | 1.57 |
| 120 | 8.23 | 0.0335 | 0.0809 | 0.1578 | 0.0233 | 1.53 |
| 121 | 8.54 | 0.0203 | 0.0499 | 0.0975 | 0.1068 | 1.02 |
| 122 | 8.66 | 0.0316 | 0.0777 | 0.1519 | 0.0278 | 1.51 |
| 123 | 8.68 | 0.0362 | 0.0893 | 0.1746 | 0.0813 | 0.933 |
| 124 | 8.72 | 0.0375 | 0.0917 | 0.1792 | 0.1457 | 0.670 |
| 125 | 8.78 | 0.0501 | 0.1213 | 0.2367 | 0.0759 | 0.807 |
| 126 | 8.83 | 0.0442 | 0.1080 | 0.2110 | 0.0244 | 1.20 |

Over the whole mesh at 300 K, with the branches numbered by frequency and the means weighted by heat capacity:

| Branch | Mean THz | Heat capacity (kJ/(m³ K)) | Mean speed (km/s) | Mean width (THz) | Particle conductivity (mW/(m K)) |
| --- | --- | --- | --- | --- | --- |
| 1 | 0.57 | 12.2 | 1.076 | 0.0279 | 78.8 |
| 2 | 0.68 | 12.2 | 1.134 | 0.0294 | 75.9 |
| 3 | 0.80 | 12.2 | 0.884 | 0.0566 | 40.3 |
| 4 | 0.91 | 12.3 | 0.792 | 0.0526 | 15.2 |
| 5 | 0.99 | 12.3 | 0.753 | 0.0457 | 16.1 |
| 6 | 1.05 | 12.3 | 0.622 | 0.0460 | 8.6 |
| 7 | 1.12 | 12.3 | 0.609 | 0.0490 | 8.8 |
| 8 | 1.18 | 12.3 | 0.413 | 0.0603 | 3.2 |
| 9 | 1.22 | 12.2 | 0.418 | 0.0694 | 3.2 |
| 10 | 1.27 | 12.2 | 0.430 | 0.0672 | 3.3 |
| 11 | 1.35 | 12.2 | 0.539 | 0.0602 | 5.1 |
| 12 | 1.42 | 12.2 | 0.503 | 0.0650 | 3.9 |
| 13 | 1.47 | 12.2 | 0.412 | 0.0744 | 2.3 |
| 14 | 1.53 | 12.2 | 0.343 | 0.0880 | 1.4 |
| 15 | 1.59 | 12.2 | 0.371 | 0.1113 | 1.1 |
| 16 | 1.64 | 12.2 | 0.371 | 0.1061 | 1.6 |
| 17 | 1.71 | 12.2 | 0.334 | 0.1009 | 1.1 |
| 18 | 1.76 | 12.2 | 0.398 | 0.0706 | 2.5 |
| 19 | 1.81 | 12.2 | 0.311 | 0.0866 | 1.1 |
| 20 | 1.85 | 12.2 | 0.294 | 0.0956 | 0.9 |
| 21 | 1.90 | 12.2 | 0.278 | 0.1001 | 0.7 |
| 22 | 1.94 | 12.2 | 0.227 | 0.0986 | 0.5 |
| 23 | 1.98 | 12.2 | 0.205 | 0.1087 | 0.4 |
| 24 | 2.01 | 12.2 | 0.186 | 0.1095 | 0.3 |
| 25 | 2.05 | 12.2 | 0.225 | 0.0975 | 0.5 |
| 26 | 2.09 | 12.2 | 0.220 | 0.1073 | 0.4 |
| 27 | 2.12 | 12.2 | 0.169 | 0.1028 | 0.2 |
| 28 | 2.16 | 12.2 | 0.146 | 0.0982 | 0.2 |
| 29 | 2.19 | 12.2 | 0.152 | 0.1019 | 0.2 |
| 30 | 2.22 | 12.2 | 0.179 | 0.1063 | 0.3 |
| 31 | 2.26 | 12.2 | 0.145 | 0.1024 | 0.2 |
| 32 | 2.30 | 12.1 | 0.191 | 0.0965 | 0.3 |
| 33 | 2.35 | 12.1 | 0.213 | 0.1048 | 0.4 |
| 34 | 2.38 | 12.1 | 0.171 | 0.1154 | 0.2 |
| 35 | 2.42 | 12.1 | 0.155 | 0.1227 | 0.2 |
| 36 | 2.45 | 12.1 | 0.231 | 0.1143 | 0.4 |
| 37 | 2.48 | 12.1 | 0.202 | 0.1249 | 0.3 |
| 38 | 2.52 | 12.1 | 0.220 | 0.1139 | 0.4 |
| 39 | 2.55 | 12.1 | 0.198 | 0.1181 | 0.3 |
| 40 | 2.58 | 12.1 | 0.173 | 0.1348 | 0.2 |
| 41 | 2.62 | 12.1 | 0.202 | 0.1152 | 0.4 |
| 42 | 2.66 | 12.1 | 0.226 | 0.1107 | 0.5 |
| 43 | 2.70 | 12.1 | 0.146 | 0.1100 | 0.2 |
| 44 | 2.74 | 12.1 | 0.249 | 0.0986 | 0.5 |
| 45 | 2.79 | 12.1 | 0.179 | 0.1048 | 0.3 |
| 46 | 2.83 | 12.1 | 0.124 | 0.0912 | 0.1 |
| 47 | 2.87 | 12.1 | 0.157 | 0.1019 | 0.2 |
| 48 | 2.91 | 12.1 | 0.152 | 0.1153 | 0.2 |
| 49 | 2.94 | 12.1 | 0.156 | 0.1274 | 0.2 |
| 50 | 2.99 | 12.1 | 0.174 | 0.1342 | 0.2 |
| 51 | 3.03 | 12.0 | 0.160 | 0.1368 | 0.2 |
| 52 | 3.07 | 12.0 | 0.174 | 0.1321 | 0.2 |
| 53 | 3.10 | 12.0 | 0.157 | 0.1219 | 0.2 |
| 54 | 3.14 | 12.0 | 0.141 | 0.1295 | 0.2 |
| 55 | 3.17 | 12.0 | 0.103 | 0.1363 | 0.1 |
| 56 | 3.22 | 12.0 | 0.158 | 0.1641 | 0.1 |
| 57 | 3.26 | 12.0 | 0.200 | 0.1358 | 0.3 |
| 58 | 3.31 | 12.0 | 0.183 | 0.1500 | 0.2 |
| 59 | 3.35 | 12.0 | 0.151 | 0.1339 | 0.1 |
| 60 | 3.39 | 12.0 | 0.125 | 0.1427 | 0.1 |
| 61 | 3.43 | 12.0 | 0.110 | 0.1454 | 0.1 |
| 62 | 3.46 | 12.0 | 0.105 | 0.1427 | 0.1 |
| 63 | 3.49 | 12.0 | 0.148 | 0.1552 | 0.1 |
| 64 | 3.55 | 12.0 | 0.198 | 0.1850 | 0.2 |
| 65 | 3.59 | 12.0 | 0.182 | 0.2424 | 0.1 |
| 66 | 3.66 | 11.9 | 0.195 | 0.1477 | 0.2 |
| 67 | 3.71 | 11.9 | 0.199 | 0.1563 | 0.2 |
| 68 | 3.75 | 11.9 | 0.146 | 0.1525 | 0.1 |
| 69 | 3.81 | 11.9 | 0.129 | 0.1422 | 0.1 |
| 70 | 3.87 | 11.9 | 0.148 | 0.1906 | 0.1 |
| 71 | 3.90 | 11.9 | 0.133 | 0.2151 | 0.1 |
| 72 | 4.00 | 11.9 | 0.097 | 0.3354 | 0.0 |
| 73 | 4.04 | 11.9 | 0.123 | 0.2245 | 0.1 |
| 74 | 4.07 | 11.9 | 0.102 | 0.1877 | 0.0 |
| 75 | 4.11 | 11.9 | 0.078 | 0.1770 | 0.0 |
| 76 | 4.15 | 11.8 | 0.087 | 0.2965 | 0.0 |
| 77 | 4.19 | 11.8 | 0.073 | 0.2230 | 0.0 |
| 78 | 4.25 | 11.8 | 0.056 | 0.1762 | 0.0 |
| 79 | 4.31 | 11.8 | 0.079 | 0.1719 | 0.0 |
| 80 | 4.34 | 11.8 | 0.070 | 0.1432 | 0.0 |
| 81 | 4.44 | 11.8 | 0.038 | 0.1679 | 0.0 |
| 82 | 4.48 | 11.8 | 0.053 | 0.3933 | 0.0 |
| 83 | 4.52 | 11.8 | 0.040 | 0.1868 | 0.0 |
| 84 | 4.54 | 11.8 | 0.039 | 0.1963 | 0.0 |
| 85 | 4.57 | 11.8 | 0.042 | 0.1514 | 0.0 |
| 86 | 4.61 | 11.7 | 0.045 | 0.1477 | 0.0 |
| 87 | 4.63 | 11.7 | 0.086 | 0.2342 | 0.0 |
| 88 | 4.70 | 11.7 | 0.138 | 0.2106 | 0.1 |
| 89 | 4.75 | 11.7 | 0.091 | 0.1719 | 0.0 |
| 90 | 4.81 | 11.7 | 0.048 | 0.3681 | 0.0 |
| 91 | 5.05 | 11.6 | 0.007 | 0.5795 | 0.0 |
| 92 | 5.12 | 11.6 | 0.017 | 0.5774 | 0.0 |
| 93 | 5.13 | 11.6 | 0.026 | 0.1539 | 0.0 |
| 94 | 5.22 | 11.6 | 0.023 | 0.1670 | 0.0 |
| 95 | 5.24 | 11.6 | 0.025 | 0.1722 | 0.0 |
| 96 | 5.32 | 11.6 | 0.015 | 0.2051 | 0.0 |
| 97 | 5.35 | 11.6 | 0.049 | 0.2438 | 0.0 |
| 98 | 5.41 | 11.5 | 0.045 | 0.3438 | 0.0 |
| 99 | 5.47 | 11.5 | 0.068 | 0.2879 | 0.0 |
| 100 | 5.49 | 11.5 | 0.053 | 0.2764 | 0.0 |
| 101 | 5.58 | 11.5 | 0.071 | 0.3530 | 0.0 |
| 102 | 5.66 | 11.5 | 0.107 | 0.3445 | 0.0 |
| 103 | 5.75 | 11.5 | 0.037 | 0.3134 | 0.0 |
| 104 | 5.78 | 11.4 | 0.077 | 0.3081 | 0.0 |
| 105 | 5.89 | 11.4 | 0.110 | 0.3118 | 0.0 |
| 106 | 6.02 | 11.4 | 0.091 | 0.2534 | 0.0 |
| 107 | 6.07 | 11.4 | 0.066 | 0.2821 | 0.0 |
| 108 | 6.18 | 11.3 | 0.074 | 0.2122 | 0.0 |
| 109 | 6.98 | 11.1 | 0.045 | 0.4017 | 0.0 |
| 110 | 7.50 | 10.9 | 0.110 | 0.1940 | 0.1 |
| 111 | 7.57 | 10.9 | 0.103 | 0.1645 | 0.1 |
| 112 | 7.62 | 10.9 | 0.102 | 0.2023 | 0.0 |
| 113 | 7.69 | 10.8 | 0.061 | 0.2496 | 0.0 |
| 114 | 7.76 | 10.8 | 0.091 | 0.1454 | 0.0 |
| 115 | 7.84 | 10.8 | 0.197 | 0.1260 | 0.2 |
| 116 | 7.91 | 10.8 | 0.289 | 0.1112 | 0.6 |
| 117 | 7.98 | 10.7 | 0.174 | 0.1230 | 0.2 |
| 118 | 8.04 | 10.7 | 0.213 | 0.1173 | 0.3 |
| 119 | 8.13 | 10.7 | 0.421 | 0.0937 | 1.5 |
| 120 | 8.27 | 10.6 | 0.182 | 0.1538 | 0.2 |
| 121 | 8.52 | 10.5 | 0.090 | 0.1591 | 0.0 |
| 122 | 8.62 | 10.5 | 0.149 | 0.1277 | 0.1 |
| 123 | 8.66 | 10.5 | 0.123 | 0.1415 | 0.1 |
| 124 | 8.71 | 10.5 | 0.091 | 0.1750 | 0.0 |
| 125 | 8.78 | 10.5 | 0.093 | 0.1653 | 0.0 |
| 126 | 8.85 | 10.4 | 0.266 | 0.1257 | 0.4 |

The heat capacity comes to 1.48 MJ/(m³ K), and the last column to 0.291 W/(m K). The mean mode moves at 0.20 km/s and has a width of 0.16 THz, against a mean spacing between branches of 8.94/126 = 0.071 THz. Weighted by the particle conductivity, the median speed is 1.45 km/s, the median lifetime 10 ps and the median mean free path 15 nm.

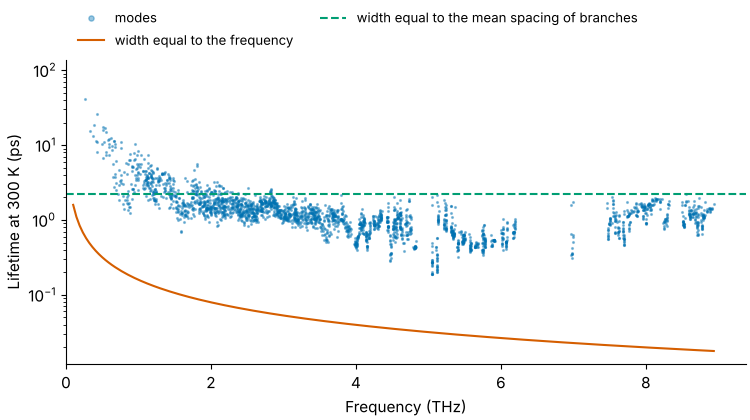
The lifetimes at 300 K of 2,500 modes of ordering F3-15, picked at random from the mesh's distinct wave vectors. Modes below the dashed line overlap their neighbours, as do some above it where branches crowd. Below the solid line a mode would hardly oscillate, and none of those drawn lies there.

#### The conductivity

Conductivities are in W/(m K). x, y and z are the Cartesian axes in which the conventional cell's unit vectors are a = (−1.000, 0.000, 0.001), b = (0.145, 0.386, −0.911), c = (0.385, −0.923, 0.000).

| T (K) | xx | yy | zz | yz | xz | xy | Mean as particles | Mean between branches | Mean in total | Width ÷ frequency, capped at 100%, mean by heat capacity |
| --- | --- | --- | --- | --- | --- | --- | --- | --- | --- | --- |
| 50 | 2.813 | 2.182 | 1.632 | −0.473 | 0.281 | −0.444 | 2.145 | 0.064 | 2.209 | 0.6% |
| 100 | 1.377 | 1.017 | 0.759 | −0.249 | 0.133 | −0.211 | 0.919 | 0.132 | 1.051 | 1.4% |
| 150 | 1.010 | 0.720 | 0.536 | −0.195 | 0.095 | −0.150 | 0.593 | 0.163 | 0.756 | 2.1% |
| 200 | 0.839 | 0.584 | 0.435 | −0.170 | 0.077 | −0.122 | 0.440 | 0.180 | 0.619 | 2.7% |
| 300 | 0.670 | 0.453 | 0.339 | −0.144 | 0.060 | −0.094 | 0.291 | 0.196 | 0.487 | 4.1% |
| 400 | 0.584 | 0.389 | 0.293 | −0.129 | 0.051 | −0.079 | 0.218 | 0.204 | 0.422 | 5.4% |
| 500 | 0.532 | 0.351 | 0.267 | −0.119 | 0.045 | −0.070 | 0.174 | 0.209 | 0.383 | 6.7% |
| 600 | 0.496 | 0.325 | 0.251 | −0.111 | 0.041 | −0.064 | 0.145 | 0.212 | 0.357 | 8.1% |
| 750 | 0.458 | 0.300 | 0.237 | −0.102 | 0.037 | −0.057 | 0.116 | 0.216 | 0.332 | 10.1% |
| 900 | 0.432 | 0.283 | 0.229 | −0.095 | 0.034 | −0.052 | 0.097 | 0.218 | 0.315 | 12.1% |

At 300 K the principal values are 0.241, 0.484 and 0.736, and the terms between branches give 40% of the mean. From 300 to 600 K the mean goes as T to the power −0.45, where particles with a classical heat capacity would give −1. The value at 50 K hangs on few modes, and is the least sure.

With the heat capacity C, the mean conductivity gives the diffusivity κ/C, which sets how fast a change of temperature spreads, and the effusivity √(κC), which sets how much heat a surface takes up.

| T (K) | κ (W/(m K)) | C (MJ/(m³ K)) | Diffusivity (mm²/s) | Effusivity (W √s/(m² K)) |
| --- | --- | --- | --- | --- |
| 100 | 1.05 | 1.13 | 0.926 | 1090 |
| 300 | 0.487 | 1.48 | 0.328 | 850 |
| 600 | 0.357 | 1.53 | 0.233 | 740 |

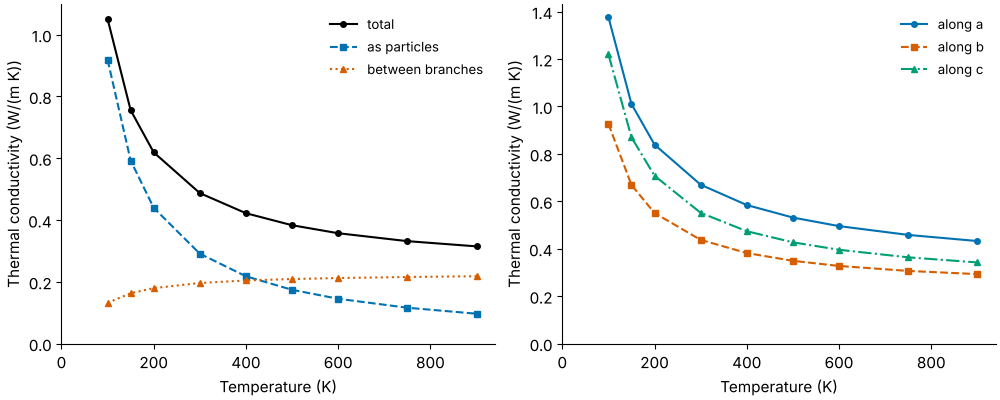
The lattice's thermal conductivity of ordering F3-15, from the first run (on a mesh, with Lorentzian lines), as the mean over directions with its two parts (left), and in total along the conventional cell's axes (right).

#### Which phonons carry it

| Frequency (THz) | Particle conductivity at 300 K (mW/(m K)) |
| --- | --- |
| 0.00 to 0.45 | 74.7 |
| 0.45 to 0.89 | 132.4 |
| 0.89 to 1.34 | 48.2 |
| 1.34 to 1.79 | 16.0 |
| 1.79 to 2.23 | 6.6 |
| 2.23 to 2.68 | 3.8 |
| 2.68 to 3.13 | 2.4 |
| 3.13 to 3.58 | 1.5 |
| 3.58 to 4.02 | 1.0 |
| 4.02 to 4.47 | 0.2 |
| 4.47 to 4.92 | 0.2 |
| 4.92 to 5.36 | 0.0 |
| 5.36 to 5.81 | 0.1 |
| 5.81 to 6.26 | 0.1 |
| 6.26 to 6.70 | 0.0 |
| 6.70 to 7.15 | 0.0 |
| 7.15 to 7.60 | 0.1 |
| 7.60 to 8.04 | 1.2 |
| 8.04 to 8.49 | 1.8 |
| 8.49 to 8.94 | 0.7 |

| Mean free path up to (nm) | Share of the particle conductivity |
| --- | --- |
| 0.12 | 0.3% |
| 0.24 | 1.2% |
| 0.48 | 3.6% |
| 0.96 | 7.1% |
| 1.9 | 12.5% |
| 3.9 | 20.7% |
| 7.7 | 34.2% |
| 15 | 51.0% |
| 31 | 67.3% |
| 62 | 94.0% |

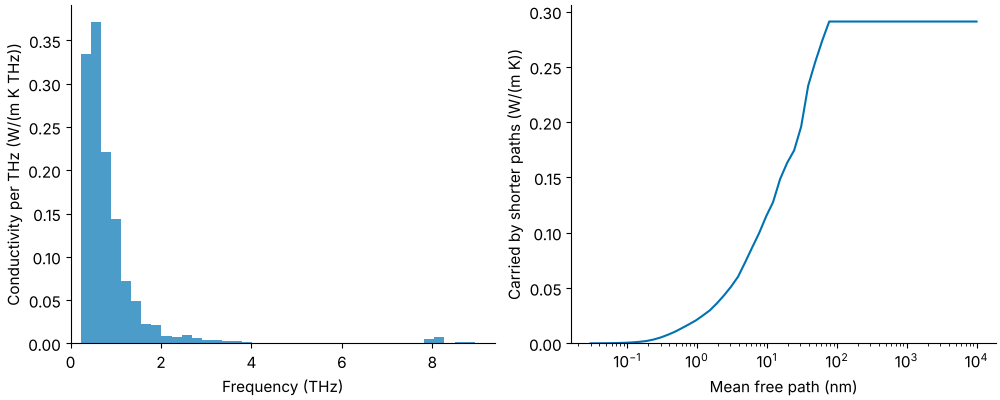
Which phonons of ordering F3-15 carry the particle part of the conductivity at 300 K, by frequency (left) and accumulated over mean free path (right). Half of it comes from under 0.6 THz, and half from paths shorter than 15 nm.

Walls a distance L apart add a rate of about v/L to each mode. This is the mean conductivity with them, taking the terms between branches as unchanged, beside that of an isotopically pure crystal.

| T (K) | Large crystal | L = 10 nm | L = 30 nm | L = 100 nm | L = 1,000 nm | No isotopes |
| --- | --- | --- | --- | --- | --- | --- |
| 100 | 1.05 | 0.369 | 0.530 | 0.734 | 0.991 | 1.06 |
| 300 | 0.487 | 0.329 | 0.387 | 0.440 | 0.481 | 0.488 |
| 600 | 0.357 | 0.297 | 0.324 | 0.344 | 0.356 | 0.358 |

#### Convergence

At 300 K, as means over directions in W/(m K):

| Run | Wave vectors | Range of the constants (Å) | As particles | Between branches | Total |
| --- | --- | --- | --- | --- | --- |
| Main | 120 | 6.74 | 0.291 | 0.196 | 0.487 |
| Coarser mesh | 48 | 6.74 | 0.270 | 0.193 | 0.463 |
| Coarser mesh and shorter range | 48 | 5.52 | 0.258 | 0.193 | 0.451 |

The runs' differences give an error bar on the mean at 300 K. Where the finer mesh gives more, what a mesh misses is taken to go as its spacing.

| Source | Arithmetic | Change (W/(m K)) |
| --- | --- | --- |
| Mesh, carried on to an endless one | (0.487 − 0.463)/(∛(120/48) − 1) | 0.067 |
| Range of the constants | 0.451 − 0.463 | −0.012 |

The root of the sum of their squares is 0.068 W/(m K).

A finite mesh misses the longest sound waves, and relaxation times treat collisions that keep the crystal momentum as if they resisted the flow. Both tend to make the value too low, and leaving out four-phonon scattering and defects makes it too high.

### Ordering F3-262

The structure (42 atoms in the primitive cell) is at rest in the potential, and its harmonic constants come from a supercell of 1680 atoms.

#### How anharmonic it is

Six supercells were drawn at each temperature from the harmonic phonons' own distribution of displacements, with zero-point motion and without modes under 0.3 THz. The measure is the rms of the force that the harmonic constants miss, over the rms of the whole force. The test's supercell is smaller than the phonons', and has harmonic constants of its own. Perturbation theory is taken here to be rough where that passes 0.4.

| T (K) | All atoms | I | Br | Zn | Cu | Cr |
| --- | --- | --- | --- | --- | --- | --- |
| 100 | 0.200 | 0.168 | 0.211 | 0.337 | 0.261 | 0.130 |
| 300 | 0.329 | 0.288 | 0.331 | 0.583 | 0.407 | 0.207 |
| 600 | 0.484 | 0.317 | 0.478 | 0.726 | 0.688 | 0.311 |

#### Third-order force constants

Each atom of the primitive cell was moved by ±0.03 Å along each axis, together with each atom within 6.72 Å of it, in a supercell of 168 atoms. That took 76,176 supercells. From the force F on a third atom, Φ = −[F(+,+) − F(+,−) − F(−,+) + F(−,−)]/(4h²), where h is the step. The constants were kept for the 51,402 ordered sets of three atoms, the first in the primitive cell, that all lie within that range of one another. They should not depend on the order of the three, and averaging over the orders changed them by 0.77%. They should also sum to zero over any one atom, since moving the whole crystal costs nothing. The cut-off breaks that rule slightly, and restoring it changed them by 0.70%.

#### Widths

A mode decays into two others, or merges with one, at a rate given by the golden rule, and its width is that rate over 2π. The sum runs over a mesh of 120 wave vectors, of which 62 are distinct, with tetrahedra for the conservation of energy. Natural isotopes add a width that doesn't depend on temperature. Widths here are full widths in THz, and a lifetime is τ = 1/(2π × width). These are the optical modes at Γ. The rule fails for a mode that is wider than its frequency, and overstates the isotopes' width in a flat branch. No separate long-range electric term is added to the phonons, so the splitting of longitudinal from transverse optical modes is missing at Γ and rough near it.

| Mode | THz | Width at 100 K | 300 K | 600 K | From isotopes | Lifetime at 300 K (ps) |
| --- | --- | --- | --- | --- | --- | --- |
| 4 | 1.01 | 0.0102 | 0.0336 | 0.0679 | 0.0000 | 4.73 |
| 5 | 1.09 | 0.0089 | 0.0296 | 0.0599 | 0.0000 | 5.36 |
| 6 | 1.14 | 0.0157 | 0.0525 | 0.1061 | 0.0001 | 3.03 |
| 7 | 1.16 | 0.0152 | 0.0501 | 0.1012 | 0.0002 | 3.16 |
| 8 | 1.22 | 0.0407 | 0.1370 | 0.2772 | 0.0002 | 1.16 |
| 9 | 1.29 | 0.0297 | 0.0998 | 0.2018 | 0.0002 | 1.59 |
| 10 | 1.37 | 0.0281 | 0.0941 | 0.1904 | 0.0001 | 1.69 |
| 11 | 1.46 | 0.0193 | 0.0641 | 0.1295 | 0.0001 | 2.48 |
| 12 | 1.50 | 0.0245 | 0.0833 | 0.1688 | 0.0001 | 1.91 |
| 13 | 1.55 | 0.0206 | 0.0685 | 0.1385 | 0.0001 | 2.32 |
| 14 | 1.60 | 0.0339 | 0.1141 | 0.2308 | 0.0003 | 1.39 |
| 15 | 1.69 | 0.0102 | 0.0342 | 0.0692 | 0.0001 | 4.64 |
| 16 | 1.72 | 0.0141 | 0.0468 | 0.0945 | 0.0003 | 3.38 |
| 17 | 1.74 | 0.0178 | 0.0608 | 0.1231 | 0.0001 | 2.61 |
| 18 | 1.82 | 0.0194 | 0.0652 | 0.1318 | 0.0002 | 2.43 |
| 19 | 1.85 | 0.0310 | 0.1032 | 0.2086 | 0.0002 | 1.54 |
| 20 | 1.87 | 0.0408 | 0.1370 | 0.2770 | 0.0002 | 1.16 |
| 21 | 1.93 | 0.0309 | 0.1024 | 0.2068 | 0.0003 | 1.55 |
| 22 | 1.94 | 0.0320 | 0.1089 | 0.2207 | 0.0002 | 1.46 |
| 23 | 1.98 | 0.0371 | 0.1250 | 0.2529 | 0.0002 | 1.27 |
| 24 | 2.02 | 0.0453 | 0.1507 | 0.3047 | 0.0003 | 1.05 |
| 25 | 2.03 | 0.0333 | 0.1102 | 0.2227 | 0.0003 | 1.44 |
| 26 | 2.13 | 0.0148 | 0.0504 | 0.1022 | 0.0005 | 3.12 |
| 27 | 2.15 | 0.0370 | 0.1241 | 0.2511 | 0.0003 | 1.28 |
| 28 | 2.19 | 0.0445 | 0.1487 | 0.3007 | 0.0005 | 1.07 |
| 29 | 2.22 | 0.0359 | 0.1165 | 0.2351 | 0.0002 | 1.36 |
| 30 | 2.25 | 0.0368 | 0.1238 | 0.2505 | 0.0013 | 1.27 |
| 31 | 2.26 | 0.0449 | 0.1439 | 0.2899 | 0.0007 | 1.10 |
| 32 | 2.36 | 0.0245 | 0.0817 | 0.1652 | 0.0004 | 1.94 |
| 33 | 2.39 | 0.0281 | 0.0910 | 0.1834 | 0.0009 | 1.73 |
| 34 | 2.42 | 0.0266 | 0.0873 | 0.1762 | 0.0008 | 1.81 |
| 35 | 2.45 | 0.0437 | 0.1423 | 0.2870 | 0.0009 | 1.11 |
| 36 | 2.49 | 0.0367 | 0.1214 | 0.2452 | 0.0005 | 1.31 |
| 37 | 2.54 | 0.0224 | 0.0750 | 0.1518 | 0.0010 | 2.09 |
| 38 | 2.55 | 0.0256 | 0.0839 | 0.1695 | 0.0005 | 1.89 |
| 39 | 2.62 | 0.0234 | 0.0775 | 0.1567 | 0.0009 | 2.03 |
| 40 | 2.65 | 0.0498 | 0.1578 | 0.3175 | 0.0015 | 0.999 |
| 41 | 2.67 | 0.0387 | 0.1262 | 0.2546 | 0.0006 | 1.25 |
| 42 | 2.72 | 0.0339 | 0.1146 | 0.2320 | 0.0009 | 1.38 |
| 43 | 2.76 | 0.0237 | 0.0786 | 0.1589 | 0.0007 | 2.01 |
| 44 | 2.81 | 0.0333 | 0.1044 | 0.2099 | 0.0007 | 1.51 |
| 45 | 2.83 | 0.0366 | 0.1163 | 0.2341 | 0.0011 | 1.36 |
| 46 | 2.88 | 0.0289 | 0.0917 | 0.1845 | 0.0026 | 1.69 |
| 47 | 2.91 | 0.0318 | 0.1047 | 0.2116 | 0.0011 | 1.50 |
| 48 | 2.92 | 0.0289 | 0.0898 | 0.1803 | 0.0017 | 1.74 |
| 49 | 2.94 | 0.0506 | 0.1586 | 0.3187 | 0.0000 | 1.00 |
| 50 | 3.00 | 0.0371 | 0.1217 | 0.2458 | 0.0013 | 1.29 |
| 51 | 3.05 | 0.0344 | 0.1131 | 0.2284 | 0.0015 | 1.39 |
| 52 | 3.11 | 0.0744 | 0.2249 | 0.4505 | 0.0012 | 0.704 |
| 53 | 3.15 | 0.0539 | 0.1704 | 0.3430 | 0.0015 | 0.926 |
| 54 | 3.21 | 0.0406 | 0.1259 | 0.2529 | 0.0030 | 1.23 |
| 55 | 3.23 | 0.0257 | 0.0820 | 0.1652 | 0.0003 | 1.93 |
| 56 | 3.25 | 0.0545 | 0.1656 | 0.3319 | 0.0010 | 0.955 |
| 57 | 3.27 | 0.0435 | 0.1429 | 0.2886 | 0.0013 | 1.10 |
| 58 | 3.28 | 0.0306 | 0.0948 | 0.1904 | 0.0011 | 1.66 |
| 59 | 3.36 | 0.0584 | 0.1812 | 0.3641 | 0.0028 | 0.865 |
| 60 | 3.39 | 0.0377 | 0.1186 | 0.2388 | 0.0000 | 1.34 |
| 61 | 3.41 | 0.0406 | 0.1284 | 0.2586 | 0.0014 | 1.23 |
| 62 | 3.45 | 0.0326 | 0.1088 | 0.2203 | 0.0009 | 1.45 |
| 63 | 3.50 | 0.0551 | 0.1735 | 0.3493 | 0.0008 | 0.913 |
| 64 | 3.58 | 0.0605 | 0.1840 | 0.3689 | 0.0025 | 0.853 |
| 65 | 3.62 | 0.0635 | 0.1946 | 0.3905 | 0.0018 | 0.811 |
| 66 | 3.66 | 0.0559 | 0.1681 | 0.3367 | 0.0003 | 0.945 |
| 67 | 3.71 | 0.0635 | 0.1915 | 0.3835 | 0.0030 | 0.818 |
| 68 | 3.73 | 0.0618 | 0.1840 | 0.3682 | 0.0013 | 0.859 |
| 69 | 3.74 | 0.0544 | 0.1642 | 0.3289 | 0.0009 | 0.964 |
| 70 | 3.77 | 0.0683 | 0.2029 | 0.4056 | 0.0014 | 0.779 |
| 71 | 3.84 | 0.0744 | 0.2203 | 0.4404 | 0.0002 | 0.722 |
| 72 | 3.90 | 0.0642 | 0.1933 | 0.3873 | 0.0061 | 0.798 |
| 73 | 3.98 | 0.1196 | 0.3484 | 0.6952 | 0.0023 | 0.454 |
| 74 | 4.03 | 0.1301 | 0.3765 | 0.7506 | 0.0027 | 0.420 |
| 75 | 4.07 | 0.0736 | 0.2168 | 0.4332 | 0.0020 | 0.727 |
| 76 | 4.13 | 0.0953 | 0.2755 | 0.5494 | 0.0148 | 0.548 |
| 77 | 4.24 | 0.0797 | 0.2425 | 0.4867 | 0.0000 | 0.656 |
| 78 | 4.25 | 0.0794 | 0.2385 | 0.4777 | 0.0132 | 0.632 |
| 79 | 4.31 | 0.0549 | 0.1647 | 0.3300 | 0.0024 | 0.952 |
| 80 | 4.33 | 0.0532 | 0.1588 | 0.3179 | 0.0033 | 0.982 |
| 81 | 4.37 | 0.0994 | 0.2880 | 0.5744 | 0.0000 | 0.553 |
| 82 | 4.42 | 0.1436 | 0.4128 | 0.8224 | 0.0442 | 0.348 |
| 83 | 4.49 | 0.0322 | 0.0966 | 0.1936 | 0.0242 | 1.32 |
| 84 | 4.51 | 0.0513 | 0.1504 | 0.3004 | 0.0182 | 0.944 |
| 85 | 4.55 | 0.0529 | 0.1543 | 0.3081 | 0.0190 | 0.918 |
| 86 | 4.57 | 0.0459 | 0.1349 | 0.2695 | 0.0433 | 0.893 |
| 87 | 4.60 | 0.1035 | 0.2975 | 0.5928 | 0.0203 | 0.501 |
| 88 | 4.61 | 0.0527 | 0.1545 | 0.3085 | 0.0054 | 0.995 |
| 89 | 4.63 | 0.0525 | 0.1560 | 0.3120 | 0.0010 | 1.01 |
| 90 | 4.72 | 0.0239 | 0.0728 | 0.1461 | 0.0285 | 1.57 |
| 91 | 4.96 | 0.0352 | 0.1047 | 0.2097 | 0.0000 | 1.52 |
| 92 | 5.03 | 0.0499 | 0.1429 | 0.2847 | 0.0704 | 0.746 |
| 93 | 5.14 | 0.0297 | 0.0924 | 0.1860 | 0.0640 | 1.02 |
| 94 | 5.19 | 0.0520 | 0.1485 | 0.2958 | 0.0000 | 1.07 |
| 95 | 5.21 | 0.0316 | 0.0939 | 0.1881 | 0.0967 | 0.835 |
| 96 | 5.23 | 0.0555 | 0.1570 | 0.3125 | 0.0366 | 0.822 |
| 97 | 5.24 | 0.0466 | 0.1323 | 0.2634 | 0.0322 | 0.967 |
| 98 | 5.33 | 0.0235 | 0.0699 | 0.1399 | 0.2354 | 0.521 |
| 99 | 5.44 | 0.0884 | 0.2449 | 0.4859 | 0.0742 | 0.499 |
| 100 | 5.47 | 0.0772 | 0.2127 | 0.4220 | 0.0346 | 0.644 |
| 101 | 5.51 | 0.1436 | 0.3955 | 0.7844 | 0.0755 | 0.338 |
| 102 | 5.55 | 0.1003 | 0.2751 | 0.5453 | 0.0138 | 0.551 |
| 103 | 5.60 | 0.0993 | 0.2721 | 0.5394 | 0.0071 | 0.570 |
| 104 | 5.70 | 0.1012 | 0.2751 | 0.5449 | 0.0262 | 0.528 |
| 105 | 5.80 | 0.1134 | 0.3116 | 0.6179 | 0.0000 | 0.511 |
| 106 | 5.92 | 0.0413 | 0.1109 | 0.2192 | 0.0000 | 1.44 |
| 107 | 5.99 | 0.0349 | 0.0958 | 0.1899 | 0.0677 | 0.973 |
| 108 | 6.51 | 0.0528 | 0.1407 | 0.2779 | 0.0545 | 0.815 |
| 109 | 6.95 | 0.0495 | 0.1269 | 0.2495 | 0.3172 | 0.358 |
| 110 | 7.57 | 0.0289 | 0.0734 | 0.1443 | 0.1407 | 0.743 |
| 111 | 7.61 | 0.0333 | 0.0866 | 0.1705 | 0.1079 | 0.819 |
| 112 | 7.66 | 0.0322 | 0.0826 | 0.1624 | 0.0964 | 0.889 |
| 113 | 7.70 | 0.0484 | 0.1213 | 0.2379 | 0.0035 | 1.28 |
| 114 | 7.74 | 0.0409 | 0.1052 | 0.2069 | 0.0105 | 1.38 |
| 115 | 7.79 | 0.0413 | 0.1049 | 0.2060 | 0.0057 | 1.44 |
| 116 | 7.87 | 0.0489 | 0.1239 | 0.2433 | 0.0209 | 1.10 |
| 117 | 7.91 | 0.0332 | 0.0841 | 0.1651 | 0.0103 | 1.69 |
| 118 | 7.95 | 0.0376 | 0.0951 | 0.1867 | 0.0266 | 1.31 |
| 119 | 8.09 | 0.0295 | 0.0720 | 0.1406 | 0.1701 | 0.658 |
| 120 | 8.13 | 0.0380 | 0.0921 | 0.1797 | 0.0227 | 1.39 |
| 121 | 8.52 | 0.0437 | 0.1069 | 0.2090 | 0.0173 | 1.28 |
| 122 | 8.57 | 0.0260 | 0.0641 | 0.1253 | 0.0872 | 1.05 |
| 123 | 8.62 | 0.0337 | 0.0823 | 0.1607 | 0.1027 | 0.860 |
| 124 | 8.66 | 0.0291 | 0.0718 | 0.1405 | 0.0394 | 1.43 |
| 125 | 8.68 | 0.0319 | 0.0787 | 0.1539 | 0.0261 | 1.52 |
| 126 | 8.73 | 0.0369 | 0.0897 | 0.1752 | 0.0275 | 1.36 |

Over the whole mesh at 300 K, with the branches numbered by frequency and the means weighted by heat capacity:

| Branch | Mean THz | Heat capacity (kJ/(m³ K)) | Mean speed (km/s) | Mean width (THz) | Particle conductivity (mW/(m K)) |
| --- | --- | --- | --- | --- | --- |
| 1 | 0.59 | 12.2 | 1.232 | 0.0139 | 126.1 |
| 2 | 0.70 | 12.2 | 1.225 | 0.0172 | 102.0 |
| 3 | 0.85 | 12.2 | 1.213 | 0.0281 | 103.1 |
| 4 | 0.96 | 12.3 | 0.912 | 0.0389 | 35.4 |
| 5 | 1.03 | 12.3 | 0.711 | 0.0438 | 12.9 |
| 6 | 1.09 | 12.2 | 0.609 | 0.0473 | 8.3 |
| 7 | 1.16 | 12.2 | 0.468 | 0.0618 | 5.0 |
| 8 | 1.20 | 12.2 | 0.380 | 0.0712 | 3.0 |
| 9 | 1.25 | 12.2 | 0.372 | 0.0812 | 2.5 |
| 10 | 1.31 | 12.2 | 0.470 | 0.0704 | 3.6 |
| 11 | 1.37 | 12.2 | 0.499 | 0.0668 | 6.0 |
| 12 | 1.44 | 12.2 | 0.394 | 0.0580 | 2.5 |
| 13 | 1.51 | 12.2 | 0.529 | 0.0655 | 4.8 |
| 14 | 1.57 | 12.2 | 0.453 | 0.0822 | 2.0 |
| 15 | 1.64 | 12.2 | 0.351 | 0.0867 | 1.3 |
| 16 | 1.72 | 12.2 | 0.353 | 0.0816 | 1.5 |
| 17 | 1.76 | 12.2 | 0.265 | 0.0969 | 0.8 |
| 18 | 1.81 | 12.2 | 0.222 | 0.0978 | 0.4 |
| 19 | 1.85 | 12.2 | 0.255 | 0.1113 | 0.6 |
| 20 | 1.90 | 12.2 | 0.217 | 0.1059 | 0.4 |
| 21 | 1.94 | 12.2 | 0.233 | 0.0926 | 0.5 |
| 22 | 1.98 | 12.2 | 0.205 | 0.1246 | 0.3 |
| 23 | 2.02 | 12.2 | 0.223 | 0.1091 | 0.4 |
| 24 | 2.06 | 12.2 | 0.230 | 0.1106 | 0.4 |
| 25 | 2.10 | 12.2 | 0.248 | 0.1154 | 0.6 |
| 26 | 2.13 | 12.2 | 0.212 | 0.1162 | 0.4 |
| 27 | 2.17 | 12.2 | 0.159 | 0.1115 | 0.2 |
| 28 | 2.21 | 12.2 | 0.189 | 0.1096 | 0.3 |
| 29 | 2.24 | 12.1 | 0.150 | 0.1146 | 0.2 |
| 30 | 2.26 | 12.1 | 0.166 | 0.1126 | 0.3 |
| 31 | 2.30 | 12.1 | 0.184 | 0.1037 | 0.3 |
| 32 | 2.34 | 12.1 | 0.179 | 0.0934 | 0.3 |
| 33 | 2.38 | 12.1 | 0.166 | 0.0850 | 0.3 |
| 34 | 2.41 | 12.1 | 0.174 | 0.0835 | 0.3 |
| 35 | 2.45 | 12.1 | 0.237 | 0.1023 | 0.5 |
| 36 | 2.49 | 12.1 | 0.183 | 0.1122 | 0.3 |
| 37 | 2.52 | 12.1 | 0.227 | 0.1116 | 0.4 |
| 38 | 2.55 | 12.1 | 0.262 | 0.1088 | 0.8 |
| 39 | 2.59 | 12.1 | 0.169 | 0.1008 | 0.3 |
| 40 | 2.62 | 12.1 | 0.148 | 0.1210 | 0.2 |
| 41 | 2.66 | 12.1 | 0.165 | 0.1168 | 0.2 |
| 42 | 2.70 | 12.1 | 0.168 | 0.1174 | 0.2 |
| 43 | 2.73 | 12.1 | 0.192 | 0.1251 | 0.3 |
| 44 | 2.77 | 12.1 | 0.219 | 0.1111 | 0.5 |
| 45 | 2.81 | 12.1 | 0.204 | 0.1173 | 0.3 |
| 46 | 2.86 | 12.1 | 0.188 | 0.1182 | 0.3 |
| 47 | 2.88 | 12.1 | 0.144 | 0.1124 | 0.1 |
| 48 | 2.91 | 12.1 | 0.158 | 0.1173 | 0.2 |
| 49 | 2.96 | 12.1 | 0.281 | 0.1432 | 0.5 |
| 50 | 3.01 | 12.0 | 0.213 | 0.1414 | 0.3 |
| 51 | 3.05 | 12.0 | 0.158 | 0.1546 | 0.2 |
| 52 | 3.10 | 12.0 | 0.199 | 0.1366 | 0.2 |
| 53 | 3.14 | 12.0 | 0.168 | 0.1389 | 0.2 |
| 54 | 3.17 | 12.0 | 0.174 | 0.1376 | 0.2 |
| 55 | 3.21 | 12.0 | 0.130 | 0.1355 | 0.1 |
| 56 | 3.24 | 12.0 | 0.130 | 0.1302 | 0.1 |
| 57 | 3.27 | 12.0 | 0.168 | 0.1240 | 0.2 |
| 58 | 3.31 | 12.0 | 0.109 | 0.1203 | 0.1 |
| 59 | 3.34 | 12.0 | 0.113 | 0.1265 | 0.1 |
| 60 | 3.37 | 12.0 | 0.127 | 0.1300 | 0.1 |
| 61 | 3.42 | 12.0 | 0.129 | 0.1628 | 0.1 |
| 62 | 3.45 | 12.0 | 0.137 | 0.1508 | 0.1 |
| 63 | 3.51 | 12.0 | 0.135 | 0.1691 | 0.1 |
| 64 | 3.56 | 12.0 | 0.172 | 0.1641 | 0.2 |
| 65 | 3.60 | 11.9 | 0.177 | 0.1735 | 0.2 |
| 66 | 3.64 | 11.9 | 0.152 | 0.1879 | 0.1 |
| 67 | 3.71 | 11.9 | 0.135 | 0.1828 | 0.1 |
| 68 | 3.75 | 11.9 | 0.161 | 0.1637 | 0.1 |
| 69 | 3.78 | 11.9 | 0.144 | 0.1297 | 0.1 |
| 70 | 3.82 | 11.9 | 0.185 | 0.2373 | 0.1 |
| 71 | 3.88 | 11.9 | 0.110 | 0.2383 | 0.0 |
| 72 | 3.92 | 11.9 | 0.145 | 0.2201 | 0.1 |
| 73 | 3.99 | 11.9 | 0.150 | 0.3133 | 0.1 |
| 74 | 4.05 | 11.9 | 0.113 | 0.3293 | 0.0 |
| 75 | 4.09 | 11.8 | 0.081 | 0.2509 | 0.0 |
| 76 | 4.14 | 11.8 | 0.046 | 0.2863 | 0.0 |
| 77 | 4.21 | 11.8 | 0.077 | 0.2049 | 0.0 |
| 78 | 4.26 | 11.8 | 0.058 | 0.2608 | 0.0 |
| 79 | 4.29 | 11.8 | 0.075 | 0.2160 | 0.0 |
| 80 | 4.34 | 11.8 | 0.083 | 0.2122 | 0.0 |
| 81 | 4.39 | 11.8 | 0.062 | 0.2324 | 0.0 |
| 82 | 4.42 | 11.8 | 0.041 | 0.4336 | 0.0 |
| 83 | 4.48 | 11.8 | 0.069 | 0.1401 | 0.0 |
| 84 | 4.51 | 11.8 | 0.034 | 0.1481 | 0.0 |
| 85 | 4.54 | 11.8 | 0.046 | 0.1639 | 0.0 |
| 86 | 4.58 | 11.7 | 0.038 | 0.2037 | 0.0 |
| 87 | 4.60 | 11.7 | 0.056 | 0.2471 | 0.0 |
| 88 | 4.62 | 11.7 | 0.062 | 0.1840 | 0.0 |
| 89 | 4.64 | 11.7 | 0.040 | 0.1836 | 0.0 |
| 90 | 4.71 | 11.7 | 0.070 | 0.0985 | 0.0 |
| 91 | 4.97 | 11.7 | 0.040 | 0.1335 | 0.0 |
| 92 | 5.03 | 11.6 | 0.020 | 0.2620 | 0.0 |
| 93 | 5.14 | 11.6 | 0.010 | 0.2172 | 0.0 |
| 94 | 5.20 | 11.6 | 0.031 | 0.1702 | 0.0 |
| 95 | 5.21 | 11.6 | 0.026 | 0.1712 | 0.0 |
| 96 | 5.23 | 11.6 | 0.021 | 0.1679 | 0.0 |
| 97 | 5.25 | 11.6 | 0.056 | 0.2274 | 0.0 |
| 98 | 5.33 | 11.6 | 0.011 | 0.2479 | 0.0 |
| 99 | 5.44 | 11.5 | 0.085 | 0.2937 | 0.0 |
| 100 | 5.48 | 11.5 | 0.079 | 0.2801 | 0.0 |
| 101 | 5.51 | 11.5 | 0.068 | 0.3617 | 0.0 |
| 102 | 5.56 | 11.5 | 0.081 | 0.3224 | 0.0 |
| 103 | 5.62 | 11.5 | 0.063 | 0.3252 | 0.0 |
| 104 | 5.74 | 11.5 | 0.151 | 0.3237 | 0.1 |
| 105 | 5.83 | 11.4 | 0.097 | 0.3581 | 0.0 |
| 106 | 5.93 | 11.4 | 0.053 | 0.2767 | 0.0 |
| 107 | 6.00 | 11.4 | 0.058 | 0.2768 | 0.0 |
| 108 | 6.52 | 11.2 | 0.046 | 0.4012 | 0.0 |
| 109 | 6.96 | 11.1 | 0.049 | 0.4333 | 0.0 |
| 110 | 7.56 | 10.9 | 0.094 | 0.1682 | 0.0 |
| 111 | 7.61 | 10.9 | 0.058 | 0.1767 | 0.0 |
| 112 | 7.66 | 10.9 | 0.066 | 0.1593 | 0.0 |
| 113 | 7.74 | 10.8 | 0.130 | 0.1544 | 0.1 |
| 114 | 7.77 | 10.8 | 0.127 | 0.1368 | 0.1 |
| 115 | 7.86 | 10.8 | 0.273 | 0.1028 | 0.6 |
| 116 | 7.91 | 10.8 | 0.237 | 0.1168 | 0.4 |
| 117 | 7.97 | 10.7 | 0.237 | 0.1054 | 0.4 |
| 118 | 8.03 | 10.7 | 0.317 | 0.1020 | 0.9 |
| 119 | 8.12 | 10.7 | 0.206 | 0.1358 | 0.3 |
| 120 | 8.19 | 10.7 | 0.267 | 0.1135 | 0.5 |
| 121 | 8.46 | 10.6 | 0.203 | 0.1454 | 0.2 |
| 122 | 8.55 | 10.5 | 0.099 | 0.1417 | 0.0 |
| 123 | 8.61 | 10.5 | 0.085 | 0.1382 | 0.0 |
| 124 | 8.64 | 10.5 | 0.091 | 0.1557 | 0.1 |
| 125 | 8.68 | 10.5 | 0.180 | 0.1219 | 0.2 |
| 126 | 8.74 | 10.5 | 0.267 | 0.1160 | 0.4 |

The heat capacity comes to 1.48 MJ/(m³ K), and the last column to 0.440 W/(m K). The mean mode moves at 0.20 km/s and has a width of 0.16 THz, against a mean spacing between branches of 8.85/126 = 0.070 THz. Weighted by the particle conductivity, the median speed is 1.55 km/s, the median lifetime 14 ps and the median mean free path 23 nm.

#### The conductivity

Conductivities are in W/(m K). x, y and z are the Cartesian axes in which the conventional cell's unit vectors are a = (1.000, 0.000, 0.002), b = (−0.387, 0.922, −0.005), c = (−0.140, −0.382, 0.914).

| T (K) | xx | yy | zz | yz | xz | xy | Mean as particles | Mean between branches | Mean in total | Width ÷ frequency, capped at 100%, mean by heat capacity |
| --- | --- | --- | --- | --- | --- | --- | --- | --- | --- | --- |
| 50 | 5.001 | 3.178 | 2.299 | −0.673 | 0.220 | −0.406 | 3.430 | 0.063 | 3.493 | 0.6% |
| 100 | 2.222 | 1.398 | 1.016 | −0.319 | 0.104 | −0.186 | 1.413 | 0.132 | 1.545 | 1.4% |
| 150 | 1.542 | 0.959 | 0.696 | −0.238 | 0.075 | −0.129 | 0.902 | 0.163 | 1.066 | 2.0% |
| 200 | 1.230 | 0.758 | 0.550 | −0.201 | 0.060 | −0.103 | 0.667 | 0.179 | 0.846 | 2.7% |
| 300 | 0.928 | 0.565 | 0.412 | −0.164 | 0.046 | −0.077 | 0.440 | 0.195 | 0.635 | 4.0% |
| 400 | 0.777 | 0.471 | 0.347 | −0.144 | 0.038 | −0.064 | 0.329 | 0.203 | 0.532 | 5.4% |
| 500 | 0.686 | 0.415 | 0.309 | −0.131 | 0.033 | −0.056 | 0.263 | 0.207 | 0.470 | 6.7% |
| 600 | 0.624 | 0.378 | 0.286 | −0.121 | 0.030 | −0.051 | 0.219 | 0.210 | 0.429 | 8.0% |
| 750 | 0.561 | 0.341 | 0.264 | −0.110 | 0.026 | −0.045 | 0.175 | 0.214 | 0.389 | 10.0% |
| 900 | 0.518 | 0.316 | 0.251 | −0.101 | 0.024 | −0.041 | 0.146 | 0.216 | 0.362 | 12.0% |

At 300 K the principal values are 0.308, 0.642 and 0.956, and the terms between branches give 31% of the mean. From 300 to 600 K the mean goes as T to the power −0.56, where particles with a classical heat capacity would give −1. The value at 50 K hangs on few modes, and is the least sure.

With the heat capacity C, the mean conductivity gives the diffusivity κ/C, which sets how fast a change of temperature spreads, and the effusivity √(κC), which sets how much heat a surface takes up.

| T (K) | κ (W/(m K)) | C (MJ/(m³ K)) | Diffusivity (mm²/s) | Effusivity (W √s/(m² K)) |
| --- | --- | --- | --- | --- |
| 100 | 1.55 | 1.13 | 1.36 | 1320 |
| 300 | 0.635 | 1.48 | 0.428 | 970 |
| 600 | 0.429 | 1.53 | 0.281 | 810 |

#### Which phonons carry it

| Frequency (THz) | Particle conductivity at 300 K (mW/(m K)) |
| --- | --- |
| 0.00 to 0.44 | 97.4 |
| 0.44 to 0.89 | 239.5 |
| 0.89 to 1.33 | 64.6 |
| 1.33 to 1.77 | 19.0 |
| 1.77 to 2.21 | 4.7 |
| 2.21 to 2.66 | 4.3 |
| 2.66 to 3.10 | 3.1 |
| 3.10 to 3.54 | 1.4 |
| 3.54 to 3.98 | 1.0 |
| 3.98 to 4.43 | 0.2 |
| 4.43 to 4.87 | 0.1 |
| 4.87 to 5.31 | 0.0 |
| 5.31 to 5.75 | 0.1 |
| 5.75 to 6.20 | 0.1 |
| 6.20 to 6.64 | 0.0 |
| 6.64 to 7.08 | 0.0 |
| 7.08 to 7.52 | 0.0 |
| 7.52 to 7.97 | 1.4 |
| 7.97 to 8.41 | 1.9 |
| 8.41 to 8.85 | 1.0 |

| Mean free path up to (nm) | Share of the particle conductivity |
| --- | --- |
| 0.12 | 0.2% |
| 0.24 | 0.8% |
| 0.48 | 2.4% |
| 0.96 | 4.7% |
| 1.9 | 8.1% |
| 3.9 | 11.9% |
| 7.7 | 20.0% |
| 15 | 34.9% |
| 31 | 54.8% |
| 62 | 85.8% |

Walls a distance L apart add a rate of about v/L to each mode. This is the mean conductivity with them, taking the terms between branches as unchanged, beside that of an isotopically pure crystal.

| T (K) | Large crystal | L = 10 nm | L = 30 nm | L = 100 nm | L = 1,000 nm | No isotopes |
| --- | --- | --- | --- | --- | --- | --- |
| 100 | 1.55 | 0.397 | 0.617 | 0.940 | 1.42 | 1.55 |
| 300 | 0.635 | 0.356 | 0.447 | 0.541 | 0.622 | 0.636 |
| 600 | 0.429 | 0.319 | 0.365 | 0.402 | 0.426 | 0.430 |

#### Convergence

At 300 K, as means over directions in W/(m K):

| Run | Wave vectors | Range of the constants (Å) | As particles | Between branches | Total |
| --- | --- | --- | --- | --- | --- |
| Main | 120 | 6.72 | 0.440 | 0.195 | 0.635 |
| Coarser mesh | 48 | 6.72 | 0.365 | 0.199 | 0.564 |
| Coarser mesh and shorter range | 48 | 5.52 | 0.347 | 0.199 | 0.547 |

The runs' differences give an error bar on the mean at 300 K. Where the finer mesh gives more, what a mesh misses is taken to go as its spacing.

| Source | Arithmetic | Change (W/(m K)) |
| --- | --- | --- |
| Mesh, carried on to an endless one | (0.635 − 0.564)/(∛(120/48) − 1) | 0.199 |
| Range of the constants | 0.547 − 0.564 | −0.017 |

The root of the sum of their squares is 0.200 W/(m K).

A finite mesh misses the longest sound waves, and relaxation times treat collisions that keep the crystal momentum as if they resisted the flow. Both tend to make the value too low, and leaving out four-phonon scattering and defects makes it too high.

### Ordering F3-566

The structure (42 atoms in the primitive cell) is at rest in the potential, and its harmonic constants come from a supercell of 1680 atoms.

#### How anharmonic it is

Six supercells were drawn at each temperature from the harmonic phonons' own distribution of displacements, with zero-point motion and without modes under 0.3 THz. The measure is the rms of the force that the harmonic constants miss, over the rms of the whole force. The test's supercell is smaller than the phonons', and has harmonic constants of its own. Perturbation theory is taken here to be rough where that passes 0.4.

| T (K) | All atoms | Br | I | Cu | Zn | Cr |
| --- | --- | --- | --- | --- | --- | --- |
| 100 | 0.185 | 0.185 | 0.216 | 0.242 | 0.292 | 0.139 |
| 300 | 0.351 | 0.345 | 0.298 | 0.427 | 0.590 | 0.212 |
| 600 | 0.554 | 0.537 | 0.430 | 0.592 | 0.827 | 0.337 |

#### Third-order force constants

Each atom of the primitive cell was moved by ±0.03 Å along each axis, together with each atom within 6.65 Å of it, in a supercell of 168 atoms. That took 74,304 supercells. From the force F on a third atom, Φ = −[F(+,+) − F(+,−) − F(−,+) + F(−,−)]/(4h²), where h is the step. The constants were kept for the 48,630 ordered sets of three atoms, the first in the primitive cell, that all lie within that range of one another. They should not depend on the order of the three, and averaging over the orders changed them by 0.79%. They should also sum to zero over any one atom, since moving the whole crystal costs nothing. The cut-off breaks that rule slightly, and restoring it changed them by 0.72%.

#### Widths

A mode decays into two others, or merges with one, at a rate given by the golden rule, and its width is that rate over 2π. The sum runs over a mesh of 120 wave vectors, of which 62 are distinct, with tetrahedra for the conservation of energy. Natural isotopes add a width that doesn't depend on temperature. Widths here are full widths in THz, and a lifetime is τ = 1/(2π × width). These are the optical modes at Γ. The rule fails for a mode that is wider than its frequency, and overstates the isotopes' width in a flat branch. No separate long-range electric term is added to the phonons, so the splitting of longitudinal from transverse optical modes is missing at Γ and rough near it.

| Mode | THz | Width at 100 K | 300 K | 600 K | From isotopes | Lifetime at 300 K (ps) |
| --- | --- | --- | --- | --- | --- | --- |
| 4 | 0.83 | 0.0272 | 0.0889 | 0.1794 | 0.0001 | 1.79 |
| 5 | 0.99 | 0.0114 | 0.0368 | 0.0742 | 0.0000 | 4.32 |
| 6 | 1.06 | 0.0257 | 0.0840 | 0.1695 | 0.0002 | 1.89 |
| 7 | 1.12 | 0.0260 | 0.0857 | 0.1729 | 0.0001 | 1.85 |
| 8 | 1.18 | 0.0297 | 0.0973 | 0.1962 | 0.0001 | 1.63 |
| 9 | 1.20 | 0.0245 | 0.0804 | 0.1622 | 0.0001 | 1.98 |
| 10 | 1.34 | 0.0268 | 0.0882 | 0.1781 | 0.0001 | 1.80 |
| 11 | 1.42 | 0.0574 | 0.1861 | 0.3752 | 0.0002 | 0.854 |
| 12 | 1.49 | 0.0216 | 0.0705 | 0.1422 | 0.0002 | 2.25 |
| 13 | 1.53 | 0.0379 | 0.1226 | 0.2470 | 0.0001 | 1.30 |
| 14 | 1.57 | 0.0174 | 0.0572 | 0.1154 | 0.0001 | 2.78 |
| 15 | 1.63 | 0.0355 | 0.1142 | 0.2300 | 0.0002 | 1.39 |
| 16 | 1.64 | 0.0316 | 0.1031 | 0.2079 | 0.0002 | 1.54 |
| 17 | 1.68 | 0.0221 | 0.0724 | 0.1461 | 0.0002 | 2.19 |
| 18 | 1.73 | 0.0138 | 0.0451 | 0.0910 | 0.0002 | 3.51 |
| 19 | 1.77 | 0.0155 | 0.0517 | 0.1046 | 0.0004 | 3.05 |
| 20 | 1.78 | 0.0147 | 0.0481 | 0.0972 | 0.0001 | 3.30 |
| 21 | 1.86 | 0.0236 | 0.0769 | 0.1552 | 0.0002 | 2.06 |
| 22 | 1.87 | 0.0272 | 0.0877 | 0.1767 | 0.0002 | 1.81 |
| 23 | 1.93 | 0.0390 | 0.1271 | 0.2563 | 0.0001 | 1.25 |
| 24 | 1.99 | 0.0224 | 0.0722 | 0.1454 | 0.0003 | 2.20 |
| 25 | 2.02 | 0.0296 | 0.0982 | 0.1984 | 0.0004 | 1.62 |
| 26 | 2.03 | 0.0231 | 0.0734 | 0.1476 | 0.0002 | 2.16 |
| 27 | 2.08 | 0.0323 | 0.1039 | 0.2092 | 0.0003 | 1.53 |
| 28 | 2.12 | 0.0221 | 0.0710 | 0.1430 | 0.0004 | 2.23 |
| 29 | 2.19 | 0.0625 | 0.1979 | 0.3981 | 0.0003 | 0.803 |
| 30 | 2.23 | 0.0305 | 0.0999 | 0.2017 | 0.0001 | 1.59 |
| 31 | 2.27 | 0.0432 | 0.1380 | 0.2778 | 0.0007 | 1.15 |
| 32 | 2.30 | 0.0454 | 0.1446 | 0.2911 | 0.0005 | 1.10 |
| 33 | 2.36 | 0.0355 | 0.1149 | 0.2317 | 0.0009 | 1.37 |
| 34 | 2.37 | 0.0429 | 0.1378 | 0.2777 | 0.0015 | 1.14 |
| 35 | 2.44 | 0.0231 | 0.0749 | 0.1511 | 0.0008 | 2.10 |
| 36 | 2.47 | 0.0284 | 0.0924 | 0.1864 | 0.0004 | 1.72 |
| 37 | 2.49 | 0.0233 | 0.0771 | 0.1558 | 0.0009 | 2.04 |
| 38 | 2.53 | 0.0593 | 0.1865 | 0.3748 | 0.0014 | 0.847 |
| 39 | 2.58 | 0.0528 | 0.1666 | 0.3351 | 0.0007 | 0.951 |
| 40 | 2.62 | 0.0434 | 0.1365 | 0.2746 | 0.0009 | 1.16 |
| 41 | 2.64 | 0.0380 | 0.1197 | 0.2406 | 0.0008 | 1.32 |
| 42 | 2.69 | 0.0276 | 0.0884 | 0.1781 | 0.0006 | 1.79 |
| 43 | 2.72 | 0.0262 | 0.0847 | 0.1708 | 0.0015 | 1.85 |
| 44 | 2.75 | 0.0404 | 0.1242 | 0.2492 | 0.0022 | 1.26 |
| 45 | 2.78 | 0.0601 | 0.1862 | 0.3738 | 0.0005 | 0.852 |
| 46 | 2.84 | 0.0272 | 0.0877 | 0.1769 | 0.0016 | 1.78 |
| 47 | 2.90 | 0.0511 | 0.1595 | 0.3205 | 0.0005 | 0.995 |
| 48 | 2.91 | 0.0267 | 0.0873 | 0.1762 | 0.0014 | 1.80 |
| 49 | 2.93 | 0.0529 | 0.1665 | 0.3349 | 0.0019 | 0.945 |
| 50 | 2.96 | 0.0680 | 0.2131 | 0.4283 | 0.0007 | 0.745 |
| 51 | 3.02 | 0.0328 | 0.1045 | 0.2104 | 0.0023 | 1.49 |
| 52 | 3.11 | 0.0567 | 0.1719 | 0.3443 | 0.0013 | 0.919 |
| 53 | 3.12 | 0.0362 | 0.1163 | 0.2346 | 0.0001 | 1.37 |
| 54 | 3.15 | 0.0437 | 0.1415 | 0.2855 | 0.0015 | 1.11 |
| 55 | 3.24 | 0.0364 | 0.1128 | 0.2265 | 0.0002 | 1.41 |
| 56 | 3.25 | 0.0309 | 0.0974 | 0.1959 | 0.0010 | 1.62 |
| 57 | 3.28 | 0.0327 | 0.1051 | 0.2118 | 0.0017 | 1.49 |
| 58 | 3.30 | 0.0301 | 0.0972 | 0.1960 | 0.0005 | 1.63 |
| 59 | 3.35 | 0.0434 | 0.1342 | 0.2695 | 0.0016 | 1.17 |
| 60 | 3.39 | 0.0450 | 0.1397 | 0.2807 | 0.0020 | 1.12 |
| 61 | 3.49 | 0.0619 | 0.1899 | 0.3812 | 0.0008 | 0.834 |
| 62 | 3.50 | 0.0607 | 0.1863 | 0.3737 | 0.0019 | 0.846 |
| 63 | 3.53 | 0.0569 | 0.1733 | 0.3474 | 0.0023 | 0.906 |
| 64 | 3.59 | 0.0204 | 0.0645 | 0.1300 | 0.0027 | 2.37 |
| 65 | 3.61 | 0.0692 | 0.2129 | 0.4274 | 0.0004 | 0.746 |
| 66 | 3.65 | 0.0787 | 0.2374 | 0.4756 | 0.0010 | 0.668 |
| 67 | 3.67 | 0.0458 | 0.1393 | 0.2792 | 0.0018 | 1.13 |
| 68 | 3.75 | 0.0625 | 0.1945 | 0.3910 | 0.0016 | 0.812 |
| 69 | 3.79 | 0.0851 | 0.2600 | 0.5215 | 0.0021 | 0.607 |
| 70 | 3.88 | 0.0823 | 0.2520 | 0.5057 | 0.0157 | 0.594 |
| 71 | 3.97 | 0.0853 | 0.2560 | 0.5125 | 0.0000 | 0.622 |
| 72 | 4.01 | 0.0389 | 0.1187 | 0.2382 | 0.0076 | 1.26 |
| 73 | 4.05 | 0.0655 | 0.1975 | 0.3958 | 0.0145 | 0.751 |
| 74 | 4.06 | 0.0551 | 0.1667 | 0.3341 | 0.0063 | 0.920 |
| 75 | 4.11 | 0.0718 | 0.2156 | 0.4316 | 0.0064 | 0.717 |
| 76 | 4.15 | 0.0465 | 0.1382 | 0.2765 | 0.0018 | 1.14 |
| 77 | 4.21 | 0.0918 | 0.2724 | 0.5447 | 0.0288 | 0.528 |
| 78 | 4.24 | 0.0584 | 0.1759 | 0.3524 | 0.0189 | 0.817 |
| 79 | 4.27 | 0.0272 | 0.0822 | 0.1648 | 0.0117 | 1.70 |
| 80 | 4.35 | 0.0392 | 0.1205 | 0.2421 | 0.0000 | 1.32 |
| 81 | 4.40 | 0.0390 | 0.1177 | 0.2360 | 0.0028 | 1.32 |
| 82 | 4.45 | 0.0386 | 0.1157 | 0.2317 | 0.0076 | 1.29 |
| 83 | 4.50 | 0.0554 | 0.1635 | 0.3268 | 0.0086 | 0.925 |
| 84 | 4.52 | 0.0461 | 0.1352 | 0.2702 | 0.0054 | 1.13 |
| 85 | 4.53 | 0.0474 | 0.1411 | 0.2825 | 0.0179 | 1.00 |
| 86 | 4.55 | 0.0419 | 0.1284 | 0.2579 | 0.0000 | 1.24 |
| 87 | 4.60 | 0.0558 | 0.1658 | 0.3318 | 0.0385 | 0.779 |
| 88 | 4.67 | 0.0293 | 0.0970 | 0.1968 | 0.0070 | 1.53 |
| 89 | 4.70 | 0.0832 | 0.2438 | 0.4870 | 0.0197 | 0.604 |
| 90 | 4.83 | 0.0745 | 0.2198 | 0.4395 | 0.0608 | 0.567 |
| 91 | 4.98 | 0.0272 | 0.0836 | 0.1680 | 0.0000 | 1.90 |
| 92 | 5.00 | 0.1325 | 0.3701 | 0.7350 | 0.1349 | 0.315 |
| 93 | 5.08 | 0.0644 | 0.1866 | 0.3721 | 0.1289 | 0.504 |
| 94 | 5.15 | 0.0344 | 0.1017 | 0.2034 | 0.0631 | 0.966 |
| 95 | 5.18 | 0.0477 | 0.1378 | 0.2750 | 0.0190 | 1.01 |
| 96 | 5.20 | 0.0591 | 0.1648 | 0.3272 | 0.0563 | 0.720 |
| 97 | 5.24 | 0.0896 | 0.2509 | 0.4986 | 0.0557 | 0.519 |
| 98 | 5.31 | 0.0242 | 0.0726 | 0.1454 | 0.0739 | 1.09 |
| 99 | 5.33 | 0.0900 | 0.2511 | 0.4987 | 0.0855 | 0.473 |
| 100 | 5.38 | 0.0238 | 0.0716 | 0.1436 | 0.1709 | 0.656 |
| 101 | 5.53 | 0.0616 | 0.1710 | 0.3394 | 0.0000 | 0.931 |
| 102 | 5.59 | 0.0631 | 0.1759 | 0.3493 | 0.0843 | 0.612 |
| 103 | 5.74 | 0.0988 | 0.2698 | 0.5346 | 0.0435 | 0.508 |
| 104 | 5.81 | 0.0765 | 0.2110 | 0.4186 | 0.0466 | 0.618 |
| 105 | 5.88 | 0.0633 | 0.1745 | 0.3461 | 0.0326 | 0.769 |
| 106 | 5.89 | 0.0685 | 0.1865 | 0.3695 | 0.1109 | 0.535 |
| 107 | 5.99 | 0.0760 | 0.2083 | 0.4131 | 0.0441 | 0.631 |
| 108 | 6.25 | 0.0664 | 0.1774 | 0.3506 | 0.0000 | 0.897 |
| 109 | 7.39 | 0.0362 | 0.0961 | 0.1898 | 0.0000 | 1.66 |
| 110 | 7.50 | 0.0325 | 0.0860 | 0.1699 | 0.0028 | 1.79 |
| 111 | 7.66 | 0.0447 | 0.1150 | 0.2263 | 0.0289 | 1.11 |
| 112 | 7.69 | 0.0456 | 0.1167 | 0.2295 | 0.0132 | 1.22 |
| 113 | 7.78 | 0.0327 | 0.0845 | 0.1664 | 0.0096 | 1.69 |
| 114 | 7.81 | 0.0424 | 0.1084 | 0.2130 | 0.0125 | 1.32 |
| 115 | 7.82 | 0.0442 | 0.1127 | 0.2215 | 0.0152 | 1.24 |
| 116 | 7.87 | 0.0447 | 0.1128 | 0.2213 | 0.0309 | 1.11 |
| 117 | 7.95 | 0.0332 | 0.0838 | 0.1643 | 0.0320 | 1.37 |
| 118 | 7.99 | 0.0337 | 0.0829 | 0.1621 | 0.0386 | 1.31 |
| 119 | 8.12 | 0.0304 | 0.0744 | 0.1455 | 0.0550 | 1.23 |
| 120 | 8.36 | 0.0387 | 0.0930 | 0.1813 | 0.0696 | 0.979 |
| 121 | 8.46 | 0.0615 | 0.1486 | 0.2898 | 0.0369 | 0.858 |
| 122 | 8.48 | 0.1048 | 0.2511 | 0.4894 | 0.0826 | 0.477 |
| 123 | 8.60 | 0.0413 | 0.1029 | 0.2014 | 0.1769 | 0.569 |
| 124 | 8.65 | 0.0267 | 0.0666 | 0.1304 | 0.0371 | 1.53 |
| 125 | 8.75 | 0.0324 | 0.0806 | 0.1577 | 0.0433 | 1.29 |
| 126 | 8.78 | 0.0323 | 0.0799 | 0.1562 | 0.0756 | 1.02 |

Over the whole mesh at 300 K, with the branches numbered by frequency and the means weighted by heat capacity:

| Branch | Mean THz | Heat capacity (kJ/(m³ K)) | Mean speed (km/s) | Mean width (THz) | Particle conductivity (mW/(m K)) |
| --- | --- | --- | --- | --- | --- |
| 1 | 0.55 | 12.1 | 1.072 | 0.0269 | 67.9 |
| 2 | 0.66 | 12.1 | 1.067 | 0.0313 | 59.9 |
| 3 | 0.79 | 12.1 | 0.841 | 0.0476 | 39.8 |
| 4 | 0.89 | 12.2 | 0.715 | 0.0567 | 14.0 |
| 5 | 0.97 | 12.2 | 0.636 | 0.0538 | 8.6 |
| 6 | 1.03 | 12.2 | 0.536 | 0.0650 | 5.0 |
| 7 | 1.09 | 12.2 | 0.503 | 0.0623 | 4.2 |
| 8 | 1.15 | 12.2 | 0.431 | 0.0651 | 3.5 |
| 9 | 1.21 | 12.2 | 0.383 | 0.0779 | 2.1 |
| 10 | 1.26 | 12.2 | 0.431 | 0.0769 | 3.1 |
| 11 | 1.34 | 12.2 | 0.539 | 0.0716 | 3.9 |
| 12 | 1.40 | 12.2 | 0.415 | 0.0839 | 2.1 |
| 13 | 1.46 | 12.2 | 0.411 | 0.0838 | 1.7 |
| 14 | 1.51 | 12.2 | 0.397 | 0.0968 | 1.9 |
| 15 | 1.57 | 12.2 | 0.298 | 0.0965 | 0.9 |
| 16 | 1.63 | 12.2 | 0.398 | 0.0986 | 1.5 |
| 17 | 1.68 | 12.2 | 0.271 | 0.1064 | 0.6 |
| 18 | 1.73 | 12.1 | 0.313 | 0.0977 | 1.0 |
| 19 | 1.77 | 12.1 | 0.251 | 0.0872 | 0.7 |
| 20 | 1.82 | 12.1 | 0.213 | 0.0981 | 0.4 |
| 21 | 1.87 | 12.1 | 0.288 | 0.1002 | 0.8 |
| 22 | 1.93 | 12.1 | 0.245 | 0.1015 | 0.5 |
| 23 | 1.97 | 12.1 | 0.182 | 0.0896 | 0.3 |
| 24 | 2.01 | 12.1 | 0.232 | 0.0936 | 0.5 |
| 25 | 2.05 | 12.1 | 0.259 | 0.0920 | 0.6 |
| 26 | 2.09 | 12.1 | 0.231 | 0.0921 | 0.5 |
| 27 | 2.12 | 12.1 | 0.184 | 0.0984 | 0.3 |
| 28 | 2.16 | 12.1 | 0.219 | 0.1031 | 0.4 |
| 29 | 2.21 | 12.1 | 0.175 | 0.1207 | 0.2 |
| 30 | 2.25 | 12.1 | 0.162 | 0.1230 | 0.2 |
| 31 | 2.28 | 12.1 | 0.168 | 0.1106 | 0.2 |
| 32 | 2.31 | 12.1 | 0.138 | 0.1197 | 0.1 |
| 33 | 2.35 | 12.1 | 0.162 | 0.1142 | 0.2 |
| 34 | 2.38 | 12.1 | 0.153 | 0.1139 | 0.2 |
| 35 | 2.41 | 12.1 | 0.162 | 0.1007 | 0.2 |
| 36 | 2.44 | 12.1 | 0.217 | 0.1074 | 0.4 |
| 37 | 2.48 | 12.1 | 0.185 | 0.1026 | 0.4 |
| 38 | 2.51 | 12.1 | 0.172 | 0.1152 | 0.2 |
| 39 | 2.54 | 12.1 | 0.199 | 0.1144 | 0.3 |
| 40 | 2.59 | 12.1 | 0.221 | 0.1236 | 0.4 |
| 41 | 2.63 | 12.0 | 0.218 | 0.1286 | 0.4 |
| 42 | 2.66 | 12.0 | 0.161 | 0.1321 | 0.2 |
| 43 | 2.70 | 12.0 | 0.184 | 0.1500 | 0.2 |
| 44 | 2.74 | 12.0 | 0.149 | 0.1314 | 0.2 |
| 45 | 2.77 | 12.0 | 0.150 | 0.1258 | 0.2 |
| 46 | 2.82 | 12.0 | 0.198 | 0.1310 | 0.3 |
| 47 | 2.86 | 12.0 | 0.153 | 0.1246 | 0.2 |
| 48 | 2.89 | 12.0 | 0.190 | 0.1186 | 0.3 |
| 49 | 2.93 | 12.0 | 0.188 | 0.1305 | 0.2 |
| 50 | 2.98 | 12.0 | 0.228 | 0.1427 | 0.3 |
| 51 | 3.02 | 12.0 | 0.172 | 0.1425 | 0.2 |
| 52 | 3.07 | 12.0 | 0.179 | 0.1538 | 0.2 |
| 53 | 3.10 | 12.0 | 0.178 | 0.1523 | 0.2 |
| 54 | 3.16 | 12.0 | 0.147 | 0.1404 | 0.1 |
| 55 | 3.20 | 12.0 | 0.178 | 0.1244 | 0.2 |
| 56 | 3.26 | 12.0 | 0.166 | 0.1187 | 0.2 |
| 57 | 3.29 | 11.9 | 0.131 | 0.1108 | 0.1 |
| 58 | 3.32 | 11.9 | 0.129 | 0.1282 | 0.1 |
| 59 | 3.35 | 11.9 | 0.113 | 0.1482 | 0.1 |
| 60 | 3.39 | 11.9 | 0.137 | 0.1739 | 0.1 |
| 61 | 3.44 | 11.9 | 0.117 | 0.1771 | 0.1 |
| 62 | 3.50 | 11.9 | 0.133 | 0.1878 | 0.1 |
| 63 | 3.54 | 11.9 | 0.139 | 0.1493 | 0.1 |
| 64 | 3.59 | 11.9 | 0.162 | 0.1977 | 0.1 |
| 65 | 3.63 | 11.9 | 0.146 | 0.1767 | 0.1 |
| 66 | 3.67 | 11.9 | 0.155 | 0.1517 | 0.1 |
| 67 | 3.72 | 11.9 | 0.168 | 0.1899 | 0.1 |
| 68 | 3.77 | 11.9 | 0.125 | 0.2451 | 0.1 |
| 69 | 3.81 | 11.9 | 0.126 | 0.1989 | 0.1 |
| 70 | 3.90 | 11.8 | 0.084 | 0.2035 | 0.0 |
| 71 | 3.98 | 11.8 | 0.049 | 0.2392 | 0.0 |
| 72 | 4.01 | 11.8 | 0.081 | 0.2469 | 0.0 |
| 73 | 4.05 | 11.8 | 0.058 | 0.1681 | 0.0 |
| 74 | 4.07 | 11.8 | 0.065 | 0.1614 | 0.0 |
| 75 | 4.11 | 11.8 | 0.135 | 0.2143 | 0.1 |
| 76 | 4.16 | 11.8 | 0.092 | 0.1479 | 0.0 |
| 77 | 4.21 | 11.8 | 0.041 | 0.3824 | 0.0 |
| 78 | 4.24 | 11.8 | 0.044 | 0.1264 | 0.0 |
| 79 | 4.27 | 11.8 | 0.058 | 0.1018 | 0.0 |
| 80 | 4.37 | 11.7 | 0.044 | 0.1278 | 0.0 |
| 81 | 4.41 | 11.7 | 0.062 | 0.1711 | 0.0 |
| 82 | 4.45 | 11.7 | 0.072 | 0.1276 | 0.0 |
| 83 | 4.48 | 11.7 | 0.061 | 0.1409 | 0.0 |
| 84 | 4.50 | 11.7 | 0.052 | 0.1307 | 0.0 |
| 85 | 4.52 | 11.7 | 0.053 | 0.1421 | 0.0 |
| 86 | 4.58 | 11.7 | 0.063 | 0.1594 | 0.0 |
| 87 | 4.61 | 11.7 | 0.066 | 0.1776 | 0.0 |
| 88 | 4.66 | 11.7 | 0.045 | 0.1685 | 0.0 |
| 89 | 4.69 | 11.7 | 0.081 | 0.2309 | 0.0 |
| 90 | 4.83 | 11.6 | 0.038 | 0.3066 | 0.0 |
| 91 | 4.99 | 11.6 | 0.024 | 0.1917 | 0.0 |
| 92 | 5.01 | 11.6 | 0.037 | 0.4721 | 0.0 |
| 93 | 5.08 | 11.6 | 0.020 | 0.3025 | 0.0 |
| 94 | 5.15 | 11.6 | 0.030 | 0.1630 | 0.0 |
| 95 | 5.17 | 11.6 | 0.017 | 0.2326 | 0.0 |
| 96 | 5.21 | 11.5 | 0.038 | 0.2878 | 0.0 |
| 97 | 5.25 | 11.5 | 0.051 | 0.2984 | 0.0 |
| 98 | 5.31 | 11.5 | 0.013 | 0.3916 | 0.0 |
| 99 | 5.33 | 11.5 | 0.040 | 0.2456 | 0.0 |
| 100 | 5.39 | 11.5 | 0.012 | 0.2455 | 0.0 |
| 101 | 5.54 | 11.5 | 0.037 | 0.2878 | 0.0 |
| 102 | 5.61 | 11.4 | 0.064 | 0.2418 | 0.0 |
| 103 | 5.75 | 11.4 | 0.053 | 0.3321 | 0.0 |
| 104 | 5.80 | 11.4 | 0.092 | 0.2829 | 0.0 |
| 105 | 5.89 | 11.4 | 0.086 | 0.2603 | 0.0 |
| 106 | 5.95 | 11.3 | 0.153 | 0.2257 | 0.1 |
| 107 | 6.00 | 11.3 | 0.088 | 0.2725 | 0.0 |
| 108 | 6.27 | 11.3 | 0.053 | 0.3451 | 0.0 |
| 109 | 7.41 | 10.9 | 0.044 | 0.2717 | 0.0 |
| 110 | 7.51 | 10.9 | 0.036 | 0.3453 | 0.0 |
| 111 | 7.64 | 10.8 | 0.075 | 0.1992 | 0.0 |
| 112 | 7.72 | 10.8 | 0.122 | 0.1460 | 0.1 |
| 113 | 7.81 | 10.8 | 0.139 | 0.1314 | 0.1 |
| 114 | 7.85 | 10.7 | 0.159 | 0.1341 | 0.1 |
| 115 | 7.89 | 10.7 | 0.194 | 0.1262 | 0.3 |
| 116 | 7.92 | 10.7 | 0.208 | 0.1192 | 0.3 |
| 117 | 7.97 | 10.7 | 0.200 | 0.1158 | 0.3 |
| 118 | 8.05 | 10.7 | 0.291 | 0.1053 | 0.6 |
| 119 | 8.16 | 10.6 | 0.208 | 0.1290 | 0.2 |
| 120 | 8.38 | 10.5 | 0.101 | 0.2101 | 0.0 |
| 121 | 8.44 | 10.5 | 0.131 | 0.1751 | 0.1 |
| 122 | 8.48 | 10.5 | 0.076 | 0.2510 | 0.0 |
| 123 | 8.58 | 10.5 | 0.082 | 0.1925 | 0.0 |
| 124 | 8.64 | 10.5 | 0.105 | 0.1291 | 0.1 |
| 125 | 8.74 | 10.4 | 0.132 | 0.1443 | 0.1 |
| 126 | 8.80 | 10.4 | 0.224 | 0.1266 | 0.3 |

The heat capacity comes to 1.48 MJ/(m³ K), and the last column to 0.238 W/(m K). The mean mode moves at 0.19 km/s and has a width of 0.16 THz, against a mean spacing between branches of 8.89/126 = 0.071 THz. Weighted by the particle conductivity, the median speed is 1.44 km/s, the median lifetime 9.0 ps and the median mean free path 15 nm.

#### The conductivity

Conductivities are in W/(m K). x, y and z are the Cartesian axes in which the conventional cell's unit vectors are a = (1.000, −0.001, 0.000), b = (−0.393, 0.919, −0.002), c = (−0.136, −0.370, 0.919).

| T (K) | xx | yy | zz | yz | xz | xy | Mean as particles | Mean between branches | Mean in total | Width ÷ frequency, capped at 100%, mean by heat capacity |
| --- | --- | --- | --- | --- | --- | --- | --- | --- | --- | --- |
| 50 | 2.175 | 1.802 | 1.413 | −0.387 | 0.088 | −0.105 | 1.735 | 0.062 | 1.797 | 0.7% |
| 100 | 1.099 | 0.864 | 0.671 | −0.219 | 0.043 | −0.053 | 0.749 | 0.129 | 0.878 | 1.4% |
| 150 | 0.826 | 0.627 | 0.481 | −0.179 | 0.031 | −0.040 | 0.483 | 0.161 | 0.645 | 2.1% |
| 200 | 0.699 | 0.518 | 0.395 | −0.160 | 0.025 | −0.034 | 0.359 | 0.179 | 0.537 | 2.8% |
| 300 | 0.574 | 0.415 | 0.313 | −0.140 | 0.020 | −0.028 | 0.238 | 0.197 | 0.434 | 4.1% |
| 400 | 0.511 | 0.365 | 0.275 | −0.128 | 0.017 | −0.025 | 0.178 | 0.205 | 0.383 | 5.4% |
| 500 | 0.471 | 0.335 | 0.253 | −0.119 | 0.015 | −0.023 | 0.142 | 0.211 | 0.353 | 6.8% |
| 600 | 0.444 | 0.315 | 0.239 | −0.113 | 0.014 | −0.022 | 0.118 | 0.214 | 0.332 | 8.1% |
| 750 | 0.414 | 0.295 | 0.227 | −0.104 | 0.013 | −0.020 | 0.095 | 0.217 | 0.312 | 10.2% |
| 900 | 0.394 | 0.282 | 0.220 | −0.097 | 0.012 | −0.019 | 0.079 | 0.220 | 0.299 | 12.2% |

At 300 K the principal values are 0.215, 0.498 and 0.590, and the terms between branches give 45% of the mean. From 300 to 600 K the mean goes as T to the power −0.38, where particles with a classical heat capacity would give −1. The value at 50 K hangs on few modes, and is the least sure.

With the heat capacity C, the mean conductivity gives the diffusivity κ/C, which sets how fast a change of temperature spreads, and the effusivity √(κC), which sets how much heat a surface takes up.

| T (K) | κ (W/(m K)) | C (MJ/(m³ K)) | Diffusivity (mm²/s) | Effusivity (W √s/(m² K)) |
| --- | --- | --- | --- | --- |
| 100 | 0.878 | 1.13 | 0.777 | 1000 |
| 300 | 0.434 | 1.48 | 0.294 | 800 |
| 600 | 0.332 | 1.52 | 0.218 | 710 |

#### Which phonons carry it

| Frequency (THz) | Particle conductivity at 300 K (mW/(m K)) |
| --- | --- |
| 0.00 to 0.44 | 70.8 |
| 0.44 to 0.89 | 107.2 |
| 0.89 to 1.33 | 32.0 |
| 1.33 to 1.78 | 12.1 |
| 1.78 to 2.22 | 4.7 |
| 2.22 to 2.67 | 3.3 |
| 2.67 to 3.11 | 2.3 |
| 3.11 to 3.56 | 1.2 |
| 3.56 to 4.00 | 0.6 |
| 4.00 to 4.45 | 0.2 |
| 4.45 to 4.89 | 0.2 |
| 4.89 to 5.34 | 0.0 |
| 5.34 to 5.78 | 0.0 |
| 5.78 to 6.23 | 0.1 |
| 6.23 to 6.67 | 0.0 |
| 6.67 to 7.12 | 0.0 |
| 7.12 to 7.56 | 0.0 |
| 7.56 to 8.01 | 1.2 |
| 8.01 to 8.45 | 0.9 |
| 8.45 to 8.90 | 0.5 |

| Mean free path up to (nm) | Share of the particle conductivity |
| --- | --- |
| 0.12 | 0.4% |
| 0.24 | 1.5% |
| 0.48 | 4.3% |
| 0.96 | 8.7% |
| 1.9 | 15.0% |
| 3.9 | 23.3% |
| 7.7 | 33.2% |
| 15 | 50.4% |
| 31 | 72.6% |

Walls a distance L apart add a rate of about v/L to each mode. This is the mean conductivity with them, taking the terms between branches as unchanged, beside that of an isotopically pure crystal.

| T (K) | Large crystal | L = 10 nm | L = 30 nm | L = 100 nm | L = 1,000 nm | No isotopes |
| --- | --- | --- | --- | --- | --- | --- |
| 100 | 0.878 | 0.333 | 0.466 | 0.632 | 0.833 | 0.881 |
| 300 | 0.434 | 0.309 | 0.356 | 0.398 | 0.429 | 0.435 |
| 600 | 0.332 | 0.285 | 0.307 | 0.322 | 0.331 | 0.333 |

#### Convergence

At 300 K, as means over directions in W/(m K):

| Run | Wave vectors | Range of the constants (Å) | As particles | Between branches | Total |
| --- | --- | --- | --- | --- | --- |
| Main | 120 | 6.65 | 0.238 | 0.197 | 0.434 |
| Coarser mesh | 48 | 6.65 | 0.207 | 0.195 | 0.402 |
| Coarser mesh and shorter range | 48 | 5.45 | 0.200 | 0.195 | 0.395 |

The runs' differences give an error bar on the mean at 300 K. Where the finer mesh gives more, what a mesh misses is taken to go as its spacing.

| Source | Arithmetic | Change (W/(m K)) |
| --- | --- | --- |
| Mesh, carried on to an endless one | (0.434 − 0.402)/(∛(120/48) − 1) | 0.090 |
| Range of the constants | 0.395 − 0.402 | −0.007 |

The root of the sum of their squares is 0.090 W/(m K).

A finite mesh misses the longest sound waves, and relaxation times treat collisions that keep the crystal momentum as if they resisted the flow. Both tend to make the value too low, and leaving out four-phonon scattering and defects makes it too high.

### Ordering F3-1

The structure (42 atoms in the primitive cell) is at rest in the potential, and its harmonic constants come from a supercell of 1680 atoms.

#### How anharmonic it is

Six supercells were drawn at each temperature from the harmonic phonons' own distribution of displacements, with zero-point motion and without modes under 0.3 THz. The measure is the rms of the force that the harmonic constants miss, over the rms of the whole force. The test's supercell is smaller than the phonons', and has harmonic constants of its own. Perturbation theory is taken here to be rough where that passes 0.4.

| T (K) | All atoms | Cr | Cu | Zn | Br | I |
| --- | --- | --- | --- | --- | --- | --- |
| 100 | 0.176 | 0.132 | 0.220 | 0.302 | 0.182 | 0.173 |
| 300 | 0.351 | 0.225 | 0.371 | 0.608 | 0.354 | 0.217 |
| 600 | 0.499 | 0.314 | 0.616 | 0.779 | 0.487 | 0.313 |

#### Third-order force constants

Each atom of the primitive cell was moved by ±0.03 Å along each axis, together with each atom within 6.66 Å of it, in a supercell of 168 atoms. That took 74,304 supercells. From the force F on a third atom, Φ = −[F(+,+) − F(+,−) − F(−,+) + F(−,−)]/(4h²), where h is the step. The constants were kept for the 48,588 ordered sets of three atoms, the first in the primitive cell, that all lie within that range of one another. They should not depend on the order of the three, and averaging over the orders changed them by 0.75%. They should also sum to zero over any one atom, since moving the whole crystal costs nothing. The cut-off breaks that rule slightly, and restoring it changed them by 0.69%.

#### Widths

A mode decays into two others, or merges with one, at a rate given by the golden rule, and its width is that rate over 2π. The sum runs over a mesh of 120 wave vectors, of which 62 are distinct, with tetrahedra for the conservation of energy. Natural isotopes add a width that doesn't depend on temperature. Widths here are full widths in THz, and a lifetime is τ = 1/(2π × width). These are the optical modes at Γ. The rule fails for a mode that is wider than its frequency, and overstates the isotopes' width in a flat branch. No separate long-range electric term is added to the phonons, so the splitting of longitudinal from transverse optical modes is missing at Γ and rough near it.

| Mode | THz | Width at 100 K | 300 K | 600 K | From isotopes | Lifetime at 300 K (ps) |
| --- | --- | --- | --- | --- | --- | --- |
| 4 | 0.96 | 0.0463 | 0.1509 | 0.3042 | 0.0001 | 1.05 |
| 5 | 1.08 | 0.0114 | 0.0376 | 0.0759 | 0.0001 | 4.23 |
| 6 | 1.12 | 0.0163 | 0.0536 | 0.1081 | 0.0002 | 2.96 |
| 7 | 1.17 | 0.0143 | 0.0470 | 0.0948 | 0.0002 | 3.38 |
| 8 | 1.20 | 0.0110 | 0.0367 | 0.0741 | 0.0001 | 4.33 |
| 9 | 1.25 | 0.0160 | 0.0541 | 0.1094 | 0.0000 | 2.94 |
| 10 | 1.29 | 0.0310 | 0.1051 | 0.2129 | 0.0002 | 1.51 |
| 11 | 1.46 | 0.0118 | 0.0385 | 0.0777 | 0.0001 | 4.13 |
| 12 | 1.48 | 0.0138 | 0.0454 | 0.0916 | 0.0001 | 3.50 |
| 13 | 1.55 | 0.0236 | 0.0800 | 0.1620 | 0.0002 | 1.99 |
| 14 | 1.60 | 0.0169 | 0.0571 | 0.1155 | 0.0002 | 2.78 |
| 15 | 1.64 | 0.0197 | 0.0655 | 0.1323 | 0.0003 | 2.42 |
| 16 | 1.69 | 0.0230 | 0.0758 | 0.1531 | 0.0003 | 2.09 |
| 17 | 1.72 | 0.0278 | 0.0916 | 0.1849 | 0.0001 | 1.74 |
| 18 | 1.78 | 0.0132 | 0.0444 | 0.0898 | 0.0002 | 3.57 |
| 19 | 1.81 | 0.0194 | 0.0626 | 0.1262 | 0.0002 | 2.53 |
| 20 | 1.85 | 0.0218 | 0.0711 | 0.1435 | 0.0002 | 2.23 |
| 21 | 1.88 | 0.0268 | 0.0894 | 0.1807 | 0.0004 | 1.77 |
| 22 | 1.91 | 0.0335 | 0.1075 | 0.2164 | 0.0001 | 1.48 |
| 23 | 1.96 | 0.0196 | 0.0651 | 0.1316 | 0.0003 | 2.43 |
| 24 | 2.04 | 0.0334 | 0.1118 | 0.2260 | 0.0007 | 1.42 |
| 25 | 2.07 | 0.0359 | 0.1188 | 0.2401 | 0.0002 | 1.34 |
| 26 | 2.08 | 0.0268 | 0.0873 | 0.1762 | 0.0004 | 1.81 |
| 27 | 2.11 | 0.0290 | 0.0957 | 0.1932 | 0.0004 | 1.66 |
| 28 | 2.12 | 0.0145 | 0.0483 | 0.0977 | 0.0004 | 3.27 |
| 29 | 2.15 | 0.0487 | 0.1600 | 0.3230 | 0.0006 | 0.991 |
| 30 | 2.22 | 0.0271 | 0.0909 | 0.1840 | 0.0002 | 1.75 |
| 31 | 2.28 | 0.0315 | 0.1008 | 0.2030 | 0.0009 | 1.56 |
| 32 | 2.32 | 0.0277 | 0.0912 | 0.1841 | 0.0008 | 1.73 |
| 33 | 2.35 | 0.0319 | 0.1038 | 0.2093 | 0.0005 | 1.53 |
| 34 | 2.37 | 0.0261 | 0.0873 | 0.1765 | 0.0004 | 1.82 |
| 35 | 2.41 | 0.0216 | 0.0725 | 0.1466 | 0.0005 | 2.18 |
| 36 | 2.48 | 0.0270 | 0.0894 | 0.1805 | 0.0003 | 1.78 |
| 37 | 2.56 | 0.0306 | 0.1000 | 0.2019 | 0.0006 | 1.58 |
| 38 | 2.56 | 0.0215 | 0.0733 | 0.1488 | 0.0006 | 2.15 |
| 39 | 2.63 | 0.0233 | 0.0744 | 0.1500 | 0.0007 | 2.12 |
| 40 | 2.66 | 0.0320 | 0.1032 | 0.2081 | 0.0001 | 1.54 |
| 41 | 2.69 | 0.0220 | 0.0712 | 0.1435 | 0.0011 | 2.20 |
| 42 | 2.72 | 0.0293 | 0.0964 | 0.1947 | 0.0016 | 1.62 |
| 43 | 2.77 | 0.0262 | 0.0873 | 0.1765 | 0.0025 | 1.77 |
| 44 | 2.79 | 0.0371 | 0.1181 | 0.2379 | 0.0012 | 1.33 |
| 45 | 2.83 | 0.0354 | 0.1135 | 0.2287 | 0.0014 | 1.39 |
| 46 | 2.87 | 0.0524 | 0.1656 | 0.3332 | 0.0036 | 0.940 |
| 47 | 2.90 | 0.0563 | 0.1798 | 0.3620 | 0.0005 | 0.883 |
| 48 | 2.96 | 0.0637 | 0.2028 | 0.4084 | 0.0016 | 0.779 |
| 49 | 2.98 | 0.0238 | 0.0747 | 0.1503 | 0.0010 | 2.10 |
| 50 | 3.01 | 0.0417 | 0.1316 | 0.2647 | 0.0025 | 1.19 |
| 51 | 3.02 | 0.0459 | 0.1461 | 0.2941 | 0.0007 | 1.08 |
| 52 | 3.07 | 0.0273 | 0.0858 | 0.1726 | 0.0018 | 1.82 |
| 53 | 3.11 | 0.0443 | 0.1412 | 0.2843 | 0.0010 | 1.12 |
| 54 | 3.15 | 0.0331 | 0.1073 | 0.2165 | 0.0017 | 1.46 |
| 55 | 3.23 | 0.0350 | 0.1077 | 0.2161 | 0.0007 | 1.47 |
| 56 | 3.25 | 0.0609 | 0.1882 | 0.3778 | 0.0013 | 0.840 |
| 57 | 3.25 | 0.0274 | 0.0853 | 0.1714 | 0.0013 | 1.84 |
| 58 | 3.31 | 0.0386 | 0.1214 | 0.2443 | 0.0017 | 1.29 |
| 59 | 3.33 | 0.0587 | 0.1841 | 0.3702 | 0.0014 | 0.858 |
| 60 | 3.36 | 0.0232 | 0.0745 | 0.1503 | 0.0017 | 2.09 |
| 61 | 3.42 | 0.0371 | 0.1185 | 0.2388 | 0.0006 | 1.34 |
| 62 | 3.43 | 0.0365 | 0.1131 | 0.2274 | 0.0009 | 1.40 |
| 63 | 3.50 | 0.0429 | 0.1340 | 0.2694 | 0.0012 | 1.18 |
| 64 | 3.56 | 0.0278 | 0.0865 | 0.1739 | 0.0012 | 1.82 |
| 65 | 3.62 | 0.0390 | 0.1207 | 0.2425 | 0.0000 | 1.32 |
| 66 | 3.64 | 0.0635 | 0.1941 | 0.3892 | 0.0025 | 0.810 |
| 67 | 3.68 | 0.0350 | 0.1089 | 0.2189 | 0.0010 | 1.45 |
| 68 | 3.73 | 0.0795 | 0.2374 | 0.4751 | 0.0000 | 0.670 |
| 69 | 3.78 | 0.0734 | 0.2246 | 0.4507 | 0.0018 | 0.703 |
| 70 | 3.81 | 0.0220 | 0.0683 | 0.1373 | 0.0025 | 2.25 |
| 71 | 3.91 | 0.0731 | 0.2215 | 0.4439 | 0.0060 | 0.700 |
| 72 | 3.95 | 0.0452 | 0.1383 | 0.2776 | 0.0001 | 1.15 |
| 73 | 4.04 | 0.0940 | 0.2788 | 0.5575 | 0.0077 | 0.555 |
| 74 | 4.06 | 0.1018 | 0.3050 | 0.6111 | 0.0001 | 0.522 |
| 75 | 4.12 | 0.0807 | 0.2369 | 0.4732 | 0.0072 | 0.652 |
| 76 | 4.15 | 0.0638 | 0.1900 | 0.3801 | 0.0054 | 0.815 |
| 77 | 4.16 | 0.0588 | 0.1742 | 0.3483 | 0.0013 | 0.907 |
| 78 | 4.24 | 0.0559 | 0.1615 | 0.3221 | 0.0000 | 0.985 |
| 79 | 4.29 | 0.0896 | 0.2585 | 0.5153 | 0.0140 | 0.584 |
| 80 | 4.34 | 0.0471 | 0.1353 | 0.2695 | 0.0000 | 1.18 |
| 81 | 4.39 | 0.1247 | 0.3599 | 0.7175 | 0.0000 | 0.442 |
| 82 | 4.46 | 0.0958 | 0.2774 | 0.5533 | 0.0191 | 0.537 |
| 83 | 4.50 | 0.0159 | 0.0489 | 0.0982 | 0.0576 | 1.50 |
| 84 | 4.54 | 0.0338 | 0.1020 | 0.2044 | 0.0093 | 1.43 |
| 85 | 4.56 | 0.0347 | 0.1025 | 0.2050 | 0.0555 | 1.01 |
| 86 | 4.60 | 0.0690 | 0.1996 | 0.3981 | 0.0471 | 0.645 |
| 87 | 4.65 | 0.1301 | 0.3781 | 0.7542 | 0.0706 | 0.355 |
| 88 | 4.70 | 0.0182 | 0.0562 | 0.1130 | 0.0617 | 1.35 |
| 89 | 4.74 | 0.0276 | 0.0868 | 0.1750 | 0.0101 | 1.64 |
| 90 | 4.78 | 0.0427 | 0.1284 | 0.2573 | 0.0114 | 1.14 |
| 91 | 5.13 | 0.0165 | 0.0507 | 0.1020 | 0.0440 | 1.68 |
| 92 | 5.19 | 0.0313 | 0.0924 | 0.1849 | 0.0000 | 1.72 |
| 93 | 5.20 | 0.0276 | 0.0832 | 0.1668 | 0.0417 | 1.27 |
| 94 | 5.22 | 0.0222 | 0.0700 | 0.1411 | 0.0148 | 1.88 |
| 95 | 5.25 | 0.0245 | 0.0745 | 0.1495 | 0.0401 | 1.39 |
| 96 | 5.34 | 0.0550 | 0.1585 | 0.3162 | 0.0231 | 0.876 |
| 97 | 5.37 | 0.0714 | 0.2010 | 0.3998 | 0.0814 | 0.564 |
| 98 | 5.46 | 0.1115 | 0.3039 | 0.6021 | 0.0158 | 0.498 |
| 99 | 5.52 | 0.0654 | 0.1805 | 0.3581 | 0.0562 | 0.672 |
| 100 | 5.58 | 0.0695 | 0.1897 | 0.3759 | 0.0088 | 0.802 |
| 101 | 5.61 | 0.0671 | 0.1842 | 0.3653 | 0.0101 | 0.819 |
| 102 | 5.64 | 0.0694 | 0.1920 | 0.3811 | 0.0027 | 0.817 |
| 103 | 5.73 | 0.0498 | 0.1377 | 0.2733 | 0.0518 | 0.840 |
| 104 | 5.78 | 0.0714 | 0.1955 | 0.3876 | 0.0383 | 0.681 |
| 105 | 5.81 | 0.0484 | 0.1314 | 0.2601 | 0.0651 | 0.810 |
| 106 | 5.89 | 0.0496 | 0.1351 | 0.2676 | 0.0000 | 1.18 |
| 107 | 5.98 | 0.0863 | 0.2351 | 0.4657 | 0.0873 | 0.494 |
| 108 | 6.05 | 0.0431 | 0.1163 | 0.2303 | 0.0809 | 0.807 |
| 109 | 6.89 | 0.0231 | 0.0601 | 0.1185 | 0.3366 | 0.401 |
| 110 | 7.53 | 0.0496 | 0.1243 | 0.2437 | 0.0544 | 0.891 |
| 111 | 7.63 | 0.0485 | 0.1210 | 0.2370 | 0.0310 | 1.05 |
| 112 | 7.67 | 0.0362 | 0.0923 | 0.1814 | 0.0187 | 1.43 |
| 113 | 7.68 | 0.0247 | 0.0644 | 0.1269 | 0.0000 | 2.47 |
| 114 | 7.74 | 0.0338 | 0.0853 | 0.1675 | 0.0491 | 1.18 |
| 115 | 7.77 | 0.0367 | 0.0950 | 0.1870 | 0.0047 | 1.60 |
| 116 | 7.81 | 0.0353 | 0.0944 | 0.1867 | 0.0186 | 1.41 |
| 117 | 7.87 | 0.0253 | 0.0661 | 0.1303 | 0.0066 | 2.19 |
| 118 | 7.98 | 0.0321 | 0.0830 | 0.1634 | 0.0227 | 1.51 |
| 119 | 8.01 | 0.0306 | 0.0794 | 0.1563 | 0.0080 | 1.82 |
| 120 | 8.27 | 0.0378 | 0.0914 | 0.1784 | 0.0212 | 1.41 |
| 121 | 8.57 | 0.0234 | 0.0579 | 0.1133 | 0.0901 | 1.08 |
| 122 | 8.66 | 0.0353 | 0.0862 | 0.1684 | 0.0712 | 1.01 |
| 123 | 8.68 | 0.0281 | 0.0699 | 0.1369 | 0.0343 | 1.53 |
| 124 | 8.75 | 0.0414 | 0.1018 | 0.1990 | 0.0711 | 0.920 |
| 125 | 8.75 | 0.0504 | 0.1223 | 0.2387 | 0.0724 | 0.818 |
| 126 | 8.86 | 0.0853 | 0.2026 | 0.3944 | 0.0273 | 0.692 |

Over the whole mesh at 300 K, with the branches numbered by frequency and the means weighted by heat capacity:

| Branch | Mean THz | Heat capacity (kJ/(m³ K)) | Mean speed (km/s) | Mean width (THz) | Particle conductivity (mW/(m K)) |
| --- | --- | --- | --- | --- | --- |
| 1 | 0.58 | 12.2 | 1.175 | 0.0187 | 102.6 |
| 2 | 0.69 | 12.2 | 1.187 | 0.0224 | 95.7 |
| 3 | 0.82 | 12.2 | 1.065 | 0.0419 | 81.5 |
| 4 | 0.94 | 12.3 | 0.853 | 0.0485 | 23.8 |
| 5 | 1.01 | 12.3 | 0.703 | 0.0503 | 13.1 |
| 6 | 1.07 | 12.2 | 0.534 | 0.0521 | 6.2 |
| 7 | 1.13 | 12.2 | 0.570 | 0.0509 | 7.9 |
| 8 | 1.19 | 12.2 | 0.446 | 0.0547 | 4.8 |
| 9 | 1.23 | 12.2 | 0.479 | 0.0527 | 5.2 |
| 10 | 1.29 | 12.2 | 0.498 | 0.0527 | 5.7 |
| 11 | 1.35 | 12.2 | 0.581 | 0.0495 | 8.4 |
| 12 | 1.43 | 12.2 | 0.505 | 0.0524 | 5.3 |
| 13 | 1.49 | 12.2 | 0.525 | 0.0567 | 5.0 |
| 14 | 1.57 | 12.2 | 0.530 | 0.0681 | 4.1 |
| 15 | 1.63 | 12.2 | 0.360 | 0.0819 | 1.8 |
| 16 | 1.68 | 12.2 | 0.401 | 0.0878 | 1.7 |
| 17 | 1.74 | 12.2 | 0.323 | 0.0722 | 1.5 |
| 18 | 1.79 | 12.2 | 0.265 | 0.0807 | 0.9 |
| 19 | 1.84 | 12.2 | 0.243 | 0.0938 | 0.7 |
| 20 | 1.87 | 12.2 | 0.267 | 0.0974 | 0.7 |
| 21 | 1.92 | 12.2 | 0.236 | 0.0819 | 0.6 |
| 22 | 1.95 | 12.2 | 0.213 | 0.0880 | 0.5 |
| 23 | 1.99 | 12.2 | 0.197 | 0.0885 | 0.4 |
| 24 | 2.03 | 12.2 | 0.215 | 0.0914 | 0.4 |
| 25 | 2.06 | 12.2 | 0.187 | 0.0813 | 0.4 |
| 26 | 2.09 | 12.2 | 0.158 | 0.0907 | 0.2 |
| 27 | 2.12 | 12.2 | 0.177 | 0.0997 | 0.3 |
| 28 | 2.16 | 12.2 | 0.210 | 0.0944 | 0.4 |
| 29 | 2.20 | 12.2 | 0.164 | 0.0873 | 0.2 |
| 30 | 2.24 | 12.1 | 0.196 | 0.0870 | 0.4 |
| 31 | 2.27 | 12.1 | 0.176 | 0.0921 | 0.3 |
| 32 | 2.31 | 12.1 | 0.183 | 0.0991 | 0.3 |
| 33 | 2.36 | 12.1 | 0.163 | 0.0940 | 0.3 |
| 34 | 2.39 | 12.1 | 0.144 | 0.0760 | 0.2 |
| 35 | 2.42 | 12.1 | 0.150 | 0.0930 | 0.2 |
| 36 | 2.45 | 12.1 | 0.154 | 0.1021 | 0.2 |
| 37 | 2.50 | 12.1 | 0.216 | 0.0897 | 0.5 |
| 38 | 2.55 | 12.1 | 0.281 | 0.0941 | 0.7 |
| 39 | 2.59 | 12.1 | 0.243 | 0.0989 | 0.5 |
| 40 | 2.62 | 12.1 | 0.260 | 0.0931 | 0.9 |
| 41 | 2.68 | 12.1 | 0.200 | 0.1091 | 0.4 |
| 42 | 2.71 | 12.1 | 0.179 | 0.1015 | 0.3 |
| 43 | 2.74 | 12.1 | 0.165 | 0.1102 | 0.2 |
| 44 | 2.78 | 12.1 | 0.172 | 0.0985 | 0.3 |
| 45 | 2.82 | 12.1 | 0.194 | 0.1042 | 0.3 |
| 46 | 2.85 | 12.1 | 0.190 | 0.1031 | 0.3 |
| 47 | 2.90 | 12.1 | 0.173 | 0.1199 | 0.2 |
| 48 | 2.94 | 12.1 | 0.199 | 0.1289 | 0.3 |
| 49 | 2.97 | 12.1 | 0.166 | 0.1156 | 0.2 |
| 50 | 3.01 | 12.0 | 0.172 | 0.1138 | 0.2 |
| 51 | 3.05 | 12.0 | 0.217 | 0.1335 | 0.4 |
| 52 | 3.08 | 12.0 | 0.188 | 0.1172 | 0.3 |
| 53 | 3.11 | 12.0 | 0.165 | 0.1247 | 0.2 |
| 54 | 3.15 | 12.0 | 0.186 | 0.1196 | 0.2 |
| 55 | 3.18 | 12.0 | 0.141 | 0.1136 | 0.1 |
| 56 | 3.22 | 12.0 | 0.169 | 0.1222 | 0.2 |
| 57 | 3.25 | 12.0 | 0.145 | 0.1237 | 0.1 |
| 58 | 3.28 | 12.0 | 0.173 | 0.1211 | 0.2 |
| 59 | 3.32 | 12.0 | 0.168 | 0.1297 | 0.2 |
| 60 | 3.35 | 12.0 | 0.143 | 0.1424 | 0.1 |
| 61 | 3.40 | 12.0 | 0.120 | 0.1409 | 0.1 |
| 62 | 3.44 | 12.0 | 0.149 | 0.1308 | 0.1 |
| 63 | 3.51 | 12.0 | 0.157 | 0.1263 | 0.2 |
| 64 | 3.53 | 12.0 | 0.152 | 0.1224 | 0.2 |
| 65 | 3.57 | 12.0 | 0.169 | 0.1450 | 0.2 |
| 66 | 3.64 | 11.9 | 0.137 | 0.1865 | 0.1 |
| 67 | 3.69 | 11.9 | 0.184 | 0.1863 | 0.1 |
| 68 | 3.76 | 11.9 | 0.183 | 0.1994 | 0.1 |
| 69 | 3.81 | 11.9 | 0.159 | 0.1644 | 0.2 |
| 70 | 3.86 | 11.9 | 0.224 | 0.1249 | 0.3 |
| 71 | 3.92 | 11.9 | 0.097 | 0.1971 | 0.0 |
| 72 | 3.98 | 11.9 | 0.111 | 0.2037 | 0.0 |
| 73 | 4.03 | 11.9 | 0.072 | 0.2706 | 0.0 |
| 74 | 4.09 | 11.9 | 0.066 | 0.2203 | 0.0 |
| 75 | 4.12 | 11.8 | 0.081 | 0.2071 | 0.0 |
| 76 | 4.15 | 11.8 | 0.077 | 0.2142 | 0.0 |
| 77 | 4.19 | 11.8 | 0.100 | 0.1634 | 0.0 |
| 78 | 4.26 | 11.8 | 0.054 | 0.2109 | 0.0 |
| 79 | 4.29 | 11.8 | 0.062 | 0.2389 | 0.0 |
| 80 | 4.33 | 11.8 | 0.041 | 0.1777 | 0.0 |
| 81 | 4.39 | 11.8 | 0.025 | 0.3799 | 0.0 |
| 82 | 4.47 | 11.8 | 0.055 | 0.3400 | 0.0 |
| 83 | 4.51 | 11.8 | 0.021 | 0.1385 | 0.0 |
| 84 | 4.54 | 11.8 | 0.027 | 0.1236 | 0.0 |
| 85 | 4.57 | 11.7 | 0.026 | 0.1584 | 0.0 |
| 86 | 4.60 | 11.7 | 0.036 | 0.1995 | 0.0 |
| 87 | 4.65 | 11.7 | 0.041 | 0.3588 | 0.0 |
| 88 | 4.69 | 11.7 | 0.045 | 0.1069 | 0.0 |
| 89 | 4.74 | 11.7 | 0.034 | 0.1661 | 0.0 |
| 90 | 4.77 | 11.7 | 0.094 | 0.1438 | 0.0 |
| 91 | 5.14 | 11.6 | 0.015 | 0.2074 | 0.0 |
| 92 | 5.19 | 11.6 | 0.024 | 0.1300 | 0.0 |
| 93 | 5.21 | 11.6 | 0.020 | 0.1530 | 0.0 |
| 94 | 5.22 | 11.6 | 0.021 | 0.1359 | 0.0 |
| 95 | 5.24 | 11.6 | 0.018 | 0.1813 | 0.0 |
| 96 | 5.35 | 11.6 | 0.038 | 0.1730 | 0.0 |
| 97 | 5.37 | 11.6 | 0.033 | 0.3263 | 0.0 |
| 98 | 5.47 | 11.5 | 0.033 | 0.3892 | 0.0 |
| 99 | 5.53 | 11.5 | 0.076 | 0.2521 | 0.0 |
| 100 | 5.59 | 11.5 | 0.030 | 0.4352 | 0.0 |
| 101 | 5.62 | 11.5 | 0.055 | 0.2842 | 0.0 |
| 102 | 5.66 | 11.5 | 0.055 | 0.2651 | 0.0 |
| 103 | 5.72 | 11.5 | 0.102 | 0.2011 | 0.0 |
| 104 | 5.79 | 11.4 | 0.124 | 0.2045 | 0.1 |
| 105 | 5.84 | 11.4 | 0.112 | 0.1774 | 0.1 |
| 106 | 5.92 | 11.4 | 0.123 | 0.2076 | 0.1 |
| 107 | 5.99 | 11.4 | 0.113 | 0.2388 | 0.0 |
| 108 | 6.06 | 11.4 | 0.086 | 0.2121 | 0.0 |
| 109 | 6.90 | 11.1 | 0.052 | 0.3370 | 0.0 |
| 110 | 7.54 | 10.9 | 0.138 | 0.1666 | 0.1 |
| 111 | 7.60 | 10.9 | 0.153 | 0.1593 | 0.1 |
| 112 | 7.66 | 10.9 | 0.091 | 0.1892 | 0.0 |
| 113 | 7.70 | 10.8 | 0.066 | 0.1324 | 0.0 |
| 114 | 7.75 | 10.8 | 0.097 | 0.1339 | 0.0 |
| 115 | 7.80 | 10.8 | 0.093 | 0.1272 | 0.0 |
| 116 | 7.87 | 10.8 | 0.202 | 0.1102 | 0.3 |
| 117 | 7.94 | 10.8 | 0.281 | 0.0907 | 0.6 |
| 118 | 8.02 | 10.7 | 0.320 | 0.0969 | 0.8 |
| 119 | 8.16 | 10.7 | 0.539 | 0.1007 | 2.4 |
| 120 | 8.31 | 10.6 | 0.156 | 0.1843 | 0.1 |
| 121 | 8.56 | 10.5 | 0.078 | 0.1739 | 0.0 |
| 122 | 8.63 | 10.5 | 0.106 | 0.1226 | 0.1 |
| 123 | 8.66 | 10.5 | 0.103 | 0.1252 | 0.1 |
| 124 | 8.73 | 10.5 | 0.113 | 0.1507 | 0.1 |
| 125 | 8.76 | 10.5 | 0.104 | 0.1518 | 0.0 |
| 126 | 8.86 | 10.4 | 0.262 | 0.1417 | 0.3 |

The heat capacity comes to 1.48 MJ/(m³ K), and the last column to 0.397 W/(m K). The mean mode moves at 0.21 km/s and has a width of 0.14 THz, against a mean spacing between branches of 8.95/126 = 0.071 THz. Weighted by the particle conductivity, the median speed is 1.49 km/s, the median lifetime 13 ps and the median mean free path 19 nm.

#### The conductivity

Conductivities are in W/(m K). x, y and z are the Cartesian axes in which the conventional cell's unit vectors are a = (1.000, 0.000, 0.000), b = (−0.141, 0.990, 0.000), c = (−0.386, −0.359, 0.850).

| T (K) | xx | yy | zz | yz | xz | xy | Mean as particles | Mean between branches | Mean in total | Width ÷ frequency, capped at 100%, mean by heat capacity |
| --- | --- | --- | --- | --- | --- | --- | --- | --- | --- | --- |
| 50 | 4.075 | 2.725 | 2.321 | −0.696 | −0.385 | 0.403 | 2.977 | 0.063 | 3.040 | 0.6% |
| 100 | 1.906 | 1.247 | 1.028 | −0.334 | −0.181 | 0.193 | 1.259 | 0.135 | 1.394 | 1.2% |
| 150 | 1.357 | 0.877 | 0.696 | −0.245 | −0.126 | 0.139 | 0.810 | 0.167 | 0.976 | 1.8% |
| 200 | 1.101 | 0.706 | 0.544 | −0.204 | −0.100 | 0.113 | 0.600 | 0.184 | 0.784 | 2.4% |
| 300 | 0.849 | 0.542 | 0.399 | −0.162 | −0.075 | 0.088 | 0.397 | 0.200 | 0.597 | 3.6% |
| 400 | 0.722 | 0.461 | 0.329 | −0.140 | −0.062 | 0.075 | 0.297 | 0.207 | 0.504 | 4.7% |
| 500 | 0.643 | 0.412 | 0.289 | −0.126 | −0.054 | 0.067 | 0.237 | 0.211 | 0.448 | 5.9% |
| 600 | 0.589 | 0.380 | 0.263 | −0.115 | −0.048 | 0.061 | 0.198 | 0.213 | 0.411 | 7.1% |
| 750 | 0.534 | 0.348 | 0.238 | −0.103 | −0.043 | 0.055 | 0.158 | 0.215 | 0.373 | 8.9% |
| 900 | 0.496 | 0.327 | 0.223 | −0.094 | −0.039 | 0.050 | 0.132 | 0.217 | 0.349 | 10.6% |

At 300 K the principal values are 0.292, 0.596 and 0.902, and the terms between branches give 33% of the mean. From 300 to 600 K the mean goes as T to the power −0.54, where particles with a classical heat capacity would give −1. The value at 50 K hangs on few modes, and is the least sure.

With the heat capacity C, the mean conductivity gives the diffusivity κ/C, which sets how fast a change of temperature spreads, and the effusivity √(κC), which sets how much heat a surface takes up.

| T (K) | κ (W/(m K)) | C (MJ/(m³ K)) | Diffusivity (mm²/s) | Effusivity (W √s/(m² K)) |
| --- | --- | --- | --- | --- |
| 100 | 1.39 | 1.13 | 1.23 | 1260 |
| 300 | 0.597 | 1.48 | 0.402 | 940 |
| 600 | 0.411 | 1.53 | 0.268 | 790 |

#### Which phonons carry it

| Frequency (THz) | Particle conductivity at 300 K (mW/(m K)) |
| --- | --- |
| 0.00 to 0.45 | 92.9 |
| 0.45 to 0.90 | 196.4 |
| 0.90 to 1.34 | 60.0 |
| 1.34 to 1.79 | 25.3 |
| 1.79 to 2.24 | 5.6 |
| 2.24 to 2.69 | 4.6 |
| 2.69 to 3.14 | 3.4 |
| 3.14 to 3.58 | 1.8 |
| 3.58 to 4.03 | 1.0 |
| 4.03 to 4.48 | 0.2 |
| 4.48 to 4.93 | 0.1 |
| 4.93 to 5.37 | 0.0 |
| 5.37 to 5.82 | 0.1 |
| 5.82 to 6.27 | 0.2 |
| 6.27 to 6.72 | 0.0 |
| 6.72 to 7.17 | 0.0 |
| 7.17 to 7.61 | 0.2 |
| 7.61 to 8.06 | 1.8 |
| 8.06 to 8.51 | 2.5 |
| 8.51 to 8.96 | 0.6 |

| Mean free path up to (nm) | Share of the particle conductivity |
| --- | --- |
| 0.24 | 0.8% |
| 0.48 | 2.5% |
| 0.96 | 5.4% |
| 1.9 | 9.3% |
| 3.9 | 16.1% |
| 7.7 | 28.0% |
| 15 | 43.9% |
| 31 | 61.6% |
| 62 | 90.0% |

Walls a distance L apart add a rate of about v/L to each mode. This is the mean conductivity with them, taking the terms between branches as unchanged, beside that of an isotopically pure crystal.

| T (K) | Large crystal | L = 10 nm | L = 30 nm | L = 100 nm | L = 1,000 nm | No isotopes |
| --- | --- | --- | --- | --- | --- | --- |
| 100 | 1.39 | 0.409 | 0.618 | 0.903 | 1.30 | 1.40 |
| 300 | 0.597 | 0.361 | 0.442 | 0.521 | 0.586 | 0.598 |
| 600 | 0.411 | 0.319 | 0.358 | 0.389 | 0.408 | 0.411 |

#### Convergence

At 300 K, as means over directions in W/(m K):

| Run | Wave vectors | Range of the constants (Å) | As particles | Between branches | Total |
| --- | --- | --- | --- | --- | --- |
| Main | 120 | 6.66 | 0.397 | 0.200 | 0.597 |
| Coarser mesh | 48 | 6.66 | 0.341 | 0.197 | 0.538 |
| Coarser mesh and shorter range | 48 | 5.46 | 0.317 | 0.197 | 0.515 |

The runs' differences give an error bar on the mean at 300 K. Where the finer mesh gives more, what a mesh misses is taken to go as its spacing.

| Source | Arithmetic | Change (W/(m K)) |
| --- | --- | --- |
| Mesh, carried on to an endless one | (0.597 − 0.538)/(∛(120/48) − 1) | 0.165 |
| Range of the constants | 0.515 − 0.538 | −0.023 |

The root of the sum of their squares is 0.167 W/(m K).

A finite mesh misses the longest sound waves, and relaxation times treat collisions that keep the crystal momentum as if they resisted the flow. Both tend to make the value too low, and leaving out four-phonon scattering and defects makes it too high.

### The polymorph's values

| T (K) | Mean over directions (W/(m K)) | Share from coherence between branches | Spread among orderings |
| --- | --- | --- | --- |
| 100 | 1.21 | 11% | 0.26 |
| 200 | 0.690 | 26% | 0.12 |
| 300 | 0.534 | 37% | 0.077 |
| 600 | 0.380 | 56% | 0.037 |
| 900 | 0.330 | 66% | 0.024 |

At 300 K the mean is 0.53 ± 0.12 W/(m K). That bar is the mean's alone, and covers the mesh and the range of the third-order constants, but those constants weren't tested against DFT for ordering F3-15, ordering F3-262, ordering F3-566 or ordering F3-1. It doesn't cover the harmonic supercell's size, four-phonon scattering, the shift of frequencies with temperature or defects, which may matter more.

At 300 K ordering F3-15 conducts 0.670, 0.437 and 0.551 W/(m K) along its conventional axes a, b and c. Half of its particle part comes from mean free paths under 15 nm, and grains of 30 nm would bring the average over the orderings down to 0.405 W/(m K).

The error bar is the weighted mean of the orderings' own, which are 0.068 for ordering F3-15, 0.200 for ordering F3-262, 0.090 for ordering F3-566 and 0.167 for ordering F3-1. The formula for the coherence counts beating within one layer, chain or molecular unit as flow, even where no force joins that unit to the next. So it can overstate the conductivity across weak bonds, and with it the mean, which the bar doesn't cover. In ordering F3-262 a coarser mesh changes the value at 300 K by −11%, so it isn't converged to better than that. The potential has no spins, so magnetic order, its heat capacity and its coupling to the lattice are left out. In ordering F3-15 58% of the rms force at 600 K isn't harmonic, so its values at that temperature and above are rough. For Zn in ordering F3-15 46% of the rms force isn't harmonic at 300 K, so that element's motion is rough from there. In ordering F3-262 48% of the rms force at 600 K isn't harmonic, so its values at that temperature and above are rough. For Zn in ordering F3-262 58% of the rms force isn't harmonic at 300 K, so that element's motion is rough from there. In ordering F3-566 55% of the rms force at 600 K isn't harmonic, so its values at that temperature and above are rough. For Zn in ordering F3-566 59% of the rms force isn't harmonic at 300 K, so that element's motion is rough from there. In ordering F3-1 50% of the rms force at 600 K isn't harmonic, so its values at that temperature and above are rough. For Zn in ordering F3-1 61% of the rms force isn't harmonic at 300 K, so that element's motion is rough from there. No separate long-range electric term is added to the phonons, so the splitting of longitudinal from transverse optical modes is missing at Γ and rough near it. The values are for a perfect crystal, and assume that the phase survives at each temperature.



## Inelastic neutron scattering of polymorph F3

The phonons here are calculated in the learned interatomic potential that was used for the structure search.

A neutron that creates a phonon loses that phonon's energy, so the scattering at each momentum transfer Q maps the spectrum. For one mode of angular frequency ω and eigenvector e, the strength is |Σ b·exp(−Q·U·Q/2)·(Q·e)/√m|²·(n + 1)·ħ/(2ω). Σ runs over the primitive cell's N atoms, b is the natural element's coherent scattering length in pymatgen's table, U the atom's mean square displacement, m its mass and n the mode's occupation. The dynamical matrix is taken at Q with the atoms' positions in its phases, so e already holds the phase factor through which the atoms interfere. S(Q, E) is the sum of the strengths in an energy bin, averaged over the directions of Q, and divided by N and by the bin's width. Modes under 0.1 THz are left out.

Polymorph F3 is an ensemble of orderings. This covers ordering F3-15 (P1, 42 atoms), ordering F3-262 (P1, 42 atoms), ordering F3-566 (P1, 42 atoms) and ordering F3-1 (P1, 42 atoms), which stand for 46%, 31%, 15% and 8% of its weight at 300 K, each for itself and for any uncalculated orderings that are assigned to it.

### Ordering F3-15

The phonons are the learned potential's, from a supercell of 1680 atoms. In each of 40 shells of Q, 0.25 1/Å thick, 100 vectors were drawn at random. The table gives S(Q, E) in thousandths of fm² per meV and atom, averaged over ranges of Q in 1/Å. Empty rows are skipped. Below the optical modes the scattering comes from few of the vectors, and is the least sure. Warming fills the low modes, but its thermal factor also weakens every one-phonon line, so the warm spectrum can lie under the cold one at high energies.

| Energy (meV) | 20 K, Q 0 to 2 | 20 K, Q 2 to 4 | 20 K, Q 4 to 6 | 20 K, Q 6 to 8 | 20 K, Q 8 to 10 | 300 K, Q 2 to 10 |
| --- | --- | --- | --- | --- | --- | --- |
| 0.0 to 1.0 | 0.4 | 13.4 | 8.6 | 78.3 | 264.9 | 395.7 |
| 1.0 to 1.9 | 1.3 | 23.5 | 85.3 | 264.7 | 169.9 | 691.1 |
| 1.9 to 2.9 | 2.4 | 39.6 | 109.6 | 212.0 | 273.4 | 584.6 |
| 2.9 to 3.8 | 6.2 | 67.3 | 188.5 | 242.1 | 431.7 | 668.5 |
| 3.8 to 4.8 | 5.9 | 73.1 | 165.8 | 290.8 | 514.9 | 633.7 |
| 4.8 to 5.8 | 6.1 | 67.9 | 165.6 | 300.0 | 451.9 | 522.0 |
| 5.8 to 6.7 | 6.2 | 54.0 | 148.1 | 257.9 | 401.0 | 389.1 |
| 6.7 to 7.7 | 5.0 | 53.1 | 139.4 | 247.1 | 360.9 | 328.2 |
| 7.7 to 8.6 | 6.5 | 63.7 | 158.1 | 282.6 | 396.1 | 342.3 |
| 8.6 to 9.6 | 6.2 | 60.0 | 147.4 | 267.9 | 400.7 | 301.8 |
| 9.6 to 10.6 | 5.4 | 56.3 | 127.9 | 241.8 | 345.4 | 254.9 |
| 10.6 to 11.5 | 4.8 | 44.9 | 109.3 | 191.5 | 293.8 | 197.7 |
| 11.5 to 12.5 | 4.8 | 37.8 | 102.3 | 192.5 | 272.7 | 178.6 |
| 12.5 to 13.5 | 4.8 | 36.3 | 94.0 | 172.8 | 255.2 | 154.7 |
| 13.5 to 14.4 | 4.2 | 32.9 | 83.2 | 155.8 | 226.0 | 133.6 |
| 14.4 to 15.4 | 3.1 | 23.0 | 62.0 | 115.1 | 161.4 | 95.0 |
| 15.4 to 16.3 | 2.7 | 21.2 | 56.6 | 98.6 | 151.1 | 80.9 |
| 16.3 to 17.3 | 3.7 | 24.9 | 66.8 | 121.0 | 189.7 | 94.1 |
| 17.3 to 18.3 | 2.5 | 16.5 | 45.0 | 81.4 | 122.2 | 62.5 |
| 18.3 to 19.2 | 4.5 | 33.8 | 85.6 | 152.6 | 244.8 | 116.2 |
| 19.2 to 20.2 | 2.3 | 13.7 | 36.2 | 66.8 | 103.1 | 46.6 |
| 20.2 to 21.1 | 0.7 | 4.6 | 11.5 | 21.0 | 30.5 | 15.2 |
| 21.1 to 22.1 | 4.3 | 22.3 | 59.4 | 106.0 | 165.5 | 72.5 |
| 22.1 to 23.1 | 3.9 | 15.9 | 42.4 | 79.0 | 119.1 | 48.4 |
| 23.1 to 24.0 | 3.6 | 14.0 | 39.9 | 74.0 | 118.5 | 41.0 |
| 24.0 to 25.0 | 1.7 | 7.0 | 18.9 | 37.1 | 55.3 | 19.5 |
| 25.0 to 25.9 | 1.8 | 8.1 | 21.4 | 41.7 | 62.7 | 22.6 |
| 27.9 to 28.8 | 0.0 | 0.0 | 0.0 | 0.1 | 0.2 | 0.1 |
| 28.8 to 29.8 | 0.3 | 1.4 | 4.0 | 7.0 | 11.3 | 4.6 |
| 30.7 to 31.7 | 1.0 | 4.3 | 11.9 | 23.7 | 34.2 | 13.5 |
| 31.7 to 32.7 | 1.2 | 4.6 | 13.6 | 27.8 | 39.0 | 15.0 |
| 32.7 to 33.6 | 1.2 | 4.4 | 12.6 | 20.6 | 36.8 | 13.3 |
| 33.6 to 34.6 | 0.5 | 2.0 | 5.7 | 10.6 | 16.3 | 6.0 |
| 34.6 to 35.5 | 0.4 | 1.3 | 4.1 | 7.8 | 12.0 | 4.6 |
| 35.5 to 36.5 | 1.4 | 5.3 | 13.7 | 29.9 | 44.2 | 16.1 |
| 36.5 to 37.5 | 0.1 | 0.7 | 1.9 | 3.3 | 7.3 | 2.0 |

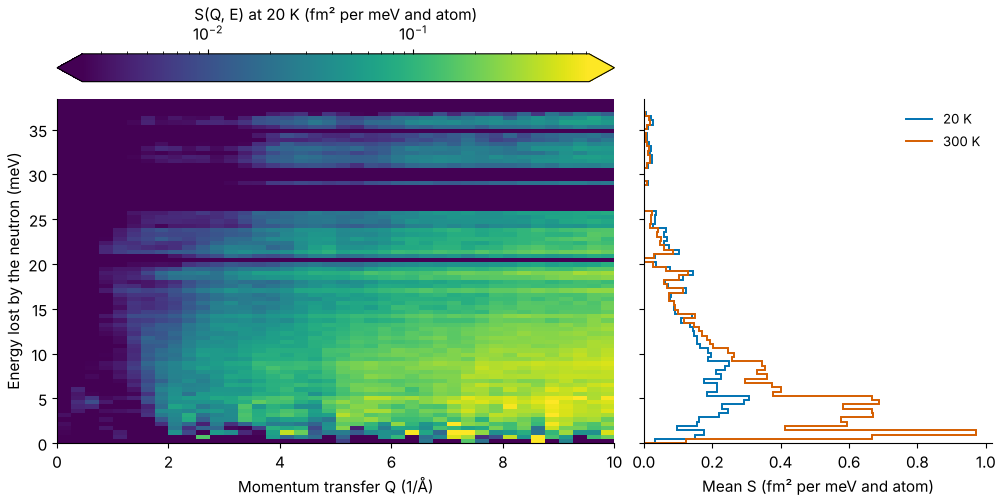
The coherent one-phonon scattering by a powder of ordering F3-15 at 20 K (left, on a logarithmic scale), and its mean over Q from 2 to 10 1/Å at two temperatures (right). The speckle comes from sampling 100 vectors in each shell of Q.

These are the peaks of the mean spectrum at 20 K. A peak is a bin, 0.48 meV wide, that stands over three combined standard errors above the dip between it and any higher one. The search starts after the first bin that lies wholly above 0.1 THz, and at most the ten highest are listed.

| Energy (meV) | THz | S (fm² per meV and atom) | Standard error of S over ten batches of directions |
| --- | --- | --- | --- |
| 5.0 | 1.22 | 0.3087 | ±0.0079 |
| 8.9 | 2.15 | 0.2490 | ±0.0053 |
| 14.2 | 3.43 | 0.1399 | ±0.0026 |
| 17.1 | 4.12 | 0.1221 | ±0.0017 |
| 19.0 | 4.59 | 0.1430 | ±0.0026 |
| 21.4 | 5.17 | 0.1033 | ±0.0024 |
| 22.8 | 5.52 | 0.0688 | ±0.0021 |
| 25.7 | 6.21 | 0.0349 | ±0.0011 |
| 31.9 | 7.72 | 0.0249 | ±0.0007 |
| 35.8 | 8.65 | 0.0260 | ±0.0011 |

### Ordering F3-262

The phonons are the learned potential's, from a supercell of 1680 atoms. In each of 40 shells of Q, 0.25 1/Å thick, 100 vectors were drawn at random. The table gives S(Q, E) in thousandths of fm² per meV and atom, averaged over ranges of Q in 1/Å. Empty rows are skipped. Below the optical modes the scattering comes from few of the vectors, and is the least sure. Warming fills the low modes, but its thermal factor also weakens every one-phonon line, so the warm spectrum can lie under the cold one at high energies.

| Energy (meV) | 20 K, Q 0 to 2 | 20 K, Q 2 to 4 | 20 K, Q 4 to 6 | 20 K, Q 6 to 8 | 20 K, Q 8 to 10 | 300 K, Q 2 to 10 |
| --- | --- | --- | --- | --- | --- | --- |
| 0.0 to 1.0 | 0.2 | 2.9 | 12.5 | 37.8 | 276.4 | 339.8 |
| 1.0 to 1.9 | 1.3 | 25.0 | 64.9 | 265.3 | 154.8 | 656.3 |
| 1.9 to 2.9 | 1.8 | 35.0 | 87.2 | 187.6 | 225.6 | 522.6 |
| 2.9 to 3.8 | 4.5 | 53.9 | 140.3 | 161.7 | 335.8 | 550.2 |
| 3.8 to 4.8 | 5.6 | 71.2 | 193.2 | 305.6 | 515.1 | 703.1 |
| 4.8 to 5.7 | 6.4 | 76.3 | 180.7 | 336.2 | 496.3 | 591.5 |
| 5.7 to 6.7 | 4.8 | 46.4 | 123.5 | 206.6 | 333.8 | 342.2 |
| 6.7 to 7.6 | 5.0 | 51.4 | 135.5 | 228.4 | 346.6 | 327.0 |
| 7.6 to 8.6 | 6.1 | 59.1 | 145.2 | 261.2 | 378.9 | 340.2 |
| 8.6 to 9.5 | 6.4 | 64.5 | 162.5 | 282.4 | 419.1 | 338.0 |
| 9.5 to 10.5 | 5.2 | 55.3 | 125.6 | 248.2 | 347.2 | 263.5 |
| 10.5 to 11.4 | 5.9 | 52.0 | 129.2 | 242.6 | 348.6 | 244.3 |
| 11.4 to 12.4 | 4.7 | 38.3 | 103.6 | 188.0 | 273.6 | 181.8 |
| 12.4 to 13.3 | 4.6 | 37.5 | 91.1 | 172.3 | 251.1 | 158.2 |
| 13.3 to 14.3 | 5.2 | 37.0 | 97.4 | 179.0 | 267.3 | 157.8 |
| 14.3 to 15.2 | 3.2 | 23.8 | 63.5 | 115.1 | 171.1 | 99.6 |
| 15.2 to 16.2 | 3.4 | 25.7 | 70.2 | 125.3 | 185.3 | 104.6 |
| 16.2 to 17.1 | 3.2 | 20.8 | 54.5 | 100.4 | 154.7 | 80.3 |
| 17.1 to 18.1 | 3.1 | 20.7 | 54.1 | 98.1 | 149.9 | 77.0 |
| 18.1 to 19.0 | 4.8 | 32.6 | 83.1 | 151.6 | 242.4 | 116.9 |
| 19.0 to 20.0 | 2.0 | 15.1 | 40.7 | 72.6 | 110.8 | 55.0 |
| 20.0 to 20.9 | 1.6 | 8.1 | 21.0 | 40.1 | 65.0 | 27.9 |
| 20.9 to 21.9 | 4.1 | 21.5 | 57.3 | 101.3 | 157.0 | 70.4 |
| 21.9 to 22.8 | 3.6 | 14.4 | 40.7 | 73.5 | 116.0 | 46.7 |
| 22.8 to 23.8 | 2.6 | 10.7 | 28.4 | 55.1 | 79.2 | 31.8 |
| 23.8 to 24.7 | 2.2 | 9.6 | 26.0 | 47.5 | 78.8 | 28.1 |
| 24.7 to 25.7 | 1.0 | 4.5 | 11.7 | 24.0 | 36.2 | 13.6 |
| 26.6 to 27.6 | 1.1 | 3.9 | 11.4 | 22.7 | 35.1 | 12.5 |
| 28.5 to 29.5 | 0.3 | 1.4 | 3.9 | 7.1 | 11.2 | 4.7 |
| 30.4 to 31.4 | 0.3 | 1.4 | 4.0 | 7.5 | 11.5 | 4.5 |
| 31.4 to 32.3 | 1.5 | 5.9 | 17.2 | 34.4 | 48.7 | 19.4 |
| 32.3 to 33.3 | 1.3 | 4.9 | 13.9 | 24.3 | 40.5 | 15.4 |
| 33.3 to 34.2 | 0.9 | 3.3 | 9.3 | 17.2 | 27.3 | 10.1 |
| 34.2 to 35.2 | 0.3 | 1.1 | 3.3 | 6.2 | 10.0 | 3.7 |
| 35.2 to 36.1 | 1.5 | 5.9 | 15.1 | 31.6 | 48.4 | 18.0 |
| 36.1 to 37.1 | 0.1 | 0.5 | 1.6 | 3.6 | 6.2 | 1.9 |

These are the peaks of the mean spectrum at 20 K. A peak is a bin, 0.48 meV wide, that stands over three combined standard errors above the dip between it and any higher one. The search starts after the first bin that lies wholly above 0.1 THz, and at most the ten highest are listed.

| Energy (meV) | THz | S (fm² per meV and atom) | Standard error of S over ten batches of directions |
| --- | --- | --- | --- |
| 5.0 | 1.21 | 0.3203 | ±0.0067 |
| 7.4 | 1.78 | 0.2353 | ±0.0054 |
| 9.3 | 2.24 | 0.2528 | ±0.0029 |
| 10.7 | 2.59 | 0.2043 | ±0.0032 |
| 13.6 | 3.28 | 0.1629 | ±0.0020 |
| 15.5 | 3.74 | 0.1119 | ±0.0025 |
| 16.9 | 4.08 | 0.0959 | ±0.0020 |
| 18.8 | 4.54 | 0.1585 | ±0.0015 |
| 21.6 | 5.23 | 0.1343 | ±0.0025 |
| 22.6 | 5.46 | 0.0887 | ±0.0021 |

### Ordering F3-566

The phonons are the learned potential's, from a supercell of 1680 atoms. In each of 40 shells of Q, 0.25 1/Å thick, 100 vectors were drawn at random. The table gives S(Q, E) in thousandths of fm² per meV and atom, averaged over ranges of Q in 1/Å. Empty rows are skipped. Below the optical modes the scattering comes from few of the vectors, and is the least sure. Warming fills the low modes, but its thermal factor also weakens every one-phonon line, so the warm spectrum can lie under the cold one at high energies.

| Energy (meV) | 20 K, Q 0 to 2 | 20 K, Q 2 to 4 | 20 K, Q 4 to 6 | 20 K, Q 6 to 8 | 20 K, Q 8 to 10 | 300 K, Q 2 to 10 |
| --- | --- | --- | --- | --- | --- | --- |
| 0.0 to 1.0 | 0.6 | 0.4 | 42.6 | 136.1 | 55.7 | 352.8 |
| 1.0 to 1.9 | 1.3 | 28.0 | 73.7 | 243.0 | 264.9 | 660.8 |
| 1.9 to 2.9 | 2.5 | 50.6 | 130.4 | 186.4 | 275.5 | 598.3 |
| 2.9 to 3.8 | 5.0 | 68.9 | 169.2 | 245.6 | 437.3 | 646.5 |
| 3.8 to 4.8 | 6.8 | 77.0 | 209.7 | 323.1 | 528.5 | 690.1 |
| 4.8 to 5.7 | 5.5 | 60.5 | 150.6 | 273.1 | 423.3 | 474.0 |
| 5.7 to 6.7 | 5.5 | 55.7 | 144.6 | 260.7 | 400.7 | 393.6 |
| 6.7 to 7.6 | 5.2 | 54.8 | 139.6 | 244.6 | 369.4 | 333.9 |
| 7.6 to 8.6 | 5.0 | 53.7 | 136.4 | 233.6 | 349.5 | 295.1 |
| 8.6 to 9.6 | 5.9 | 60.5 | 144.7 | 268.6 | 388.4 | 299.1 |
| 9.6 to 10.5 | 6.5 | 60.4 | 145.9 | 277.6 | 392.6 | 281.6 |
| 10.5 to 11.5 | 5.0 | 46.8 | 112.1 | 204.5 | 311.3 | 204.5 |
| 11.5 to 12.4 | 4.8 | 38.9 | 98.3 | 185.6 | 257.5 | 166.7 |
| 12.4 to 13.4 | 3.7 | 30.1 | 76.9 | 145.6 | 214.6 | 125.9 |
| 13.4 to 14.3 | 4.4 | 34.9 | 90.4 | 159.8 | 239.1 | 135.1 |
| 14.3 to 15.3 | 3.6 | 28.3 | 72.1 | 132.3 | 190.1 | 107.6 |
| 15.3 to 16.3 | 2.7 | 19.1 | 52.4 | 92.7 | 139.6 | 74.3 |
| 16.3 to 17.2 | 3.6 | 25.3 | 69.6 | 125.6 | 188.8 | 95.2 |
| 17.2 to 18.2 | 3.1 | 21.0 | 54.0 | 97.5 | 155.0 | 75.5 |
| 18.2 to 19.1 | 4.9 | 33.0 | 86.6 | 156.1 | 245.8 | 113.2 |
| 19.1 to 20.1 | 2.2 | 13.4 | 34.7 | 65.3 | 101.3 | 44.9 |
| 20.1 to 21.0 | 2.7 | 13.2 | 35.3 | 64.0 | 94.5 | 41.3 |
| 21.0 to 22.0 | 4.6 | 21.6 | 57.2 | 105.0 | 162.7 | 67.5 |
| 22.0 to 22.9 | 2.4 | 11.4 | 29.8 | 55.5 | 88.2 | 34.6 |
| 22.9 to 23.9 | 2.0 | 7.9 | 22.9 | 41.5 | 66.6 | 22.6 |
| 23.9 to 24.9 | 3.4 | 13.4 | 37.2 | 70.6 | 103.9 | 37.0 |
| 24.9 to 25.8 | 0.2 | 0.8 | 2.7 | 4.8 | 6.7 | 2.4 |
| 25.8 to 26.8 | 0.9 | 4.2 | 11.5 | 22.5 | 34.4 | 12.5 |
| 29.6 to 30.6 | 0.0 | 0.1 | 0.2 | 0.5 | 0.9 | 0.3 |
| 30.6 to 31.6 | 0.7 | 2.8 | 7.9 | 16.3 | 23.4 | 9.2 |
| 31.6 to 32.5 | 1.3 | 5.5 | 15.0 | 29.7 | 43.3 | 16.5 |
| 32.5 to 33.5 | 1.5 | 5.3 | 16.0 | 27.5 | 46.0 | 16.6 |
| 33.5 to 34.4 | 0.4 | 1.7 | 4.6 | 9.4 | 12.5 | 4.9 |
| 34.4 to 35.4 | 1.0 | 3.8 | 10.9 | 20.3 | 31.9 | 11.5 |
| 35.4 to 36.3 | 1.1 | 4.4 | 11.2 | 23.3 | 36.9 | 12.7 |
| 36.3 to 37.3 | 0.1 | 0.6 | 1.8 | 3.9 | 5.8 | 2.0 |

These are the peaks of the mean spectrum at 20 K. A peak is a bin, 0.48 meV wide, that stands over three combined standard errors above the dip between it and any higher one. The search starts after the first bin that lies wholly above 0.1 THz, and at most the ten highest are listed.

| Energy (meV) | THz | S (fm² per meV and atom) | Standard error of S over ten batches of directions |
| --- | --- | --- | --- |
| 4.5 | 1.10 | 0.2958 | ±0.0102 |
| 6.0 | 1.44 | 0.2412 | ±0.0090 |
| 8.4 | 2.02 | 0.2159 | ±0.0027 |
| 9.3 | 2.25 | 0.2310 | ±0.0033 |
| 11.2 | 2.72 | 0.1781 | ±0.0018 |
| 13.6 | 3.29 | 0.1541 | ±0.0028 |
| 15.1 | 3.64 | 0.1093 | ±0.0017 |
| 17.4 | 4.22 | 0.1163 | ±0.0016 |
| 18.4 | 4.45 | 0.1485 | ±0.0021 |
| 21.8 | 5.26 | 0.1056 | ±0.0014 |

### Ordering F3-1

The phonons are the learned potential's, from a supercell of 1680 atoms. In each of 40 shells of Q, 0.25 1/Å thick, 100 vectors were drawn at random. The table gives S(Q, E) in thousandths of fm² per meV and atom, averaged over ranges of Q in 1/Å. Empty rows are skipped. Below the optical modes the scattering comes from few of the vectors, and is the least sure. Warming fills the low modes, but its thermal factor also weakens every one-phonon line, so the warm spectrum can lie under the cold one at high energies.

| Energy (meV) | 20 K, Q 0 to 2 | 20 K, Q 2 to 4 | 20 K, Q 4 to 6 | 20 K, Q 6 to 8 | 20 K, Q 8 to 10 | 300 K, Q 2 to 10 |
| --- | --- | --- | --- | --- | --- | --- |
| 0.0 to 1.0 | 0.5 | 6.3 | 8.4 | 11.0 | 252.6 | 278.4 |
| 1.0 to 1.9 | 1.1 | 27.2 | 90.5 | 178.0 | 104.4 | 483.6 |
| 1.9 to 2.9 | 2.9 | 50.9 | 118.0 | 223.2 | 253.0 | 620.4 |
| 2.9 to 3.9 | 5.0 | 58.9 | 147.7 | 222.4 | 404.2 | 609.9 |
| 3.9 to 4.8 | 6.2 | 81.3 | 210.3 | 339.1 | 487.5 | 700.3 |
| 4.8 to 5.8 | 6.2 | 64.3 | 162.9 | 289.7 | 424.9 | 511.3 |
| 5.8 to 6.7 | 4.6 | 43.9 | 128.0 | 195.8 | 338.2 | 329.5 |
| 6.7 to 7.7 | 5.4 | 56.4 | 144.3 | 249.3 | 390.6 | 347.1 |
| 7.7 to 8.7 | 7.0 | 67.7 | 166.6 | 299.2 | 449.1 | 370.4 |
| 8.7 to 9.6 | 5.7 | 58.4 | 146.9 | 249.0 | 389.4 | 294.0 |
| 9.6 to 10.6 | 4.7 | 52.0 | 117.0 | 223.3 | 343.4 | 243.3 |
| 10.6 to 11.6 | 5.3 | 45.8 | 110.0 | 193.0 | 309.6 | 205.3 |
| 11.6 to 12.5 | 5.0 | 41.8 | 107.3 | 186.5 | 301.2 | 187.9 |
| 12.5 to 13.5 | 5.2 | 42.7 | 103.6 | 185.6 | 298.4 | 175.9 |
| 13.5 to 14.4 | 3.5 | 28.7 | 74.0 | 131.2 | 213.3 | 119.8 |
| 14.4 to 15.4 | 2.8 | 24.6 | 66.7 | 116.4 | 179.5 | 102.4 |
| 15.4 to 16.4 | 2.5 | 20.8 | 51.9 | 97.2 | 144.1 | 78.9 |
| 16.4 to 17.3 | 3.5 | 26.7 | 67.4 | 123.1 | 187.6 | 96.1 |
| 17.3 to 18.3 | 3.6 | 19.9 | 54.3 | 91.7 | 154.1 | 72.7 |
| 18.3 to 19.3 | 3.9 | 27.0 | 73.5 | 130.2 | 207.7 | 99.7 |
| 19.3 to 20.2 | 2.1 | 14.2 | 40.8 | 70.2 | 105.7 | 52.2 |
| 21.2 to 22.1 | 4.3 | 23.5 | 61.7 | 114.3 | 161.3 | 77.9 |
| 22.1 to 23.1 | 3.3 | 13.5 | 37.8 | 71.7 | 102.2 | 41.7 |
| 23.1 to 24.1 | 4.7 | 18.2 | 51.6 | 104.8 | 142.0 | 55.5 |
| 24.1 to 25.0 | 3.3 | 12.6 | 33.1 | 68.1 | 95.0 | 36.0 |
| 25.0 to 26.0 | 0.8 | 3.2 | 7.9 | 19.1 | 22.9 | 9.1 |
| 27.9 to 28.9 | 0.3 | 1.4 | 3.8 | 7.1 | 11.7 | 4.7 |
| 30.8 to 31.8 | 1.1 | 4.1 | 11.9 | 23.3 | 35.6 | 13.3 |
| 31.8 to 32.7 | 1.6 | 5.9 | 15.8 | 35.0 | 47.9 | 18.5 |
| 32.7 to 33.7 | 0.8 | 2.7 | 9.0 | 18.7 | 24.8 | 10.3 |
| 33.7 to 34.7 | 0.5 | 1.7 | 5.5 | 11.8 | 16.6 | 6.2 |
| 34.7 to 35.6 | 0.4 | 1.3 | 3.9 | 8.6 | 11.2 | 4.5 |
| 35.6 to 36.6 | 1.3 | 5.4 | 14.2 | 32.6 | 42.0 | 16.5 |
| 36.6 to 37.5 | 0.2 | 0.6 | 1.8 | 4.6 | 4.9 | 2.0 |

These are the peaks of the mean spectrum at 20 K. A peak is a bin, 0.48 meV wide, that stands over three combined standard errors above the dip between it and any higher one. The search starts after the first bin that lies wholly above 0.1 THz, and at most the ten highest are listed.

| Energy (meV) | THz | S (fm² per meV and atom) | Standard error of S over ten batches of directions |
| --- | --- | --- | --- |
| 4.6 | 1.11 | 0.2833 | ±0.0151 |
| 8.4 | 2.04 | 0.2491 | ±0.0044 |
| 11.3 | 2.74 | 0.1870 | ±0.0039 |
| 12.3 | 2.97 | 0.1697 | ±0.0022 |
| 14.7 | 3.55 | 0.1130 | ±0.0015 |
| 15.6 | 3.78 | 0.0919 | ±0.0020 |
| 17.1 | 4.13 | 0.1206 | ±0.0024 |
| 19.0 | 4.60 | 0.1341 | ±0.0021 |
| 21.4 | 5.18 | 0.1297 | ±0.0028 |
| 23.3 | 5.64 | 0.0962 | ±0.0017 |

### Limits

As a test, six supercells were drawn from the harmonic phonons' own distribution of displacements, with zero-point motion. This is the rms force that the harmonic constants miss in them, as a share of the whole, at the first of 100, 300 and 600 K where it passes 40%. The test's supercell is smaller than the phonons', and has harmonic constants of its own. A large share need not shift an element's mean frequency much.

| T (K) | All atoms of ordering F3-15 | Cr | Cu | Zn | Br | I |
| --- | --- | --- | --- | --- | --- | --- |
| 300 | 29% | 20% | 42% | 46% | 29% | 24% |
| 600 | 58% | 30% | 52% | 86% | 58% | 32% |

| T (K) | All atoms of ordering F3-262 | I | Br | Zn | Cu | Cr |
| --- | --- | --- | --- | --- | --- | --- |
| 300 | 33% | 29% | 33% | 58% | 41% | 21% |
| 600 | 48% | 32% | 48% | 73% | 69% | 31% |

| T (K) | All atoms of ordering F3-566 | Br | I | Cu | Zn | Cr |
| --- | --- | --- | --- | --- | --- | --- |
| 300 | 35% | 34% | 30% | 43% | 59% | 21% |
| 600 | 55% | 54% | 43% | 59% | 83% | 34% |

| T (K) | All atoms of ordering F3-1 | Cr | Cu | Zn | Br | I |
| --- | --- | --- | --- | --- | --- | --- |
| 300 | 35% | 23% | 37% | 61% | 35% | 22% |
| 600 | 50% | 31% | 62% | 78% | 49% | 31% |

The bars cover the sampling alone. Incoherent scattering, absorption, scattering by several phonons and the modes' widths are left out, as is which Q and E an instrument can reach. In ordering F3-15 58% of the rms force at 600 K isn't harmonic, so its values at that temperature and above are rough. For Zn in ordering F3-15 46% of the rms force isn't harmonic at 300 K, so that element's motion is rough from there. In ordering F3-262 48% of the rms force at 600 K isn't harmonic, so its values at that temperature and above are rough. For Zn in ordering F3-262 58% of the rms force isn't harmonic at 300 K, so that element's motion is rough from there. In ordering F3-566 55% of the rms force at 600 K isn't harmonic, so its values at that temperature and above are rough. For Zn in ordering F3-566 59% of the rms force isn't harmonic at 300 K, so that element's motion is rough from there. In ordering F3-1 50% of the rms force at 600 K isn't harmonic, so its values at that temperature and above are rough. For Zn in ordering F3-1 61% of the rms force isn't harmonic at 300 K, so that element's motion is rough from there. No separate long-range electric term is added to the phonons, so the splitting of longitudinal from transverse optical modes is missing at Γ and rough near it. The potential has no spins, and magnetic scattering is left out.

## Powder patterns and thermal motion of polymorph F3

DFT here is VASP in r²SCAN+rVV10.

The phonons here are calculated in the learned interatomic potential that was used for the structure search.

A powder pattern is how a laboratory would recognise the phase. The lines' places follow from the cell by Bragg's law, λ = 2d sin θ, and their strengths from the structure factor F = Σ f·exp(−2π² g·U·g)·exp(2πi g·r), summed over the atoms. Here g is the reciprocal vector of length 1/d, r an atom's place, U its tensor of mean square displacements, and f its scattering strength. For X-rays f starts at the atomic number and falls with sin θ/λ, and for neutrons it's a fixed length, which doesn't grow with the atomic number. Both come from standard tables for neutral, natural atoms. The wavelength is set to λ = 1.5406 Å (copper Kα₁) throughout.

Polymorph F3 is an ensemble of orderings. Patterns were simulated for ordering F3-15 (P1, 42 atoms), ordering F3-262 (P1, 42 atoms), ordering F3-566 (P1, 42 atoms) and ordering F3-1 (P1, 42 atoms), which stand for 46%, 31%, 15% and 8% of its weight at 300 K, each for itself and for any uncalculated orderings that are assigned to it. The drawn pattern is their sum with those weights. Each is a periodic ordering, so disorder within a crystal isn't included.

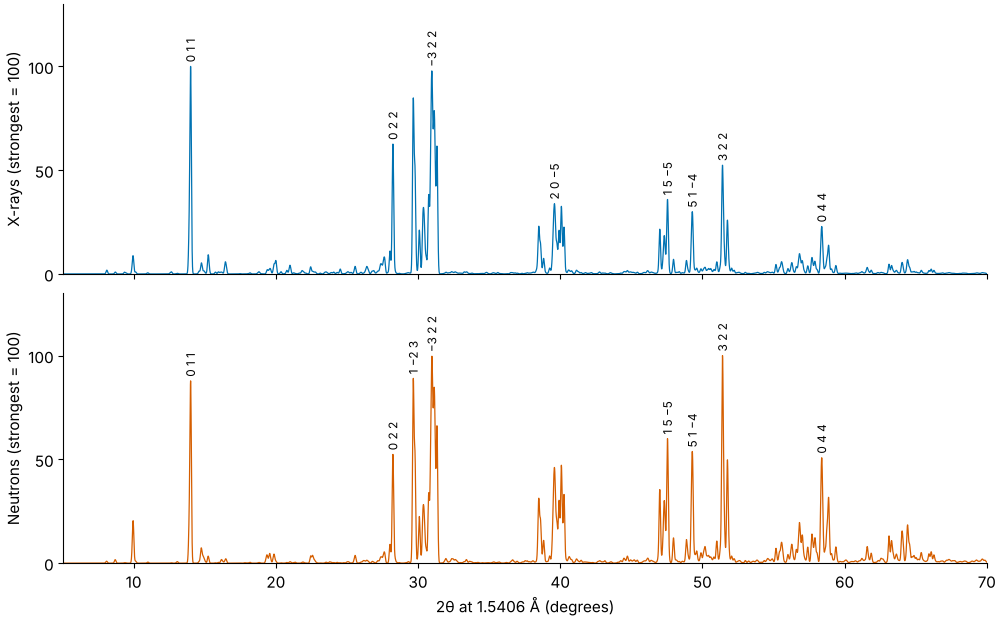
The calculated powder pattern of ordering F3-15, ordering F3-262, ordering F3-566 and ordering F3-1, added by their weights as separate crystallites, for X-rays (top) and neutrons (bottom). Lines are given a full width of 0.12°, and some strong peaks are labelled, in the conventional cell of ordering F3-15, by the reflection that adds the most at their top.

### Ordering F3-15

DFT's static cell, in P1, has a = 9.815, b = 11.801 and c = 11.807 Å, with α = 107.1°, β = 112.5° and γ = 98.5°. The thermal strain comes from the learned potential's phonons in twelve strained cells. To first order it is the elastic compliance times Σ E·γ/V, where E is a mode's energy with its zero-point part, γ its Grüneisen tensor and V the volume. At 300 K that gives 0.57%, 0.95% and 0.71% along a, b and c. The cell then has a = 9.871, b = 11.913 and c = 11.891 Å, with α = 107.0°, β = 112.3° and γ = 98.7°, which is 2.3% larger in volume. The fractional coordinates are left as DFT's.

#### Thermal motion

An atom of mass m has U = Σ E·e·e*/(m·ω²), averaged over the mesh's wave vectors and summed over the branches, where E is a mode's energy with its zero-point part and e the atom's part of its eigenvector. These come from the learned potential's harmonic phonons, on a mesh of 8×8×6. A finite mesh misses a little of the longest waves' motion. At 300 K the distinct sites have the following, in Å², with B = 8π²U for the mean.

| Element and Wyckoff letter | x | y | z | Least U | Middle | Greatest | Mean U | B |
| --- | --- | --- | --- | --- | --- | --- | --- | --- |
| Cr a | 0.3384 | 0.9596 | 0.0369 | 0.0097 | 0.0128 | 0.0173 | 0.0133 | 1.05 |
| Cr a | 0.6664 | 0.0307 | 0.9685 | 0.0096 | 0.0134 | 0.0167 | 0.0133 | 1.05 |
| Cr a | 0.0007 | 0.2938 | 0.6978 | 0.0096 | 0.0126 | 0.0162 | 0.0128 | 1.01 |
| Cr a | 0.3389 | 0.3598 | 0.6412 | 0.0097 | 0.0128 | 0.0163 | 0.0129 | 1.02 |
| Cr a | 0.6599 | 0.6254 | 0.3515 | 0.0097 | 0.0135 | 0.0167 | 0.0133 | 1.05 |
| Cr a | 0.9917 | 0.6978 | 0.2889 | 0.0099 | 0.0125 | 0.0172 | 0.0132 | 1.04 |
| Cu a | 0.3358 | 0.5631 | 0.4243 | 0.0132 | 0.0170 | 0.0362 | 0.0221 | 1.75 |
| Cu a | 0.9950 | 0.0932 | 0.8975 | 0.0131 | 0.0167 | 0.0407 | 0.0235 | 1.86 |
| Cu a | 0.6779 | 0.4366 | 0.5735 | 0.0132 | 0.0170 | 0.0390 | 0.0231 | 1.82 |
| Zn a | 0.6599 | 0.2259 | 0.7663 | 0.0163 | 0.0179 | 0.0375 | 0.0239 | 1.89 |
| Zn a | 0.3379 | 0.7504 | 0.2071 | 0.0156 | 0.0217 | 0.0520 | 0.0298 | 2.35 |
| Zn a | 0.9966 | 0.9077 | 0.1212 | 0.0158 | 0.0215 | 0.0554 | 0.0309 | 2.44 |
| Br a | 0.5057 | 0.9564 | 0.2589 | 0.0148 | 0.0183 | 0.0253 | 0.0195 | 1.54 |
| Br a | 0.4999 | 0.0254 | 0.7422 | 0.0153 | 0.0166 | 0.0259 | 0.0192 | 1.52 |
| Br a | 0.4667 | 0.4369 | 0.3138 | 0.0125 | 0.0181 | 0.0196 | 0.0167 | 1.32 |
| Br a | 0.5213 | 0.3589 | 0.8596 | 0.0147 | 0.0157 | 0.0266 | 0.0190 | 1.50 |
| Br a | 0.4836 | 0.6195 | 0.1279 | 0.0154 | 0.0205 | 0.0276 | 0.0212 | 1.67 |
| Br a | 0.5289 | 0.1522 | 0.0758 | 0.0130 | 0.0144 | 0.0224 | 0.0166 | 1.31 |
| Br a | 0.4745 | 0.8389 | 0.9261 | 0.0121 | 0.0140 | 0.0245 | 0.0169 | 1.33 |
| Br a | 0.8108 | 0.9056 | 0.8699 | 0.0128 | 0.0157 | 0.0220 | 0.0168 | 1.33 |
| Br a | 0.2033 | 0.0848 | 0.1450 | 0.0122 | 0.0172 | 0.0201 | 0.0165 | 1.30 |
| Br a | 0.1798 | 0.8963 | 0.3393 | 0.0126 | 0.0206 | 0.0285 | 0.0205 | 1.62 |
| Br a | 0.1512 | 0.7621 | 0.9890 | 0.0122 | 0.0202 | 0.0284 | 0.0203 | 1.60 |
| Br a | 0.2023 | 0.4840 | 0.7472 | 0.0123 | 0.0142 | 0.0232 | 0.0166 | 1.31 |
| Br a | 0.1345 | 0.1689 | 0.5870 | 0.0128 | 0.0140 | 0.0243 | 0.0170 | 1.34 |
| Br a | 0.4784 | 0.2371 | 0.5352 | 0.0121 | 0.0181 | 0.0196 | 0.0166 | 1.31 |
| Br a | 0.8707 | 0.4230 | 0.8066 | 0.0123 | 0.0174 | 0.0186 | 0.0161 | 1.27 |
| Br a | 0.8283 | 0.6263 | 0.5771 | 0.0144 | 0.0162 | 0.0254 | 0.0187 | 1.47 |
| Br a | 0.8259 | 0.7031 | 0.0679 | 0.0137 | 0.0188 | 0.0256 | 0.0194 | 1.53 |
| Br a | 0.8547 | 0.2233 | 0.0042 | 0.0122 | 0.0182 | 0.0194 | 0.0166 | 1.31 |
| Br a | 0.8064 | 0.1015 | 0.6529 | 0.0126 | 0.0179 | 0.0195 | 0.0166 | 1.31 |
| Br a | 0.8465 | 0.0398 | 0.1931 | 0.0160 | 0.0200 | 0.0262 | 0.0207 | 1.64 |
| Br a | 0.8563 | 0.8179 | 0.4007 | 0.0124 | 0.0146 | 0.0237 | 0.0169 | 1.34 |
| Br a | 0.7973 | 0.5041 | 0.2432 | 0.0133 | 0.0148 | 0.0233 | 0.0172 | 1.35 |
| Br a | 0.1280 | 0.5732 | 0.1819 | 0.0124 | 0.0169 | 0.0194 | 0.0163 | 1.28 |
| Br a | 0.5212 | 0.7550 | 0.4533 | 0.0133 | 0.0168 | 0.0203 | 0.0168 | 1.33 |
| I a | 0.5443 | 0.5708 | 0.6916 | 0.0124 | 0.0157 | 0.0175 | 0.0152 | 1.20 |
| I a | 0.1863 | 0.2943 | 0.9401 | 0.0135 | 0.0140 | 0.0226 | 0.0167 | 1.32 |
| I a | 0.1578 | 0.3589 | 0.3954 | 0.0133 | 0.0153 | 0.0219 | 0.0168 | 1.33 |
| I a | 0.1890 | 0.6968 | 0.5264 | 0.0140 | 0.0151 | 0.0235 | 0.0175 | 1.39 |
| I a | 0.1388 | 0.9553 | 0.7965 | 0.0145 | 0.0155 | 0.0230 | 0.0176 | 1.39 |
| I a | 0.8052 | 0.2961 | 0.4600 | 0.0132 | 0.0144 | 0.0248 | 0.0174 | 1.38 |

| T (K) | Mean U of Cr | Mean U of Cu | Mean U of Zn | Mean U of Br | Mean U of I |
| --- | --- | --- | --- | --- | --- |
| 0 | 0.0020 | 0.0030 | 0.0032 | 0.0023 | 0.0019 |
| 100 | 0.0050 | 0.0082 | 0.0099 | 0.0064 | 0.0059 |
| 200 | 0.0090 | 0.0154 | 0.0190 | 0.0120 | 0.0113 |
| 300 | 0.0131 | 0.0229 | 0.0282 | 0.0179 | 0.0169 |
| 400 | 0.0174 | 0.0304 | 0.0375 | 0.0237 | 0.0225 |
| 600 | 0.0259 | 0.0455 | 0.0561 | 0.0355 | 0.0336 |
| 900 | 0.0387 | 0.0682 | 0.0840 | 0.0531 | 0.0504 |

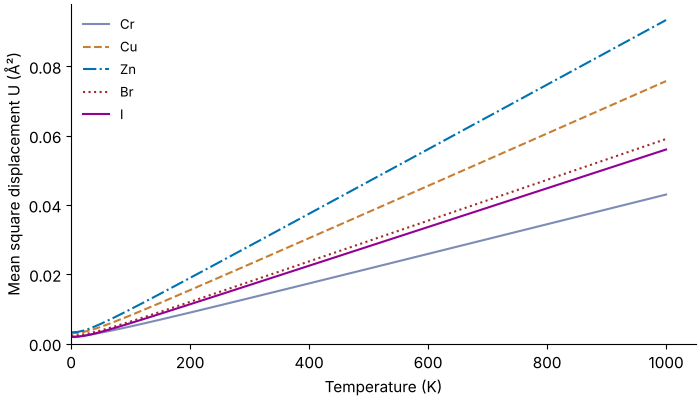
The harmonic mean square displacement along one direction in ordering F3-15, averaged over directions and over each element's atoms. What remains at 0 K is zero-point motion.

#### The strongest X-ray line, worked through

For 1 −2 3, d = 3.0091 Å, so 2θ = 29.66° and sin θ/λ = 0.1662 per Å. Each element's sum is over its atoms in the calculated cell of 42, and holds their phases and thermal factors.

| Element | f (electrons) | Sum, real part | Imaginary part |
| --- | --- | --- | --- |
| Cr | 19.45 | −5.714 | −0.100 |
| Cu | 24.77 | −2.768 | −0.051 |
| Zn | 25.51 | −2.752 | −0.059 |
| Br | 29.31 | −18.627 | 0.536 |
| I | 44.59 | −4.682 | −0.576 |

Adding f times each sum gives |F| = 1004.7 electrons. The line's strength is |F|² times the number of equivalent reflections, 2, times the Lorentz and polarisation factor (1 + cos²2θ)/(sin²θ·cos θ) = 27.7. Neutrons have the same form without the factor 1 + cos²2θ.

#### Lines

From 2θ = 3.1° to 70°, 113 distinct reflections reach 1% of the strongest for X-rays or for neutrons. Reflections that overlap are listed apart.

| h k l | d (Å) | 2θ (°) | Equivalents | X-ray F (electrons) | X-ray strength (strongest = 100) | Neutron F (fm) | Neutron strength (strongest = 100) |
| --- | --- | --- | --- | --- | --- | --- | --- |
| 0 1 0 | 10.8779 | 8.12 | 2 | 28.3 | 1.1 | 0.9 | 0.0 |
| 0 0 1 | 10.1613 | 8.70 | 2 | 14.2 | 0.2 | 6.8 | 1.2 |
| 1 0 −1 | 8.8714 | 9.96 | 2 | 75.3 | 5.3 | 26.3 | 13.4 |
| 1 1 −1 | 6.9848 | 12.66 | 2 | 45.9 | 1.2 | 3.5 | 0.1 |
| 0 1 1 | 6.3167 | 14.01 | 2 | 400.9 | 75.6 | 80.4 | 63.5 |
| 1 1 0 | 5.9898 | 14.78 | 2 | 117.9 | 5.9 | 24.4 | 5.3 |
| 1 −1 1 | 5.9513 | 14.87 | 2 | 45.6 | 0.9 | 18.3 | 2.9 |
| 0 2 −1 | 5.8088 | 15.24 | 2 | 117.5 | 5.5 | 17.5 | 2.6 |
| 0 1 −2 | 5.4768 | 16.17 | 2 | 27.3 | 0.3 | 14.0 | 1.4 |
| 1 −2 0 | 5.3894 | 16.43 | 2 | 135.8 | 6.3 | 13.0 | 1.2 |
| −1 1 2 | 4.5804 | 19.36 | 2 | 51.1 | 0.6 | 24.6 | 3.2 |
| 2 −1 0 | 4.5388 | 19.54 | 2 | 93.1 | 2.1 | 27.1 | 3.7 |
| 1 2 −2 | 4.4607 | 19.89 | 2 | 123.6 | 3.5 | 24.1 | 2.9 |
| 2 0 −2 | 4.4357 | 20.00 | 2 | 161.1 | 5.9 | 10.7 | 0.6 |
| 2 1 −1 | 4.2222 | 21.02 | 2 | 129.1 | 3.4 | 11.2 | 0.6 |
| 1 −1 2 | 4.0657 | 21.84 | 2 | 99.7 | 1.9 | 8.6 | 0.3 |
| 1 1 −3 | 3.9573 | 22.45 | 2 | 103.4 | 1.9 | 23.5 | 2.2 |
| −2 2 1 | 3.9335 | 22.59 | 2 | 63.8 | 0.7 | 28.8 | 3.2 |
| 0 3 0 | 3.6260 | 24.53 | 2 | 130.6 | 2.5 | 3.9 | 0.1 |
| 2 0 1 | 3.4799 | 25.58 | 2 | 160.5 | 3.5 | 30.8 | 2.9 |
| 1 3 −1 | 3.3945 | 26.23 | 2 | 44.2 | 0.3 | 19.0 | 1.0 |
| 1 −3 2 | 3.3735 | 26.40 | 2 | 165.7 | 3.5 | 22.2 | 1.4 |
| 2 −3 0 | 3.3134 | 26.89 | 2 | 99.5 | 1.2 | 2.3 | 0.0 |
| −3 1 1 | 3.2571 | 27.36 | 2 | 213.6 | 5.4 | 34.1 | 3.1 |
| 2 2 −3 | 3.2226 | 27.66 | 2 | 251.3 | 7.3 | 43.2 | 4.9 |
| 0 2 2 | 3.1583 | 28.23 | 2 | 667.7 | 49.1 | 124.3 | 38.8 |
| 2 −3 1 | 3.1581 | 28.23 | 2 | 68.5 | 0.5 | 24.4 | 1.5 |
| 0 3 −3 | 3.1483 | 28.32 | 2 | 119.1 | 1.6 | 23.3 | 1.4 |
| 1 −2 3 | 3.0091 | 29.66 | 2 | 1004.7 | 100.0 | 209.0 | 100.0 |
| 1 −1 3 | 2.9863 | 29.90 | 2 | 114.7 | 1.3 | 14.6 | 0.5 |
| 2 −2 2 | 2.9757 | 30.01 | 2 | 90.0 | 0.8 | 31.9 | 2.3 |
| 1 −4 1 | 2.9434 | 30.34 | 2 | 582.7 | 32.0 | 110.6 | 26.8 |
| 3 0 0 | 2.9062 | 30.74 | 2 | 568.3 | 29.6 | 107.7 | 24.8 |
| 2 1 −4 | 2.8893 | 30.92 | 2 | 567.0 | 29.1 | 107.1 | 24.3 |
| −3 2 2 | 2.8838 | 30.99 | 2 | 983.2 | 87.2 | 206.2 | 89.6 |
| 2 3 −2 | 2.8522 | 31.34 | 2 | 971.0 | 83.0 | 203.7 | 85.7 |
| 1 0 −4 | 2.7997 | 31.94 | 2 | 77.3 | 0.5 | 29.0 | 1.7 |
| −2 3 2 | 2.7645 | 32.36 | 2 | 116.4 | 1.1 | 31.3 | 1.9 |
| −1 2 3 | 2.7446 | 32.60 | 2 | 105.7 | 0.9 | 27.0 | 1.4 |
| 1 −2 4 | 2.3938 | 37.54 | 2 | 76.3 | 0.3 | 28.1 | 1.2 |
| 2 −1 3 | 2.3854 | 37.68 | 2 | 106.0 | 0.7 | 30.4 | 1.4 |
| 1 2 −5 | 2.3461 | 38.34 | 2 | 171.0 | 1.7 | 14.2 | 0.3 |
| 1 −1 4 | 2.3368 | 38.49 | 2 | 707.5 | 28.1 | 160.5 | 36.4 |
| 3 3 −3 | 2.3283 | 38.64 | 2 | 80.3 | 0.4 | 30.8 | 1.3 |
| −3 4 1 | 2.3224 | 38.74 | 2 | 98.1 | 0.5 | 27.8 | 1.1 |
| 0 5 −1 | 2.3166 | 38.84 | 2 | 68.5 | 0.3 | 28.2 | 1.1 |
| 3 1 1 | 2.2782 | 39.52 | 2 | 488.3 | 12.6 | 111.7 | 16.8 |
| 1 −5 0 | 2.2757 | 39.57 | 2 | 449.7 | 10.7 | 101.2 | 13.8 |
| 2 0 −5 | 2.2739 | 39.60 | 2 | 507.4 | 13.6 | 117.2 | 18.4 |
| 3 −1 2 | 2.2718 | 39.64 | 2 | 144.2 | 1.1 | 16.8 | 0.4 |
| −3 3 3 | 2.2567 | 39.92 | 2 | 746.5 | 28.9 | 173.3 | 39.8 |
| 2 4 −1 | 2.2379 | 40.27 | 2 | 785.5 | 31.4 | 184.1 | 44.2 |
| 2 −4 3 | 2.2218 | 40.57 | 2 | 174.3 | 1.5 | 19.5 | 0.5 |
| 1 −4 4 | 2.1927 | 41.13 | 2 | 182.3 | 1.6 | 31.9 | 1.3 |
| 2 −5 2 | 2.1757 | 41.47 | 2 | 70.8 | 0.2 | 31.9 | 1.3 |
| 3 −5 1 | 2.0364 | 44.45 | 2 | 132.1 | 0.7 | 31.4 | 1.1 |
| −1 1 5 | 2.0352 | 44.48 | 2 | 94.4 | 0.4 | 32.8 | 1.2 |
| 2 −3 4 | 2.0244 | 44.73 | 2 | 145.7 | 0.9 | 40.1 | 1.7 |
| −4 4 2 | 1.9667 | 46.12 | 2 | 136.4 | 0.7 | 32.6 | 1.1 |
| 1 −3 5 | 1.9637 | 46.19 | 2 | 114.8 | 0.5 | 34.3 | 1.2 |
| 4 −4 1 | 1.9318 | 47.00 | 2 | 908.2 | 29.6 | 216.9 | 46.8 |
| −5 2 1 | 1.9142 | 47.46 | 2 | 150.8 | 0.8 | 33.3 | 1.1 |
| 1 5 −5 | 1.9102 | 47.56 | 2 | 917.4 | 29.4 | 220.5 | 47.4 |
| 1 1 −6 | 1.9098 | 47.57 | 2 | 161.6 | 0.9 | 33.0 | 1.1 |
| −3 5 2 | 1.8802 | 48.37 | 2 | 193.4 | 1.3 | 31.0 | 0.9 |
| 4 −3 2 | 1.8582 | 48.98 | 2 | 225.5 | 1.7 | 59.8 | 3.3 |
| 5 1 −4 | 1.8467 | 49.31 | 2 | 935.3 | 28.2 | 228.8 | 48.0 |
| 1 4 −6 | 1.8410 | 49.47 | 2 | 189.9 | 1.2 | 50.2 | 2.3 |
| 4 −5 0 | 1.8366 | 49.59 | 2 | 300.6 | 2.9 | 82.8 | 6.2 |
| 3 0 3 | 1.8356 | 49.62 | 2 | 151.5 | 0.7 | 37.8 | 1.3 |
| 1 6 −4 | 1.8161 | 50.19 | 2 | 331.6 | 3.4 | 92.1 | 7.5 |
| 0 6 0 | 1.8130 | 50.29 | 2 | 121.0 | 0.5 | 38.6 | 1.3 |
| 1 0 5 | 1.8079 | 50.44 | 2 | 318.0 | 3.1 | 67.0 | 4.0 |
| −5 2 4 | 1.8027 | 50.59 | 2 | 188.1 | 1.1 | 25.8 | 0.6 |
| 4 3 −1 | 1.7957 | 50.80 | 2 | 147.6 | 0.7 | 35.6 | 1.1 |
| 3 2 2 | 1.7760 | 51.41 | 2 | 848.4 | 21.1 | 211.7 | 38.3 |
| −2 1 6 | 1.7757 | 51.42 | 2 | 831.1 | 20.2 | 206.8 | 36.6 |
| 5 0 −5 | 1.7743 | 51.46 | 2 | 223.0 | 1.5 | 61.4 | 3.2 |
| 5 2 −3 | 1.7707 | 51.57 | 2 | 291.5 | 2.5 | 81.2 | 5.6 |
| −1 6 1 | 1.7653 | 51.74 | 2 | 862.9 | 21.5 | 216.5 | 39.6 |
| −3 4 4 | 1.7606 | 51.89 | 2 | 306.0 | 2.7 | 62.6 | 3.3 |
| 2 5 0 | 1.7499 | 52.23 | 2 | 273.6 | 2.1 | 54.0 | 2.4 |
| 2 −6 4 | 1.6868 | 54.35 | 2 | 178.1 | 0.8 | 37.3 | 1.1 |
| 4 2 1 | 1.6701 | 54.93 | 2 | 121.1 | 0.4 | 37.2 | 1.1 |
| 4 −2 3 | 1.6635 | 55.17 | 2 | 440.2 | 4.8 | 99.1 | 7.5 |
| 1 3 −7 | 1.6525 | 55.57 | 2 | 470.3 | 5.4 | 107.7 | 8.7 |
| 2 −5 5 | 1.6406 | 56.01 | 2 | 349.4 | 2.9 | 75.4 | 4.2 |
| −4 6 1 | 1.6329 | 56.30 | 2 | 442.4 | 4.7 | 98.7 | 7.2 |
| 2 −7 0 | 1.6244 | 56.62 | 2 | 111.1 | 0.3 | 37.0 | 1.0 |
| 2 −7 3 | 1.6190 | 56.82 | 2 | 642.3 | 9.6 | 163.9 | 19.6 |
| 1 7 −3 | 1.6171 | 56.90 | 2 | 440.5 | 4.5 | 98.9 | 7.1 |
| −5 1 6 | 1.5968 | 57.69 | 2 | 496.4 | 5.6 | 115.9 | 9.5 |
| 5 3 −2 | 1.5916 | 57.89 | 2 | 465.4 | 4.8 | 107.7 | 8.2 |
| −6 1 1 | 1.5806 | 58.33 | 2 | 693.8 | 10.6 | 182.0 | 23.1 |
| 0 4 4 | 1.5792 | 58.39 | 2 | 738.4 | 12.0 | 191.8 | 25.7 |
| 4 −6 2 | 1.5791 | 58.39 | 2 | 213.9 | 1.0 | 54.7 | 2.1 |
| −6 3 3 | 1.5734 | 58.63 | 2 | 415.8 | 3.8 | 95.9 | 6.4 |
| 4 3 −7 | 1.5673 | 58.88 | 2 | 722.9 | 11.3 | 191.8 | 25.3 |
| 4 5 −5 | 1.5554 | 59.37 | 2 | 443.5 | 4.2 | 105.3 | 7.5 |
| 0 7 −5 | 1.5545 | 59.41 | 2 | 217.9 | 1.0 | 47.4 | 1.5 |
| 6 −3 0 | 1.5129 | 61.21 | 2 | 219.8 | 1.0 | 49.3 | 1.6 |
| 2 −4 6 | 1.5046 | 61.59 | 2 | 379.0 | 2.8 | 105.6 | 7.2 |
| 4 −4 4 | 1.4878 | 62.36 | 2 | 160.5 | 0.5 | 43.0 | 1.2 |
| 2 −8 2 | 1.4717 | 63.12 | 2 | 581.6 | 6.2 | 163.8 | 16.7 |
| 1 7 −6 | 1.4617 | 63.61 | 2 | 152.1 | 0.4 | 40.8 | 1.0 |
| 6 0 0 | 1.4531 | 64.03 | 2 | 535.1 | 5.1 | 149.4 | 13.6 |
| 1 1 6 | 1.4450 | 64.43 | 2 | 292.9 | 1.5 | 71.0 | 3.0 |
| 4 2 −8 | 1.4447 | 64.44 | 2 | 489.5 | 4.2 | 135.6 | 11.1 |
| −6 4 4 | 1.4419 | 64.58 | 2 | 331.0 | 1.9 | 92.4 | 5.1 |
| 4 6 −4 | 1.4261 | 65.39 | 2 | 307.0 | 1.6 | 84.8 | 4.2 |
| −3 5 5 | 1.4157 | 65.93 | 2 | 326.8 | 1.8 | 81.6 | 3.9 |
| 2 6 1 | 1.4092 | 66.27 | 2 | 329.4 | 1.8 | 83.4 | 4.0 |
| 3 −7 5 | 1.3452 | 69.87 | 2 | 146.0 | 0.3 | 46.3 | 1.2 |

### Ordering F3-262

DFT's static cell, in P1, has a = 9.801, b = 11.803 and c = 11.811 Å, with α = 107.2°, β = 98.0° and γ = 112.7°. The thermal strain comes from the learned potential's phonons in twelve strained cells. To first order it is the elastic compliance times Σ E·γ/V, where E is a mode's energy with its zero-point part, γ its Grüneisen tensor and V the volume. At 300 K that gives 0.54%, 0.71% and 0.79% along a, b and c. The cell then has a = 9.853, b = 11.886 and c = 11.904 Å, with α = 107.1°, β = 98.1° and γ = 112.6°, which is 2.2% larger in volume. The fractional coordinates are left as DFT's.

#### Thermal motion

An atom of mass m has U = Σ E·e·e*/(m·ω²), averaged over the mesh's wave vectors and summed over the branches, where E is a mode's energy with its zero-point part and e the atom's part of its eigenvector. These come from the learned potential's harmonic phonons, on a mesh of 8×8×6. A finite mesh misses a little of the longest waves' motion. At 300 K the distinct sites have the following, in Å², with B = 8π²U for the mean.

| Element and Wyckoff letter | x | y | z | Least U | Middle | Greatest | Mean U | B |
| --- | --- | --- | --- | --- | --- | --- | --- | --- |
| I a | 0.4798 | 0.7265 | 0.0437 | 0.0137 | 0.0145 | 0.0229 | 0.0170 | 1.34 |
| Br a | 0.5089 | 0.2597 | 0.9707 | 0.0145 | 0.0164 | 0.0260 | 0.0190 | 1.50 |
| Br a | 0.4638 | 0.3170 | 0.4411 | 0.0119 | 0.0169 | 0.0194 | 0.0160 | 1.27 |
| Br a | 0.5193 | 0.6710 | 0.5669 | 0.0122 | 0.0167 | 0.0198 | 0.0163 | 1.28 |
| Br a | 0.4789 | 0.1446 | 0.6343 | 0.0152 | 0.0162 | 0.0242 | 0.0185 | 1.46 |
| Br a | 0.5236 | 0.8566 | 0.3763 | 0.0153 | 0.0168 | 0.0225 | 0.0182 | 1.44 |
| Br a | 0.4704 | 0.9185 | 0.8447 | 0.0124 | 0.0142 | 0.0244 | 0.0170 | 1.34 |
| Br a | 0.5285 | 0.0760 | 0.1594 | 0.0122 | 0.0144 | 0.0233 | 0.0166 | 1.31 |
| I a | 0.1998 | 0.1523 | 0.1092 | 0.0116 | 0.0155 | 0.0169 | 0.0147 | 1.16 |
| Br a | 0.7995 | 0.8572 | 0.9125 | 0.0123 | 0.0176 | 0.0186 | 0.0162 | 1.28 |
| Zn a | 0.3477 | 0.2363 | 0.7738 | 0.0160 | 0.0194 | 0.0403 | 0.0252 | 1.99 |
| Cu a | 0.6752 | 0.7801 | 0.2482 | 0.0139 | 0.0161 | 0.0317 | 0.0205 | 1.62 |
| Cr a | 0.6649 | 0.9659 | 0.0380 | 0.0096 | 0.0123 | 0.0166 | 0.0128 | 1.01 |
| Cr a | 0.3387 | 0.0335 | 0.9674 | 0.0095 | 0.0127 | 0.0162 | 0.0128 | 1.01 |
| I a | 0.8188 | 0.0645 | 0.6988 | 0.0133 | 0.0149 | 0.0207 | 0.0163 | 1.29 |
| Br a | 0.8241 | 0.5904 | 0.6304 | 0.0141 | 0.0157 | 0.0242 | 0.0180 | 1.42 |
| Br a | 0.8175 | 0.6692 | 0.1147 | 0.0125 | 0.0176 | 0.0193 | 0.0165 | 1.30 |
| Br a | 0.8519 | 0.0131 | 0.2331 | 0.0126 | 0.0174 | 0.0200 | 0.0167 | 1.31 |
| I a | 0.8108 | 0.4722 | 0.3058 | 0.0129 | 0.0149 | 0.0240 | 0.0173 | 1.37 |
| I a | 0.8566 | 0.2064 | 0.0382 | 0.0134 | 0.0143 | 0.0225 | 0.0167 | 1.32 |
| Br a | 0.7996 | 0.2605 | 0.5149 | 0.0122 | 0.0138 | 0.0254 | 0.0171 | 1.35 |
| I a | 0.8703 | 0.4293 | 0.8436 | 0.0121 | 0.0132 | 0.0220 | 0.0158 | 1.25 |
| Br a | 0.5232 | 0.4706 | 0.7642 | 0.0116 | 0.0183 | 0.0193 | 0.0164 | 1.29 |
| Br a | 0.1334 | 0.1995 | 0.5656 | 0.0120 | 0.0183 | 0.0209 | 0.0171 | 1.35 |
| Cu a | 0.6567 | 0.5617 | 0.4407 | 0.0126 | 0.0161 | 0.0337 | 0.0208 | 1.64 |
| Cu a | 0.0021 | 0.1043 | 0.9023 | 0.0131 | 0.0166 | 0.0423 | 0.0240 | 1.90 |
| Cr a | 0.0053 | 0.3086 | 0.7004 | 0.0096 | 0.0125 | 0.0165 | 0.0129 | 1.02 |
| Cr a | 0.6574 | 0.3661 | 0.6340 | 0.0094 | 0.0124 | 0.0167 | 0.0129 | 1.01 |
| Br a | 0.1579 | 0.4144 | 0.3695 | 0.0151 | 0.0153 | 0.0221 | 0.0175 | 1.38 |
| Br a | 0.1791 | 0.9318 | 0.3019 | 0.0144 | 0.0173 | 0.0264 | 0.0194 | 1.53 |
| Br a | 0.1500 | 0.9999 | 0.7759 | 0.0127 | 0.0175 | 0.0199 | 0.0167 | 1.32 |
| Br a | 0.1988 | 0.3479 | 0.8898 | 0.0123 | 0.0164 | 0.0191 | 0.0159 | 1.26 |
| Br a | 0.1491 | 0.8133 | 0.9613 | 0.0146 | 0.0168 | 0.0268 | 0.0194 | 1.53 |
| Br a | 0.1839 | 0.5303 | 0.7014 | 0.0143 | 0.0169 | 0.0253 | 0.0188 | 1.49 |
| Br a | 0.1422 | 0.5976 | 0.1843 | 0.0122 | 0.0135 | 0.0226 | 0.0161 | 1.27 |
| Br a | 0.2050 | 0.7548 | 0.4975 | 0.0125 | 0.0141 | 0.0253 | 0.0173 | 1.36 |
| Br a | 0.8703 | 0.8170 | 0.4307 | 0.0122 | 0.0170 | 0.0201 | 0.0164 | 1.30 |
| Br a | 0.4735 | 0.5287 | 0.2523 | 0.0121 | 0.0165 | 0.0189 | 0.0158 | 1.25 |
| Zn a | 0.0084 | 0.8966 | 0.1033 | 0.0169 | 0.0188 | 0.0371 | 0.0243 | 1.92 |
| Zn a | 0.3127 | 0.4290 | 0.5636 | 0.0165 | 0.0171 | 0.0368 | 0.0235 | 1.85 |
| Cr a | 0.3353 | 0.6378 | 0.3740 | 0.0094 | 0.0124 | 0.0163 | 0.0127 | 1.00 |
| Cr a | 0.0098 | 0.7120 | 0.3078 | 0.0096 | 0.0121 | 0.0166 | 0.0128 | 1.01 |

| T (K) | Mean U of I | Mean U of Br | Mean U of Zn | Mean U of Cu | Mean U of Cr |
| --- | --- | --- | --- | --- | --- |
| 0 | 0.0019 | 0.0023 | 0.0031 | 0.0029 | 0.0020 |
| 100 | 0.0057 | 0.0062 | 0.0086 | 0.0078 | 0.0048 |
| 200 | 0.0110 | 0.0116 | 0.0164 | 0.0147 | 0.0087 |
| 300 | 0.0163 | 0.0172 | 0.0243 | 0.0218 | 0.0128 |
| 400 | 0.0217 | 0.0228 | 0.0323 | 0.0289 | 0.0169 |
| 600 | 0.0324 | 0.0342 | 0.0484 | 0.0433 | 0.0252 |
| 900 | 0.0486 | 0.0512 | 0.0724 | 0.0648 | 0.0377 |

#### The strongest X-ray line, worked through

For 1 3 −2, d = 2.9970 Å, so 2θ = 29.79° and sin θ/λ = 0.1668 per Å. Each element's sum is over its atoms in the calculated cell of 42, and holds their phases and thermal factors.

| Element | f (electrons) | Sum, real part | Imaginary part |
| --- | --- | --- | --- |
| I | 44.54 | −4.938 | −0.594 |
| Br | 29.28 | −18.408 | 0.570 |
| Zn | 25.49 | −2.821 | 0.160 |
| Cu | 24.75 | −2.763 | 0.058 |
| Cr | 19.42 | −5.781 | −0.240 |

Adding f times each sum gives |F| = 1011.5 electrons. The line's strength is |F|² times the number of equivalent reflections, 2, times the Lorentz and polarisation factor (1 + cos²2θ)/(sin²θ·cos θ) = 27.5. Neutrons have the same form without the factor 1 + cos²2θ.

#### Lines

From 2θ = 3.1° to 70°, 103 distinct reflections reach 1% of the strongest for X-rays or for neutrons. Reflections that overlap are listed apart.

| h k l | d (Å) | 2θ (°) | Equivalents | X-ray F (electrons) | X-ray strength (strongest = 100) | Neutron F (fm) | Neutron strength (strongest = 100) |
| --- | --- | --- | --- | --- | --- | --- | --- |
| 0 0 1 | 10.8902 | 8.11 | 2 | 34.6 | 1.7 | 7.0 | 1.4 |
| 0 1 0 | 10.1413 | 8.71 | 2 | 32.1 | 1.3 | 4.4 | 0.5 |
| 1 −1 0 | 8.8703 | 9.96 | 2 | 87.8 | 7.2 | 28.6 | 15.8 |
| 0 1 1 | 6.3154 | 14.01 | 2 | 402.8 | 75.9 | 81.1 | 64.8 |
| 1 0 1 | 6.0079 | 14.73 | 2 | 76.9 | 2.5 | 27.4 | 6.7 |
| 1 1 −1 | 5.9203 | 14.95 | 2 | 79.3 | 2.6 | 18.1 | 2.8 |
| 0 1 −2 | 5.8108 | 15.24 | 2 | 138.8 | 7.6 | 16.4 | 2.2 |
| 0 2 −1 | 5.4644 | 16.21 | 2 | 59.0 | 1.2 | 9.8 | 0.7 |
| 1 0 −2 | 5.3657 | 16.51 | 2 | 104.7 | 3.7 | 16.0 | 1.8 |
| −1 2 1 | 4.5711 | 19.40 | 2 | 94.8 | 2.2 | 21.3 | 2.4 |
| 2 0 −1 | 4.5180 | 19.63 | 2 | 118.7 | 3.3 | 23.3 | 2.8 |
| 1 −2 2 | 4.4758 | 19.82 | 2 | 88.9 | 1.8 | 25.3 | 3.2 |
| 2 −2 0 | 4.4351 | 20.00 | 2 | 115.4 | 3.0 | 12.8 | 0.8 |
| 2 −1 1 | 4.2350 | 20.96 | 2 | 147.6 | 4.5 | 12.1 | 0.7 |
| 1 −3 1 | 3.9569 | 22.45 | 2 | 141.2 | 3.5 | 28.2 | 3.1 |
| −2 1 2 | 3.9142 | 22.70 | 2 | 69.3 | 0.8 | 23.9 | 2.2 |
| 0 3 −2 | 3.5415 | 25.13 | 2 | 88.3 | 1.1 | 17.1 | 0.9 |
| 2 1 0 | 3.4741 | 25.62 | 2 | 107.8 | 1.6 | 27.0 | 2.2 |
| 1 −1 3 | 3.4078 | 26.13 | 2 | 46.1 | 0.3 | 23.5 | 1.6 |
| 1 2 −3 | 3.3598 | 26.51 | 2 | 160.6 | 3.2 | 22.8 | 1.5 |
| −1 1 3 | 3.3135 | 26.89 | 2 | 94.8 | 1.1 | 2.0 | 0.0 |
| 1 1 2 | 3.2819 | 27.15 | 2 | 96.5 | 1.1 | 20.6 | 1.2 |
| −3 1 1 | 3.2467 | 27.45 | 2 | 224.7 | 5.9 | 36.8 | 3.6 |
| 2 −3 2 | 3.2336 | 27.56 | 2 | 245.0 | 6.9 | 39.7 | 4.2 |
| 0 2 2 | 3.1577 | 28.24 | 2 | 664.2 | 48.3 | 123.4 | 38.4 |
| 0 3 −3 | 3.1444 | 28.36 | 2 | 77.5 | 0.7 | 25.8 | 1.7 |
| 2 1 −3 | 3.1395 | 28.41 | 2 | 103.7 | 1.2 | 24.1 | 1.4 |
| 1 3 −2 | 2.9970 | 29.79 | 2 | 1011.5 | 100.0 | 209.5 | 100.0 |
| 2 2 −2 | 2.9602 | 30.17 | 2 | 95.1 | 0.9 | 29.0 | 1.9 |
| 1 1 −4 | 2.9362 | 30.42 | 2 | 587.7 | 32.3 | 111.1 | 27.0 |
| 3 0 0 | 2.9031 | 30.77 | 2 | 572.3 | 29.8 | 108.3 | 25.1 |
| 2 −4 1 | 2.8908 | 30.91 | 2 | 557.4 | 28.0 | 106.1 | 23.9 |
| −3 2 2 | 2.8721 | 31.11 | 2 | 989.5 | 87.1 | 207.4 | 90.2 |
| 2 −2 3 | 2.8659 | 31.18 | 2 | 970.5 | 83.4 | 204.2 | 87.2 |
| 1 −4 0 | 2.7955 | 31.99 | 2 | 103.0 | 0.9 | 28.3 | 1.6 |
| −2 2 3 | 2.7556 | 32.47 | 2 | 58.6 | 0.3 | 27.0 | 1.4 |
| 0 4 −2 | 2.7322 | 32.75 | 2 | 83.0 | 0.5 | 29.5 | 1.7 |
| 2 2 1 | 2.4480 | 36.68 | 2 | 64.0 | 0.3 | 26.4 | 1.1 |
| 1 4 −1 | 2.3299 | 38.61 | 2 | 710.9 | 28.1 | 163.3 | 37.6 |
| 3 1 1 | 2.2787 | 39.52 | 2 | 496.5 | 13.0 | 113.4 | 17.4 |
| 1 0 −5 | 2.2731 | 39.62 | 2 | 450.4 | 10.6 | 102.5 | 14.1 |
| 2 −5 0 | 2.2713 | 39.65 | 2 | 518.8 | 14.1 | 117.4 | 18.5 |
| 3 2 −1 | 2.2642 | 39.78 | 2 | 166.3 | 1.4 | 19.8 | 0.5 |
| −3 3 3 | 2.2489 | 40.06 | 2 | 768.5 | 30.2 | 179.7 | 42.6 |
| 2 −1 4 | 2.2472 | 40.09 | 2 | 781.5 | 31.2 | 181.4 | 43.3 |
| −4 3 2 | 2.2217 | 40.57 | 2 | 72.4 | 0.3 | 28.7 | 1.1 |
| 1 −2 5 | 2.2154 | 40.69 | 2 | 116.0 | 0.7 | 29.5 | 1.1 |
| 2 3 −4 | 2.2107 | 40.78 | 2 | 149.3 | 1.1 | 27.5 | 1.0 |
| 1 4 −4 | 2.1852 | 41.28 | 2 | 193.9 | 1.8 | 32.2 | 1.3 |
| 3 1 −5 | 2.0251 | 44.71 | 2 | 83.9 | 0.3 | 31.7 | 1.1 |
| 2 4 −3 | 2.0152 | 44.94 | 2 | 177.3 | 1.2 | 47.2 | 2.4 |
| 1 5 −3 | 1.9570 | 46.36 | 2 | 135.7 | 0.7 | 32.7 | 1.1 |
| 4 1 −4 | 1.9200 | 47.31 | 2 | 922.4 | 30.0 | 220.8 | 48.1 |
| 1 −5 5 | 1.9119 | 47.52 | 2 | 915.7 | 29.2 | 219.7 | 47.3 |
| −5 1 2 | 1.9069 | 47.65 | 2 | 100.9 | 0.4 | 32.5 | 1.0 |
| 1 −6 1 | 1.9067 | 47.66 | 2 | 186.1 | 1.2 | 44.7 | 1.9 |
| 3 −5 4 | 1.8952 | 47.96 | 2 | 134.7 | 0.6 | 34.3 | 1.1 |
| 5 −4 1 | 1.8492 | 49.23 | 2 | 943.7 | 28.7 | 230.5 | 49.0 |
| 4 2 −3 | 1.8483 | 49.26 | 2 | 213.0 | 1.5 | 58.4 | 3.1 |
| 1 −6 4 | 1.8403 | 49.49 | 2 | 194.5 | 1.2 | 55.4 | 2.8 |
| 3 3 0 | 1.8320 | 49.73 | 2 | 173.3 | 0.9 | 37.3 | 1.3 |
| 4 0 −5 | 1.8259 | 49.91 | 2 | 314.3 | 3.1 | 85.4 | 6.6 |
| 1 −4 6 | 1.8196 | 50.09 | 2 | 336.5 | 3.5 | 89.7 | 7.2 |
| 1 5 0 | 1.8041 | 50.55 | 2 | 312.0 | 3.0 | 63.6 | 3.6 |
| 3 2 2 | 1.7771 | 51.38 | 2 | 852.9 | 21.2 | 212.6 | 38.8 |
| 5 −3 2 | 1.7754 | 51.43 | 2 | 280.2 | 2.3 | 75.9 | 4.9 |
| 5 −5 0 | 1.7741 | 51.47 | 2 | 242.5 | 1.7 | 69.5 | 4.1 |
| −2 6 1 | 1.7729 | 51.51 | 2 | 850.6 | 21.0 | 213.2 | 38.9 |
| −1 1 6 | 1.7644 | 51.77 | 2 | 877.7 | 22.1 | 220.0 | 41.0 |
| −3 4 4 | 1.7558 | 52.04 | 2 | 293.6 | 2.4 | 58.7 | 2.9 |
| 2 0 5 | 1.7557 | 52.05 | 2 | 278.0 | 2.2 | 55.5 | 2.6 |
| 4 2 0 | 1.7371 | 52.65 | 2 | 147.5 | 0.6 | 35.2 | 1.0 |
| 2 4 −6 | 1.6799 | 54.59 | 2 | 188.1 | 0.9 | 37.1 | 1.1 |
| 4 3 −2 | 1.6567 | 55.41 | 2 | 455.6 | 5.1 | 102.8 | 8.0 |
| 1 −7 3 | 1.6504 | 55.64 | 2 | 449.7 | 4.9 | 101.5 | 7.8 |
| 2 5 −5 | 1.6335 | 56.27 | 2 | 344.9 | 2.8 | 75.9 | 4.3 |
| −4 1 6 | 1.6248 | 56.60 | 2 | 451.8 | 4.8 | 101.6 | 7.6 |
| 1 −3 7 | 1.6209 | 56.75 | 2 | 439.5 | 4.5 | 98.6 | 7.1 |
| 2 3 −7 | 1.6136 | 57.03 | 2 | 643.9 | 9.6 | 166.0 | 20.0 |
| 5 −2 3 | 1.5967 | 57.69 | 2 | 477.7 | 5.1 | 110.2 | 8.7 |
| −5 6 1 | 1.5948 | 57.77 | 2 | 484.2 | 5.2 | 111.9 | 8.9 |
| 0 4 4 | 1.5789 | 58.40 | 2 | 755.2 | 12.4 | 196.1 | 26.9 |
| −6 1 1 | 1.5773 | 58.47 | 2 | 712.2 | 11.0 | 187.0 | 24.4 |
| 4 −7 3 | 1.5703 | 58.75 | 2 | 729.3 | 11.5 | 190.8 | 25.3 |
| 4 2 −6 | 1.5698 | 58.77 | 2 | 220.9 | 1.0 | 51.7 | 1.8 |
| −6 3 3 | 1.5673 | 58.88 | 2 | 431.2 | 4.0 | 100.5 | 7.0 |
| 4 −5 5 | 1.5623 | 59.08 | 2 | 436.1 | 4.0 | 100.6 | 7.0 |
| 0 5 −7 | 1.5539 | 59.43 | 2 | 210.2 | 0.9 | 57.0 | 2.2 |
| 6 0 −3 | 1.5060 | 61.53 | 2 | 219.7 | 0.9 | 45.5 | 1.3 |
| 3 −7 5 | 1.5059 | 61.53 | 2 | 181.5 | 0.6 | 43.6 | 1.2 |
| 2 6 −4 | 1.4985 | 61.87 | 2 | 394.9 | 3.0 | 106.7 | 7.3 |
| 4 4 −4 | 1.4801 | 62.72 | 2 | 174.7 | 0.6 | 45.5 | 1.3 |
| 2 2 −8 | 1.4681 | 63.29 | 2 | 595.2 | 6.5 | 165.3 | 17.0 |
| 5 1 −6 | 1.4591 | 63.73 | 2 | 149.4 | 0.4 | 41.3 | 1.0 |
| 6 0 0 | 1.4515 | 64.10 | 2 | 529.9 | 5.0 | 147.5 | 13.3 |
| 4 −8 2 | 1.4454 | 64.41 | 2 | 505.1 | 4.5 | 143.7 | 12.5 |
| 1 6 1 | 1.4427 | 64.54 | 2 | 279.9 | 1.4 | 69.2 | 2.9 |
| 3 −8 4 | 1.4392 | 64.72 | 2 | 141.2 | 0.3 | 45.1 | 1.2 |
| −6 4 4 | 1.4361 | 64.88 | 2 | 342.8 | 2.0 | 94.7 | 5.4 |
| 4 −4 6 | 1.4329 | 65.04 | 2 | 304.6 | 1.6 | 86.7 | 4.5 |
| −1 2 7 | 1.4155 | 65.94 | 2 | 98.9 | 0.2 | 41.4 | 1.0 |
| 2 1 6 | 1.4128 | 66.08 | 2 | 328.4 | 1.8 | 82.0 | 3.9 |
| −3 5 5 | 1.4126 | 66.09 | 2 | 320.3 | 1.7 | 80.9 | 3.8 |

### Ordering F3-566

DFT's static cell, in P1, has a = 9.869, b = 11.736 and c = 11.794 Å, with α = 106.4°, β = 97.8° and γ = 113.2°. The thermal strain comes from the learned potential's phonons in twelve strained cells. To first order it is the elastic compliance times Σ E·γ/V, where E is a mode's energy with its zero-point part, γ its Grüneisen tensor and V the volume. At 300 K that gives 0.61%, 0.72% and 0.82% along a, b and c. The cell then has a = 9.930, b = 11.821 and c = 11.891 Å, with α = 106.2°, β = 98.0° and γ = 113.1°, which is 2.3% larger in volume. The fractional coordinates are left as DFT's.

#### Thermal motion

An atom of mass m has U = Σ E·e·e*/(m·ω²), averaged over the mesh's wave vectors and summed over the branches, where E is a mode's energy with its zero-point part and e the atom's part of its eigenvector. These come from the learned potential's harmonic phonons, on a mesh of 8×8×6. A finite mesh misses a little of the longest waves' motion. At 300 K the distinct sites have the following, in Å², with B = 8π²U for the mean.

| Element and Wyckoff letter | x | y | z | Least U | Middle | Greatest | Mean U | B |
| --- | --- | --- | --- | --- | --- | --- | --- | --- |
| Br a | 0.4773 | 0.7340 | 0.0340 | 0.0139 | 0.0202 | 0.0269 | 0.0203 | 1.60 |
| Br a | 0.4971 | 0.2553 | 0.9645 | 0.0151 | 0.0158 | 0.0256 | 0.0188 | 1.49 |
| I a | 0.4893 | 0.3294 | 0.4343 | 0.0126 | 0.0180 | 0.0205 | 0.0170 | 1.34 |
| Br a | 0.5236 | 0.6761 | 0.5606 | 0.0126 | 0.0171 | 0.0212 | 0.0170 | 1.34 |
| I a | 0.4830 | 0.1373 | 0.6406 | 0.0145 | 0.0147 | 0.0260 | 0.0184 | 1.45 |
| Br a | 0.5131 | 0.8672 | 0.3802 | 0.0155 | 0.0239 | 0.0284 | 0.0226 | 1.78 |
| Br a | 0.4611 | 0.9185 | 0.8427 | 0.0132 | 0.0154 | 0.0244 | 0.0177 | 1.39 |
| Br a | 0.5183 | 0.0727 | 0.1568 | 0.0127 | 0.0153 | 0.0234 | 0.0171 | 1.35 |
| I a | 0.1891 | 0.1464 | 0.1077 | 0.0130 | 0.0160 | 0.0185 | 0.0158 | 1.25 |
| I a | 0.7878 | 0.8435 | 0.8949 | 0.0123 | 0.0155 | 0.0178 | 0.0152 | 1.20 |
| Cu a | 0.3432 | 0.2441 | 0.7752 | 0.0137 | 0.0166 | 0.0321 | 0.0208 | 1.64 |
| Zn a | 0.6372 | 0.7733 | 0.2353 | 0.0158 | 0.0289 | 0.0423 | 0.0290 | 2.29 |
| Cr a | 0.6480 | 0.9579 | 0.0344 | 0.0102 | 0.0127 | 0.0175 | 0.0134 | 1.06 |
| Cr a | 0.3277 | 0.0280 | 0.9659 | 0.0101 | 0.0135 | 0.0172 | 0.0136 | 1.07 |
| Br a | 0.8475 | 0.0868 | 0.7076 | 0.0142 | 0.0160 | 0.0254 | 0.0185 | 1.46 |
| Br a | 0.8554 | 0.6029 | 0.6471 | 0.0148 | 0.0169 | 0.0232 | 0.0183 | 1.44 |
| Br a | 0.8129 | 0.6589 | 0.1104 | 0.0127 | 0.0195 | 0.0306 | 0.0209 | 1.65 |
| Br a | 0.8289 | 0.9974 | 0.2320 | 0.0136 | 0.0194 | 0.0255 | 0.0195 | 1.54 |
| I a | 0.8057 | 0.4605 | 0.2978 | 0.0139 | 0.0186 | 0.0275 | 0.0200 | 1.58 |
| I a | 0.8485 | 0.1993 | 0.0338 | 0.0142 | 0.0148 | 0.0266 | 0.0185 | 1.46 |
| Br a | 0.8199 | 0.2679 | 0.5230 | 0.0122 | 0.0145 | 0.0256 | 0.0174 | 1.38 |
| Br a | 0.8818 | 0.4201 | 0.8361 | 0.0132 | 0.0142 | 0.0244 | 0.0173 | 1.36 |
| Br a | 0.5424 | 0.4786 | 0.7663 | 0.0128 | 0.0161 | 0.0194 | 0.0161 | 1.27 |
| Br a | 0.1516 | 0.2100 | 0.5799 | 0.0128 | 0.0189 | 0.0207 | 0.0175 | 1.38 |
| Cu a | 0.6826 | 0.5739 | 0.4469 | 0.0149 | 0.0202 | 0.0288 | 0.0213 | 1.68 |
| Cu a | 0.9951 | 0.0977 | 0.8982 | 0.0135 | 0.0168 | 0.0317 | 0.0207 | 1.63 |
| Cr a | 0.0166 | 0.3143 | 0.7101 | 0.0099 | 0.0125 | 0.0174 | 0.0132 | 1.05 |
| Cr a | 0.6901 | 0.3815 | 0.6480 | 0.0100 | 0.0128 | 0.0166 | 0.0132 | 1.04 |
| Br a | 0.1653 | 0.4158 | 0.3727 | 0.0156 | 0.0168 | 0.0230 | 0.0185 | 1.46 |
| Br a | 0.1602 | 0.9310 | 0.3060 | 0.0152 | 0.0198 | 0.0278 | 0.0209 | 1.65 |
| Br a | 0.1362 | 0.9910 | 0.7788 | 0.0132 | 0.0177 | 0.0206 | 0.0171 | 1.35 |
| Br a | 0.2097 | 0.3533 | 0.8962 | 0.0124 | 0.0176 | 0.0201 | 0.0167 | 1.32 |
| Br a | 0.1523 | 0.8055 | 0.9674 | 0.0153 | 0.0196 | 0.0300 | 0.0216 | 1.71 |
| Br a | 0.1949 | 0.5375 | 0.7098 | 0.0151 | 0.0186 | 0.0254 | 0.0197 | 1.56 |
| Br a | 0.1393 | 0.6021 | 0.1830 | 0.0127 | 0.0153 | 0.0252 | 0.0177 | 1.40 |
| Br a | 0.1924 | 0.7442 | 0.4946 | 0.0138 | 0.0153 | 0.0247 | 0.0179 | 1.42 |
| Br a | 0.8521 | 0.7935 | 0.4326 | 0.0133 | 0.0207 | 0.0244 | 0.0195 | 1.54 |
| Br a | 0.4613 | 0.5414 | 0.2326 | 0.0138 | 0.0165 | 0.0210 | 0.0171 | 1.35 |
| Zn a | 0.0022 | 0.8787 | 0.0965 | 0.0164 | 0.0222 | 0.0558 | 0.0315 | 2.49 |
| Zn a | 0.3308 | 0.4511 | 0.5762 | 0.0173 | 0.0194 | 0.0418 | 0.0262 | 2.07 |
| Cr a | 0.3314 | 0.6410 | 0.3701 | 0.0103 | 0.0129 | 0.0173 | 0.0135 | 1.07 |
| Cr a | 0.9998 | 0.7031 | 0.3054 | 0.0104 | 0.0128 | 0.0196 | 0.0143 | 1.13 |

| T (K) | Mean U of Br | Mean U of I | Mean U of Cu | Mean U of Zn | Mean U of Cr |
| --- | --- | --- | --- | --- | --- |
| 0 | 0.0024 | 0.0019 | 0.0028 | 0.0033 | 0.0020 |
| 100 | 0.0066 | 0.0061 | 0.0075 | 0.0101 | 0.0051 |
| 200 | 0.0125 | 0.0118 | 0.0141 | 0.0194 | 0.0092 |
| 300 | 0.0186 | 0.0175 | 0.0209 | 0.0289 | 0.0135 |
| 400 | 0.0247 | 0.0233 | 0.0278 | 0.0384 | 0.0179 |
| 600 | 0.0369 | 0.0348 | 0.0415 | 0.0575 | 0.0267 |
| 900 | 0.0553 | 0.0522 | 0.0622 | 0.0861 | 0.0399 |

#### The strongest X-ray line, worked through

For 1 3 −2, d = 2.9674 Å, so 2θ = 30.09° and sin θ/λ = 0.1685 per Å. Each element's sum is over its atoms in the calculated cell of 42, and holds their phases and thermal factors.

| Element | f (electrons) | Sum, real part | Imaginary part |
| --- | --- | --- | --- |
| Br | 29.20 | −17.581 | 0.864 |
| I | 44.43 | −4.754 | −0.773 |
| Cu | 24.69 | −2.831 | −0.162 |
| Zn | 25.43 | −2.762 | 0.213 |
| Cr | 19.36 | −5.705 | −0.142 |

Adding f times each sum gives |F| = 975.3 electrons. The line's strength is |F|² times the number of equivalent reflections, 2, times the Lorentz and polarisation factor (1 + cos²2θ)/(sin²θ·cos θ) = 26.9. Neutrons have the same form without the factor 1 + cos²2θ.

#### Lines

From 2θ = 3.1° to 70°, 118 distinct reflections reach 1% of the strongest for X-rays or for neutrons. Reflections that overlap are listed apart.

| h k l | d (Å) | 2θ (°) | Equivalents | X-ray F (electrons) | X-ray strength (strongest = 100) | Neutron F (fm) | Neutron strength (strongest = 100) |
| --- | --- | --- | --- | --- | --- | --- | --- |
| 0 0 1 | 10.9571 | 8.06 | 2 | 20.1 | 0.6 | 6.8 | 1.5 |
| 0 1 0 | 10.1176 | 8.73 | 2 | 23.1 | 0.7 | 8.5 | 2.0 |
| 0 1 −1 | 9.3290 | 9.47 | 2 | 43.9 | 2.2 | 5.2 | 0.6 |
| 1 −1 0 | 8.9226 | 9.91 | 2 | 96.2 | 9.6 | 21.8 | 10.1 |
| 1 0 −1 | 8.0355 | 11.00 | 2 | 34.7 | 1.0 | 10.5 | 1.9 |
| 1 −1 1 | 7.0459 | 12.55 | 2 | 43.9 | 1.2 | 1.5 | 0.0 |
| 0 1 1 | 6.3621 | 13.91 | 2 | 407.2 | 86.6 | 81.7 | 72.5 |
| 1 0 1 | 6.0624 | 14.60 | 2 | 117.3 | 6.5 | 18.0 | 3.2 |
| 1 1 −1 | 5.8849 | 15.04 | 2 | 58.1 | 1.5 | 17.0 | 2.7 |
| 0 1 −2 | 5.7860 | 15.30 | 2 | 155.9 | 10.4 | 11.4 | 1.2 |
| 1 0 −2 | 5.3749 | 16.48 | 2 | 73.7 | 2.0 | 19.2 | 2.9 |
| −1 2 1 | 4.5968 | 19.29 | 2 | 25.6 | 0.2 | 25.2 | 3.6 |
| 2 0 −1 | 4.5322 | 19.57 | 2 | 64.6 | 1.1 | 34.1 | 6.5 |
| 2 −2 0 | 4.4613 | 19.89 | 2 | 98.6 | 2.4 | 16.2 | 1.4 |
| 1 −2 2 | 4.4611 | 19.89 | 2 | 138.9 | 4.8 | 26.6 | 3.8 |
| 2 −1 1 | 4.2705 | 20.78 | 2 | 175.3 | 7.0 | 16.3 | 1.3 |
| −2 2 1 | 4.0802 | 21.76 | 2 | 71.9 | 1.1 | 1.7 | 0.0 |
| −2 1 2 | 3.9381 | 22.56 | 2 | 90.8 | 1.6 | 27.3 | 3.1 |
| 1 −3 1 | 3.9337 | 22.59 | 2 | 57.0 | 0.6 | 25.2 | 2.7 |
| 1 2 −2 | 3.8430 | 23.13 | 2 | 102.9 | 1.9 | 10.4 | 0.4 |
| 2 1 0 | 3.4858 | 25.53 | 2 | 144.0 | 3.1 | 35.8 | 4.3 |
| 1 −1 3 | 3.4243 | 26.00 | 2 | 150.0 | 3.2 | 27.4 | 2.4 |
| 1 2 −3 | 3.3281 | 26.77 | 2 | 209.3 | 5.9 | 31.9 | 3.1 |
| −3 1 1 | 3.2684 | 27.26 | 2 | 187.3 | 4.6 | 28.7 | 2.4 |
| 2 −3 2 | 3.2317 | 27.58 | 2 | 241.5 | 7.4 | 39.3 | 4.4 |
| 3 −1 0 | 3.2232 | 27.65 | 2 | 94.9 | 1.1 | 7.3 | 0.2 |
| 0 2 2 | 3.1810 | 28.03 | 2 | 662.3 | 53.7 | 122.8 | 41.9 |
| 0 3 −3 | 3.1097 | 28.68 | 2 | 108.6 | 1.4 | 21.3 | 1.2 |
| 1 3 −2 | 2.9674 | 30.09 | 2 | 975.3 | 100.0 | 202.8 | 100.0 |
| 1 3 −1 | 2.9583 | 30.19 | 2 | 120.6 | 1.5 | 20.6 | 1.0 |
| 2 2 −2 | 2.9424 | 30.35 | 2 | 83.0 | 0.7 | 29.4 | 2.1 |
| 1 1 −4 | 2.9309 | 30.47 | 2 | 566.2 | 32.8 | 106.7 | 27.0 |
| 3 0 0 | 2.9214 | 30.58 | 2 | 576.1 | 33.7 | 108.7 | 27.9 |
| −3 2 2 | 2.8932 | 30.88 | 2 | 993.3 | 98.1 | 207.4 | 99.6 |
| 0 2 −4 | 2.8930 | 30.88 | 2 | 64.2 | 0.4 | 30.7 | 2.2 |
| 2 −4 1 | 2.8846 | 30.98 | 2 | 575.2 | 32.7 | 109.6 | 27.6 |
| 2 −2 3 | 2.8781 | 31.05 | 2 | 966.9 | 91.9 | 202.9 | 94.4 |
| 1 −4 0 | 2.7906 | 32.05 | 2 | 74.1 | 0.5 | 29.7 | 1.9 |
| −2 2 3 | 2.7768 | 32.21 | 2 | 113.7 | 1.2 | 21.7 | 1.0 |
| −1 3 2 | 2.7576 | 32.44 | 2 | 78.0 | 0.5 | 27.6 | 1.6 |
| 2 −1 3 | 2.7556 | 32.47 | 2 | 71.0 | 0.5 | 22.0 | 1.0 |
| 2 2 1 | 2.4594 | 36.50 | 2 | 143.6 | 1.4 | 23.8 | 1.0 |
| 2 3 −1 | 2.3693 | 37.95 | 2 | 122.2 | 0.9 | 27.9 | 1.2 |
| 1 4 −2 | 2.3639 | 38.04 | 2 | 116.5 | 0.9 | 32.9 | 1.7 |
| 0 1 −5 | 2.3252 | 38.69 | 2 | 60.7 | 0.2 | 28.5 | 1.2 |
| −3 1 4 | 2.3210 | 38.77 | 2 | 179.4 | 1.9 | 32.0 | 1.6 |
| 1 4 −1 | 2.3171 | 38.83 | 2 | 743.4 | 33.3 | 170.7 | 44.2 |
| 3 1 1 | 2.2933 | 39.25 | 2 | 441.7 | 11.5 | 100.8 | 15.1 |
| 1 0 −5 | 2.2825 | 39.45 | 2 | 484.4 | 13.7 | 109.6 | 17.7 |
| 2 −5 0 | 2.2702 | 39.67 | 2 | 494.4 | 14.1 | 112.1 | 18.4 |
| 4 0 −2 | 2.2661 | 39.74 | 2 | 55.5 | 0.2 | 31.8 | 1.5 |
| −3 3 3 | 2.2661 | 39.74 | 2 | 729.7 | 30.5 | 170.0 | 42.1 |
| 2 −1 4 | 2.2639 | 39.78 | 2 | 767.0 | 33.6 | 177.7 | 45.9 |
| 3 2 −1 | 2.2638 | 39.79 | 2 | 162.6 | 1.5 | 23.5 | 0.8 |
| 4 −4 0 | 2.2306 | 40.40 | 2 | 134.6 | 1.0 | 28.3 | 1.1 |
| 1 −2 5 | 2.2190 | 40.63 | 2 | 87.3 | 0.4 | 31.8 | 1.4 |
| 1 4 −4 | 2.1600 | 41.78 | 2 | 193.8 | 1.9 | 28.3 | 1.1 |
| 0 4 −5 | 2.0745 | 43.59 | 2 | 135.7 | 0.9 | 37.4 | 1.7 |
| 3 1 2 | 2.0442 | 44.27 | 2 | 162.2 | 1.2 | 29.7 | 1.1 |
| −1 5 1 | 2.0344 | 44.50 | 2 | 108.7 | 0.5 | 29.3 | 1.0 |
| 2 4 −3 | 1.9972 | 45.37 | 2 | 123.8 | 0.7 | 38.4 | 1.7 |
| 3 2 1 | 1.9736 | 45.95 | 2 | 164.0 | 1.1 | 39.8 | 1.8 |
| −4 2 4 | 1.9690 | 46.06 | 2 | 78.8 | 0.3 | 31.0 | 1.1 |
| −5 3 1 | 1.9656 | 46.15 | 2 | 208.4 | 1.8 | 37.1 | 1.5 |
| −5 1 2 | 1.9173 | 47.38 | 2 | 148.1 | 0.8 | 36.6 | 1.4 |
| 4 1 −4 | 1.9173 | 47.38 | 2 | 891.2 | 30.7 | 213.2 | 48.6 |
| 1 −6 1 | 1.8970 | 47.91 | 2 | 117.9 | 0.5 | 35.5 | 1.3 |
| 1 −5 5 | 1.8951 | 47.97 | 2 | 925.1 | 32.1 | 222.9 | 52.0 |
| 5 −4 1 | 1.8620 | 48.87 | 2 | 902.8 | 29.3 | 219.1 | 48.7 |
| −5 2 3 | 1.8602 | 48.92 | 2 | 76.1 | 0.2 | 36.2 | 1.3 |
| 3 −6 3 | 1.8457 | 49.33 | 2 | 95.5 | 0.3 | 31.9 | 1.0 |
| 4 2 −3 | 1.8437 | 49.39 | 2 | 279.6 | 2.7 | 73.9 | 5.4 |
| 3 3 0 | 1.8345 | 49.65 | 2 | 175.6 | 1.1 | 34.8 | 1.2 |
| 4 0 −5 | 1.8278 | 49.85 | 2 | 242.3 | 2.0 | 67.7 | 4.5 |
| 1 −6 4 | 1.8213 | 50.04 | 2 | 243.6 | 2.0 | 67.2 | 4.4 |
| 4 −1 3 | 1.8178 | 50.14 | 2 | 95.0 | 0.3 | 36.0 | 1.3 |
| 1 −4 6 | 1.8112 | 50.34 | 2 | 286.5 | 2.8 | 78.0 | 5.9 |
| 1 5 0 | 1.8008 | 50.65 | 2 | 279.2 | 2.6 | 55.9 | 3.0 |
| 5 −3 2 | 1.7895 | 50.99 | 2 | 290.0 | 2.7 | 77.7 | 5.7 |
| 3 2 2 | 1.7888 | 51.01 | 2 | 824.0 | 22.2 | 204.8 | 39.6 |
| 5 −5 0 | 1.7845 | 51.15 | 2 | 205.0 | 1.4 | 58.9 | 3.3 |
| 4 2 −4 | 1.7794 | 51.30 | 2 | 126.3 | 0.5 | 40.8 | 1.6 |
| 5 −4 2 | 1.7781 | 51.34 | 2 | 127.5 | 0.5 | 33.8 | 1.1 |
| −1 1 6 | 1.7764 | 51.40 | 2 | 855.6 | 23.5 | 213.9 | 42.7 |
| −2 6 1 | 1.7753 | 51.43 | 2 | 844.0 | 22.8 | 211.1 | 41.6 |
| 2 0 5 | 1.7708 | 51.57 | 2 | 270.3 | 2.3 | 54.0 | 2.7 |
| −3 4 4 | 1.7694 | 51.61 | 2 | 312.8 | 3.1 | 63.4 | 3.7 |
| 3 4 −2 | 1.7113 | 53.50 | 2 | 97.9 | 0.3 | 38.5 | 1.3 |
| 4 3 −2 | 1.6536 | 55.53 | 2 | 416.3 | 4.7 | 92.4 | 7.0 |
| 1 −7 3 | 1.6354 | 56.20 | 2 | 465.3 | 5.7 | 105.5 | 9.0 |
| −4 1 6 | 1.6308 | 56.37 | 2 | 447.6 | 5.2 | 100.0 | 8.0 |
| 1 −3 7 | 1.6208 | 56.75 | 2 | 451.2 | 5.2 | 102.1 | 8.3 |
| 2 5 −5 | 1.6159 | 56.94 | 2 | 378.0 | 3.6 | 83.6 | 5.5 |
| 5 −2 3 | 1.6106 | 57.15 | 2 | 444.8 | 5.0 | 101.8 | 8.2 |
| 2 3 −7 | 1.6040 | 57.40 | 2 | 683.8 | 11.7 | 176.5 | 24.4 |
| −5 6 1 | 1.6033 | 57.43 | 2 | 492.1 | 6.0 | 113.5 | 10.1 |
| 0 4 4 | 1.5905 | 57.93 | 2 | 727.6 | 12.9 | 188.4 | 27.4 |
| −6 1 1 | 1.5874 | 58.06 | 2 | 623.2 | 9.4 | 162.8 | 20.3 |
| −6 3 3 | 1.5783 | 58.43 | 2 | 387.5 | 3.6 | 88.4 | 5.9 |
| 3 3 2 | 1.5709 | 58.73 | 2 | 111.8 | 0.3 | 40.7 | 1.2 |
| 4 −7 3 | 1.5672 | 58.88 | 2 | 708.2 | 11.8 | 185.3 | 25.8 |
| 4 −5 5 | 1.5651 | 58.97 | 2 | 435.9 | 4.5 | 101.4 | 7.7 |
| 4 2 −6 | 1.5635 | 59.03 | 2 | 266.2 | 1.7 | 59.8 | 2.7 |
| 6 −1 0 | 1.5484 | 59.67 | 2 | 171.3 | 0.7 | 41.1 | 1.2 |
| 0 5 −7 | 1.5411 | 59.98 | 2 | 167.3 | 0.6 | 53.4 | 2.1 |
| 6 0 −3 | 1.5107 | 61.31 | 2 | 250.1 | 1.3 | 54.5 | 2.1 |
| 6 0 −1 | 1.5044 | 61.60 | 2 | 180.9 | 0.7 | 54.5 | 2.1 |
| 3 −7 5 | 1.4975 | 61.91 | 2 | 173.4 | 0.6 | 48.9 | 1.7 |
| 2 6 −4 | 1.4837 | 62.55 | 2 | 322.6 | 2.1 | 89.0 | 5.4 |
| 4 4 −4 | 1.4712 | 63.15 | 2 | 182.4 | 0.7 | 40.9 | 1.1 |
| 2 2 −8 | 1.4655 | 63.42 | 2 | 543.4 | 5.9 | 152.0 | 15.6 |
| 6 0 0 | 1.4607 | 63.65 | 2 | 522.7 | 5.4 | 144.0 | 13.9 |
| −6 4 4 | 1.4466 | 64.35 | 2 | 358.0 | 2.5 | 97.5 | 6.3 |
| 1 6 1 | 1.4435 | 64.50 | 2 | 306.7 | 1.8 | 75.4 | 3.7 |
| 4 −8 2 | 1.4423 | 64.56 | 2 | 510.5 | 5.0 | 144.3 | 13.7 |
| 4 −4 6 | 1.4390 | 64.73 | 2 | 301.1 | 1.7 | 84.4 | 4.7 |
| 2 1 6 | 1.4255 | 65.42 | 2 | 318.7 | 1.9 | 79.4 | 4.1 |
| −3 5 5 | 1.4235 | 65.52 | 2 | 314.2 | 1.8 | 78.4 | 4.0 |

### Ordering F3-1

DFT's static cell, in P1, has a = 9.791, b = 11.799 and c = 11.813 Å, with α = 107.3°, β = 112.5° and γ = 98.0°. The thermal strain comes from the learned potential's phonons in twelve strained cells. To first order it is the elastic compliance times Σ E·γ/V, where E is a mode's energy with its zero-point part, γ its Grüneisen tensor and V the volume. At 300 K that gives 0.58%, 0.78% and 0.75% along a, b and c. The cell then has a = 9.848, b = 11.891 and c = 11.902 Å, with α = 107.2°, β = 112.3° and γ = 98.3°, which is 2.2% larger in volume. The fractional coordinates are left as DFT's.

#### Thermal motion

An atom of mass m has U = Σ E·e·e*/(m·ω²), averaged over the mesh's wave vectors and summed over the branches, where E is a mode's energy with its zero-point part and e the atom's part of its eigenvector. These come from the learned potential's harmonic phonons, on a mesh of 8×6×8. A finite mesh misses a little of the longest waves' motion. At 300 K the distinct sites have the following, in Å², with B = 8π²U for the mean.

| Element and Wyckoff letter | x | y | z | Least U | Middle | Greatest | Mean U | B |
| --- | --- | --- | --- | --- | --- | --- | --- | --- |
| Cr a | 0.3272 | 0.9614 | 0.0186 | 0.0097 | 0.0129 | 0.0167 | 0.0131 | 1.03 |
| Cr a | 0.6657 | 0.0297 | 0.9629 | 0.0095 | 0.0126 | 0.0172 | 0.0131 | 1.04 |
| Cr a | 0.0100 | 0.2931 | 0.7072 | 0.0097 | 0.0129 | 0.0171 | 0.0132 | 1.04 |
| Cr a | 0.3420 | 0.3630 | 0.6438 | 0.0096 | 0.0129 | 0.0166 | 0.0131 | 1.03 |
| Cr a | 0.6651 | 0.6281 | 0.3607 | 0.0096 | 0.0126 | 0.0164 | 0.0129 | 1.02 |
| Cr a | 0.9897 | 0.6948 | 0.2861 | 0.0095 | 0.0128 | 0.0164 | 0.0129 | 1.02 |
| Cu a | 0.3181 | 0.7601 | 0.2186 | 0.0131 | 0.0170 | 0.0372 | 0.0224 | 1.77 |
| Cu a | 0.3400 | 0.5632 | 0.4270 | 0.0127 | 0.0178 | 0.0364 | 0.0223 | 1.76 |
| Cu a | 0.6686 | 0.4269 | 0.5749 | 0.0131 | 0.0175 | 0.0370 | 0.0225 | 1.78 |
| Zn a | 0.6661 | 0.2376 | 0.7875 | 0.0158 | 0.0201 | 0.0454 | 0.0271 | 2.14 |
| Zn a | 0.0153 | 0.0927 | 0.8878 | 0.0158 | 0.0210 | 0.0414 | 0.0261 | 2.06 |
| Zn a | 0.9788 | 0.8878 | 0.0866 | 0.0167 | 0.0181 | 0.0386 | 0.0245 | 1.93 |
| Br a | 0.5023 | 0.0319 | 0.7397 | 0.0152 | 0.0168 | 0.0244 | 0.0188 | 1.48 |
| Br a | 0.5344 | 0.5519 | 0.6829 | 0.0127 | 0.0175 | 0.0201 | 0.0168 | 1.32 |
| Br a | 0.4740 | 0.4372 | 0.3198 | 0.0126 | 0.0175 | 0.0207 | 0.0169 | 1.34 |
| Br a | 0.5183 | 0.3675 | 0.8667 | 0.0151 | 0.0192 | 0.0265 | 0.0203 | 1.60 |
| Br a | 0.5262 | 0.1522 | 0.0686 | 0.0124 | 0.0143 | 0.0243 | 0.0170 | 1.34 |
| Br a | 0.4697 | 0.8387 | 0.9164 | 0.0125 | 0.0143 | 0.0231 | 0.0166 | 1.31 |
| Br a | 0.8021 | 0.8999 | 0.8578 | 0.0119 | 0.0171 | 0.0202 | 0.0164 | 1.29 |
| Br a | 0.1907 | 0.0922 | 0.1221 | 0.0122 | 0.0185 | 0.0203 | 0.0170 | 1.34 |
| Br a | 0.1802 | 0.2947 | 0.9294 | 0.0146 | 0.0177 | 0.0253 | 0.0192 | 1.52 |
| Br a | 0.1741 | 0.8902 | 0.3231 | 0.0125 | 0.0180 | 0.0205 | 0.0170 | 1.34 |
| Br a | 0.1335 | 0.7711 | 0.9764 | 0.0126 | 0.0164 | 0.0188 | 0.0159 | 1.26 |
| Br a | 0.1519 | 0.9574 | 0.7961 | 0.0149 | 0.0200 | 0.0253 | 0.0201 | 1.58 |
| Br a | 0.1993 | 0.4850 | 0.7459 | 0.0127 | 0.0146 | 0.0209 | 0.0161 | 1.27 |
| Br a | 0.1445 | 0.1713 | 0.5938 | 0.0124 | 0.0145 | 0.0261 | 0.0177 | 1.40 |
| Br a | 0.4815 | 0.2346 | 0.5419 | 0.0123 | 0.0176 | 0.0208 | 0.0169 | 1.34 |
| Br a | 0.8724 | 0.4177 | 0.8143 | 0.0123 | 0.0165 | 0.0191 | 0.0160 | 1.26 |
| Br a | 0.8172 | 0.6921 | 0.0623 | 0.0148 | 0.0170 | 0.0263 | 0.0193 | 1.53 |
| Br a | 0.8542 | 0.2253 | 0.0079 | 0.0123 | 0.0178 | 0.0230 | 0.0177 | 1.40 |
| Br a | 0.8257 | 0.0957 | 0.6638 | 0.0124 | 0.0188 | 0.0245 | 0.0186 | 1.47 |
| Br a | 0.8488 | 0.0310 | 0.1824 | 0.0152 | 0.0160 | 0.0242 | 0.0185 | 1.46 |
| Br a | 0.8609 | 0.8188 | 0.4045 | 0.0123 | 0.0144 | 0.0240 | 0.0169 | 1.33 |
| Br a | 0.7984 | 0.5043 | 0.2470 | 0.0125 | 0.0143 | 0.0226 | 0.0165 | 1.30 |
| Br a | 0.1293 | 0.5724 | 0.1817 | 0.0122 | 0.0173 | 0.0179 | 0.0158 | 1.25 |
| Br a | 0.5309 | 0.7530 | 0.4705 | 0.0124 | 0.0176 | 0.0195 | 0.0165 | 1.30 |
| I a | 0.5078 | 0.9638 | 0.2641 | 0.0135 | 0.0155 | 0.0225 | 0.0171 | 1.35 |
| I a | 0.4682 | 0.6264 | 0.1223 | 0.0138 | 0.0146 | 0.0226 | 0.0170 | 1.34 |
| I a | 0.1605 | 0.3599 | 0.3977 | 0.0134 | 0.0156 | 0.0233 | 0.0174 | 1.38 |
| I a | 0.1945 | 0.7017 | 0.5261 | 0.0133 | 0.0150 | 0.0237 | 0.0173 | 1.37 |
| I a | 0.8512 | 0.6275 | 0.6032 | 0.0140 | 0.0144 | 0.0228 | 0.0171 | 1.35 |
| I a | 0.8078 | 0.2886 | 0.4667 | 0.0139 | 0.0151 | 0.0219 | 0.0170 | 1.34 |

| T (K) | Mean U of Cr | Mean U of Cu | Mean U of Zn | Mean U of Br | Mean U of I |
| --- | --- | --- | --- | --- | --- |
| 0 | 0.0020 | 0.0030 | 0.0032 | 0.0023 | 0.0019 |
| 100 | 0.0049 | 0.0080 | 0.0091 | 0.0062 | 0.0060 |
| 200 | 0.0089 | 0.0151 | 0.0174 | 0.0118 | 0.0115 |
| 300 | 0.0130 | 0.0224 | 0.0259 | 0.0174 | 0.0172 |
| 400 | 0.0172 | 0.0298 | 0.0344 | 0.0231 | 0.0228 |
| 600 | 0.0257 | 0.0445 | 0.0515 | 0.0346 | 0.0342 |
| 900 | 0.0384 | 0.0667 | 0.0771 | 0.0518 | 0.0512 |

#### The strongest X-ray line, worked through

For 1 −2 3, d = 3.0091 Å, so 2θ = 29.67° and sin θ/λ = 0.1662 per Å. Each element's sum is over its atoms in the calculated cell of 42, and holds their phases and thermal factors.

| Element | f (electrons) | Sum, real part | Imaginary part |
| --- | --- | --- | --- |
| Cr | 19.45 | −5.676 | 0.019 |
| Cu | 24.77 | −2.722 | 0.070 |
| Zn | 25.51 | −2.763 | −0.052 |
| Br | 29.31 | −19.064 | 0.031 |
| I | 44.59 | −4.283 | 0.034 |

Adding f times each sum gives |F| = 998.1 electrons. The line's strength is |F|² times the number of equivalent reflections, 2, times the Lorentz and polarisation factor (1 + cos²2θ)/(sin²θ·cos θ) = 27.7. Neutrons have the same form without the factor 1 + cos²2θ.

#### Lines

From 2θ = 3.1° to 70°, 110 distinct reflections reach 1% of the strongest for X-rays or for neutrons. Reflections that overlap are listed apart.

| h k l | d (Å) | 2θ (°) | Equivalents | X-ray F (electrons) | X-ray strength (strongest = 100) | Neutron F (fm) | Neutron strength (strongest = 100) |
| --- | --- | --- | --- | --- | --- | --- | --- |
| 0 1 0 | 10.8762 | 8.12 | 2 | 31.4 | 1.4 | 1.5 | 0.1 |
| 0 0 1 | 10.1772 | 8.68 | 2 | 15.7 | 0.3 | 9.5 | 2.3 |
| 1 0 −1 | 8.8578 | 9.98 | 2 | 76.9 | 5.6 | 28.3 | 15.3 |
| 0 1 1 | 6.3238 | 13.99 | 2 | 406.2 | 78.8 | 80.5 | 63.4 |
| 1 1 0 | 6.0082 | 14.73 | 2 | 87.6 | 3.3 | 27.2 | 6.6 |
| 1 −1 1 | 5.9427 | 14.90 | 2 | 29.6 | 0.4 | 18.8 | 3.1 |
| 0 2 −1 | 5.8051 | 15.25 | 2 | 127.9 | 6.6 | 17.2 | 2.5 |
| 0 1 −2 | 5.4818 | 16.16 | 2 | 22.0 | 0.2 | 15.7 | 1.8 |
| 1 −2 0 | 5.3634 | 16.51 | 2 | 140.7 | 6.7 | 13.5 | 1.3 |
| −1 1 2 | 4.5738 | 19.39 | 2 | 89.5 | 2.0 | 23.3 | 2.8 |
| 2 −1 0 | 4.5247 | 19.60 | 2 | 124.2 | 3.7 | 23.3 | 2.8 |
| 1 2 −2 | 4.4687 | 19.85 | 2 | 97.1 | 2.2 | 24.2 | 2.9 |
| 2 0 −2 | 4.4289 | 20.03 | 2 | 168.8 | 6.5 | 8.2 | 0.3 |
| 2 1 −1 | 4.2300 | 20.98 | 2 | 143.2 | 4.3 | 7.8 | 0.3 |
| 1 1 −3 | 3.9612 | 22.43 | 2 | 142.4 | 3.7 | 24.7 | 2.4 |
| −2 2 1 | 3.9121 | 22.71 | 2 | 59.7 | 0.6 | 25.9 | 2.6 |
| 1 −2 2 | 3.8952 | 22.81 | 2 | 109.6 | 2.1 | 20.3 | 1.5 |
| 1 −3 1 | 3.7810 | 23.51 | 2 | 84.5 | 1.2 | 3.5 | 0.0 |
| 0 3 0 | 3.6254 | 24.53 | 2 | 123.0 | 2.3 | 4.2 | 0.1 |
| 2 0 1 | 3.4845 | 25.54 | 2 | 132.9 | 2.4 | 26.5 | 2.1 |
| 1 3 −1 | 3.4014 | 26.18 | 2 | 40.3 | 0.2 | 23.0 | 1.5 |
| 1 −3 2 | 3.3656 | 26.46 | 2 | 176.0 | 4.0 | 22.0 | 1.4 |
| 1 2 1 | 3.2850 | 27.12 | 2 | 92.9 | 1.0 | 19.0 | 1.0 |
| −3 1 1 | 3.2468 | 27.45 | 2 | 209.2 | 5.2 | 35.1 | 3.3 |
| 2 2 −3 | 3.2280 | 27.61 | 2 | 248.3 | 7.2 | 43.4 | 4.9 |
| 0 2 2 | 3.1619 | 28.20 | 2 | 670.7 | 50.3 | 124.8 | 39.1 |
| 0 3 −3 | 3.1482 | 28.33 | 2 | 91.7 | 0.9 | 24.9 | 1.5 |
| 2 −3 1 | 3.1442 | 28.36 | 2 | 103.7 | 1.2 | 24.4 | 1.5 |
| 1 −2 3 | 3.0091 | 29.67 | 2 | 998.1 | 100.0 | 209.5 | 100.0 |
| 1 −1 3 | 2.9897 | 29.86 | 2 | 184.3 | 3.4 | 27.2 | 1.7 |
| 2 −2 2 | 2.9713 | 30.05 | 2 | 89.3 | 0.8 | 27.7 | 1.7 |
| 1 −4 1 | 2.9345 | 30.44 | 2 | 578.9 | 31.8 | 110.9 | 26.7 |
| 3 0 0 | 2.9070 | 30.73 | 2 | 580.7 | 31.4 | 109.2 | 25.4 |
| 2 1 −4 | 2.8907 | 30.91 | 2 | 566.2 | 29.5 | 106.2 | 23.8 |
| −3 2 2 | 2.8699 | 31.14 | 2 | 987.8 | 88.3 | 207.1 | 89.2 |
| 2 3 −2 | 2.8597 | 31.25 | 2 | 967.5 | 84.0 | 202.9 | 85.1 |
| 1 0 −4 | 2.8017 | 31.92 | 2 | 90.4 | 0.7 | 26.0 | 1.3 |
| 1 −4 2 | 2.7999 | 31.94 | 2 | 13.2 | 0.0 | 23.3 | 1.1 |
| −2 3 2 | 2.7540 | 32.49 | 2 | 76.8 | 0.5 | 30.9 | 1.8 |
| 0 2 −4 | 2.7409 | 32.64 | 2 | 59.0 | 0.3 | 23.7 | 1.1 |
| 1 −2 4 | 2.3953 | 37.52 | 2 | 120.0 | 0.9 | 40.7 | 2.4 |
| 1 2 −5 | 2.3487 | 38.29 | 2 | 172.5 | 1.7 | 12.6 | 0.2 |
| 1 −1 4 | 2.3401 | 38.44 | 2 | 724.5 | 30.0 | 160.4 | 36.3 |
| 3 3 −3 | 2.3337 | 38.55 | 2 | 78.3 | 0.3 | 27.3 | 1.0 |
| −3 4 1 | 2.3096 | 38.96 | 2 | 99.1 | 0.5 | 28.3 | 1.1 |
| 3 1 1 | 2.2833 | 39.43 | 2 | 476.6 | 12.3 | 112.2 | 17.0 |
| 2 0 −5 | 2.2740 | 39.60 | 2 | 505.8 | 13.7 | 119.1 | 19.0 |
| 3 −1 2 | 2.2724 | 39.63 | 2 | 177.9 | 1.7 | 14.2 | 0.3 |
| 1 −5 0 | 2.2704 | 39.67 | 2 | 454.8 | 11.0 | 101.8 | 13.8 |
| −3 3 3 | 2.2475 | 40.09 | 2 | 754.1 | 29.6 | 175.6 | 40.3 |
| 2 4 −1 | 2.2439 | 40.15 | 2 | 790.5 | 32.4 | 184.4 | 44.3 |
| 2 −4 3 | 2.2167 | 40.67 | 2 | 178.9 | 1.6 | 20.3 | 0.5 |
| 1 5 −2 | 2.2112 | 40.77 | 2 | 124.6 | 0.8 | 28.6 | 1.0 |
| 1 −4 4 | 2.1908 | 41.17 | 2 | 194.6 | 1.9 | 28.1 | 1.0 |
| −2 1 5 | 2.1123 | 42.78 | 2 | 149.9 | 1.0 | 25.0 | 0.7 |
| 3 2 1 | 2.0312 | 44.57 | 2 | 161.4 | 1.1 | 26.9 | 0.8 |
| 3 −5 1 | 2.0265 | 44.68 | 2 | 98.8 | 0.4 | 31.6 | 1.1 |
| 2 −3 4 | 2.0234 | 44.75 | 2 | 131.7 | 0.7 | 37.0 | 1.5 |
| 2 5 −3 | 2.0080 | 45.12 | 2 | 106.3 | 0.5 | 32.1 | 1.1 |
| 4 −4 0 | 2.0079 | 45.12 | 2 | 159.9 | 1.0 | 29.7 | 0.9 |
| −4 4 2 | 1.9560 | 46.38 | 2 | 128.7 | 0.6 | 32.5 | 1.1 |
| 4 −4 1 | 1.9234 | 47.22 | 2 | 908.0 | 29.7 | 217.6 | 46.5 |
| 1 5 −5 | 1.9117 | 47.52 | 2 | 909.3 | 29.4 | 218.4 | 46.3 |
| −3 5 2 | 1.8718 | 48.60 | 2 | 194.2 | 1.3 | 26.0 | 0.6 |
| 4 −3 2 | 1.8539 | 49.10 | 2 | 238.5 | 1.9 | 57.8 | 3.1 |
| 5 1 −4 | 1.8462 | 49.32 | 2 | 932.0 | 28.3 | 228.6 | 47.7 |
| 1 4 −6 | 1.8427 | 49.42 | 2 | 202.5 | 1.3 | 48.8 | 2.2 |
| 4 −5 0 | 1.8266 | 49.88 | 2 | 287.4 | 2.6 | 83.1 | 6.2 |
| 1 6 −4 | 1.8173 | 50.16 | 2 | 322.0 | 3.3 | 92.1 | 7.5 |
| 1 0 5 | 1.8113 | 50.34 | 2 | 317.4 | 3.1 | 69.5 | 4.3 |
| −5 2 4 | 1.7960 | 50.80 | 2 | 190.4 | 1.1 | 20.4 | 0.4 |
| 4 −4 2 | 1.7905 | 50.96 | 2 | 115.7 | 0.4 | 41.6 | 1.5 |
| 3 2 2 | 1.7809 | 51.26 | 2 | 865.6 | 22.4 | 214.0 | 39.2 |
| −2 1 6 | 1.7758 | 51.42 | 2 | 848.7 | 21.4 | 209.7 | 37.4 |
| 5 2 −3 | 1.7729 | 51.51 | 2 | 295.4 | 2.6 | 80.2 | 5.5 |
| 5 0 −5 | 1.7716 | 51.55 | 2 | 223.5 | 1.5 | 61.7 | 3.2 |
| −1 6 1 | 1.7626 | 51.83 | 2 | 874.1 | 22.3 | 219.7 | 40.6 |
| −3 4 4 | 1.7554 | 52.06 | 2 | 302.6 | 2.6 | 62.4 | 3.2 |
| 2 5 0 | 1.7543 | 52.09 | 2 | 273.8 | 2.2 | 54.9 | 2.5 |
| 1 5 −6 | 1.7270 | 52.98 | 2 | 94.1 | 0.2 | 37.8 | 1.2 |
| 2 −6 4 | 1.6828 | 54.48 | 2 | 164.4 | 0.7 | 38.6 | 1.2 |
| 4 −2 3 | 1.6630 | 55.19 | 2 | 456.7 | 5.3 | 104.1 | 8.2 |
| 1 3 −7 | 1.6544 | 55.50 | 2 | 468.6 | 5.5 | 107.5 | 8.7 |
| 2 −5 5 | 1.6386 | 56.08 | 2 | 365.1 | 3.2 | 77.2 | 4.4 |
| −4 6 1 | 1.6241 | 56.63 | 2 | 443.9 | 4.7 | 99.9 | 7.3 |
| 6 0 −3 | 1.6240 | 56.63 | 2 | 100.0 | 0.2 | 38.9 | 1.1 |
| 1 7 −3 | 1.6181 | 56.86 | 2 | 437.1 | 4.5 | 98.2 | 7.0 |
| 2 −7 3 | 1.6141 | 57.01 | 2 | 646.7 | 9.8 | 163.3 | 19.2 |
| 5 3 −2 | 1.5953 | 57.74 | 2 | 473.9 | 5.1 | 110.6 | 8.6 |
| −5 1 6 | 1.5934 | 57.82 | 2 | 491.8 | 5.5 | 115.4 | 9.4 |
| 0 4 4 | 1.5809 | 58.32 | 2 | 757.7 | 12.8 | 197.0 | 27.0 |
| −6 1 1 | 1.5784 | 58.42 | 2 | 686.5 | 10.5 | 182.9 | 23.2 |
| 4 −6 2 | 1.5721 | 58.68 | 2 | 218.8 | 1.1 | 51.5 | 1.8 |
| 4 3 −7 | 1.5689 | 58.81 | 2 | 716.4 | 11.2 | 191.3 | 25.1 |
| −6 3 3 | 1.5664 | 58.91 | 2 | 414.8 | 3.8 | 98.1 | 6.6 |
| 4 5 −5 | 1.5589 | 59.22 | 2 | 439.1 | 4.2 | 104.9 | 7.5 |
| 0 7 −5 | 1.5538 | 59.44 | 2 | 225.1 | 1.1 | 48.0 | 1.6 |
| 2 −3 6 | 1.5141 | 61.16 | 2 | 224.6 | 1.0 | 51.5 | 1.7 |
| 6 −3 0 | 1.5082 | 61.42 | 2 | 228.6 | 1.0 | 43.1 | 1.2 |
| 2 −4 6 | 1.5045 | 61.59 | 2 | 357.1 | 2.5 | 105.0 | 7.1 |
| 2 −8 2 | 1.4672 | 63.34 | 2 | 571.0 | 6.1 | 163.9 | 16.5 |
| 1 7 −6 | 1.4624 | 63.57 | 2 | 161.0 | 0.5 | 41.0 | 1.0 |
| 6 0 0 | 1.4535 | 64.00 | 2 | 546.9 | 5.4 | 148.9 | 13.4 |
| 1 1 6 | 1.4479 | 64.28 | 2 | 316.0 | 1.8 | 72.6 | 3.2 |
| 4 2 −8 | 1.4453 | 64.41 | 2 | 495.8 | 4.4 | 134.6 | 10.9 |
| −6 4 4 | 1.4350 | 64.93 | 2 | 341.1 | 2.0 | 94.3 | 5.3 |
| 4 6 −4 | 1.4299 | 65.19 | 2 | 298.1 | 1.5 | 82.5 | 4.0 |
| −3 5 5 | 1.4126 | 66.09 | 2 | 332.0 | 1.9 | 81.8 | 3.9 |
| 2 6 1 | 1.4124 | 66.10 | 2 | 344.6 | 2.0 | 85.3 | 4.2 |
| 4 0 4 | 1.3791 | 67.91 | 2 | 163.8 | 0.4 | 43.0 | 1.0 |

### Limits

As a test, six supercells were drawn from the harmonic phonons' own distribution of displacements, with zero-point motion. This is the rms force that the harmonic constants miss in them, as a share of the whole, at the first of 100, 300 and 600 K where it passes 40%. The test's supercell is smaller than the phonons', and has harmonic constants of its own. A large share need not shift an element's mean frequency much.

| T (K) | All atoms of ordering F3-15 | Cr | Cu | Zn | Br | I |
| --- | --- | --- | --- | --- | --- | --- |
| 300 | 29% | 20% | 42% | 46% | 29% | 24% |
| 600 | 58% | 30% | 52% | 86% | 58% | 32% |

| T (K) | All atoms of ordering F3-262 | I | Br | Zn | Cu | Cr |
| --- | --- | --- | --- | --- | --- | --- |
| 300 | 33% | 29% | 33% | 58% | 41% | 21% |
| 600 | 48% | 32% | 48% | 73% | 69% | 31% |

| T (K) | All atoms of ordering F3-566 | Br | I | Cu | Zn | Cr |
| --- | --- | --- | --- | --- | --- | --- |
| 300 | 35% | 34% | 30% | 43% | 59% | 21% |
| 600 | 55% | 54% | 43% | 59% | 83% | 34% |

| T (K) | All atoms of ordering F3-1 | Cr | Cu | Zn | Br | I |
| --- | --- | --- | --- | --- | --- | --- |
| 300 | 35% | 23% | 37% | 61% | 35% | 22% |
| 600 | 50% | 31% | 62% | 78% | 49% | 31% |

Texture, absorption, anomalous scattering and diffuse scattering are left out. Each ordering is periodic, so lines that come only from its order would be weaker, broader or absent in a disordered sample. The neutron pattern is the nuclei's alone, with no magnetic lines. In ordering F3-15 58% of the rms force at 600 K isn't harmonic, so its values at that temperature and above are rough. For Zn in ordering F3-15 46% of the rms force isn't harmonic at 300 K, so that element's motion is rough from there. In ordering F3-262 48% of the rms force at 600 K isn't harmonic, so its values at that temperature and above are rough. For Zn in ordering F3-262 58% of the rms force isn't harmonic at 300 K, so that element's motion is rough from there. In ordering F3-566 55% of the rms force at 600 K isn't harmonic, so its values at that temperature and above are rough. For Zn in ordering F3-566 59% of the rms force isn't harmonic at 300 K, so that element's motion is rough from there. In ordering F3-1 50% of the rms force at 600 K isn't harmonic, so its values at that temperature and above are rough. For Zn in ordering F3-1 61% of the rms force isn't harmonic at 300 K, so that element's motion is rough from there. No separate long-range electric term is added to the phonons, so the splitting of longitudinal from transverse optical modes is missing at Γ and rough near it.

## Local structure and the atoms' vibrations of polymorph F3

The phonons here are calculated in the learned interatomic potential that was used for the structure search.

Total scattering and X-ray absorption fine structure see distances between atoms, blurred by vibration. Neighbours tend to move together, so the blur is less than their separate motions would give. For two atoms joined by the unit vector d, the mean square relative displacement is σ² = d·U₁·d + d·U₂·d − 2⟨(d·u₁)(d·u₂)⟩, where U is an atom's own mean square displacement and the last term is summed over all the phonons with their phases.

Polymorph F3 is an ensemble of orderings. This covers ordering F3-15 (P1, 42 atoms), ordering F3-262 (P1, 42 atoms), ordering F3-566 (P1, 42 atoms) and ordering F3-1 (P1, 42 atoms), which stand for 46%, 31%, 15% and 8% of its weight at 300 K, each for itself and for any uncalculated orderings that are assigned to it.

### Ordering F3-15

The phonons are the learned potential's, from a supercell of 1680 atoms and a mesh of 8×8×6 wave vectors. Distances are those of its static structure, with no thermal expansion.

#### Near contacts

Each row is a set of contacts that symmetry makes equal, in the first shell of its two elements. Two elements are listed if their shortest distance is within 1.25 times the larger of their nearest-neighbour distances. A shell ends at the widest gap in their distances that begins within 1.35 times the shortest. σ² is in Å². The last column is the share of the two atoms' separate motion at 300 K that their moving together removes.

| Pair | Length (Å) | In the primitive cell | σ² at 20 K | σ² at 100 K | σ² at 200 K | σ² at 300 K | σ² at 450 K | σ² at 600 K | Correlation |
| --- | --- | --- | --- | --- | --- | --- | --- | --- | --- |
| Cr–Br | 2.492 | 1 | 0.0022 | 0.0025 | 0.0035 | 0.0047 | 0.0068 | 0.0089 | 81% |
| Cr–Br | 2.496 | 1 | 0.0022 | 0.0025 | 0.0036 | 0.0048 | 0.0069 | 0.0091 | 81% |
| Cr–Br | 2.496 | 1 | 0.0022 | 0.0025 | 0.0035 | 0.0047 | 0.0067 | 0.0088 | 81% |
| Cr–Br | 2.496 | 1 | 0.0022 | 0.0025 | 0.0035 | 0.0048 | 0.0068 | 0.0090 | 81% |
| Cr–Br | 2.496 | 1 | 0.0023 | 0.0025 | 0.0035 | 0.0047 | 0.0067 | 0.0088 | 81% |
| Cr–Br | 2.499 | 1 | 0.0023 | 0.0026 | 0.0036 | 0.0049 | 0.0070 | 0.0092 | 81% |
| Cr–Br | 2.500 | 1 | 0.0023 | 0.0025 | 0.0035 | 0.0047 | 0.0068 | 0.0089 | 82% |
| Cr–Br | 2.501 | 1 | 0.0023 | 0.0025 | 0.0035 | 0.0048 | 0.0069 | 0.0090 | 82% |
| Cr–Br | 2.501 | 1 | 0.0023 | 0.0026 | 0.0036 | 0.0049 | 0.0071 | 0.0093 | 82% |
| Cr–Br | 2.502 | 1 | 0.0023 | 0.0025 | 0.0035 | 0.0048 | 0.0068 | 0.0090 | 81% |
| Cr–Br | 2.503 | 1 | 0.0023 | 0.0026 | 0.0037 | 0.0051 | 0.0073 | 0.0096 | 84% |
| Cr–Br | 2.504 | 1 | 0.0023 | 0.0025 | 0.0035 | 0.0048 | 0.0068 | 0.0090 | 81% |
| Cr–Br | 2.504 | 1 | 0.0024 | 0.0028 | 0.0040 | 0.0055 | 0.0079 | 0.0104 | 82% |
| Cr–Br | 2.505 | 1 | 0.0023 | 0.0026 | 0.0036 | 0.0049 | 0.0070 | 0.0092 | 82% |
| Cr–Br | 2.505 | 1 | 0.0023 | 0.0026 | 0.0037 | 0.0051 | 0.0072 | 0.0095 | 83% |
| Cr–Br | 2.506 | 1 | 0.0023 | 0.0026 | 0.0037 | 0.0050 | 0.0072 | 0.0095 | 80% |
| Cr–Br | 2.506 | 1 | 0.0024 | 0.0027 | 0.0038 | 0.0051 | 0.0074 | 0.0097 | 82% |
| Cr–Br | 2.507 | 1 | 0.0023 | 0.0026 | 0.0037 | 0.0051 | 0.0073 | 0.0096 | 84% |
| Cr–Br | 2.508 | 1 | 0.0023 | 0.0026 | 0.0037 | 0.0051 | 0.0072 | 0.0095 | 81% |
| Cr–Br | 2.508 | 1 | 0.0023 | 0.0026 | 0.0037 | 0.0051 | 0.0073 | 0.0096 | 82% |
| Cr–Br | 2.510 | 1 | 0.0023 | 0.0026 | 0.0037 | 0.0050 | 0.0072 | 0.0094 | 81% |
| Cr–Br | 2.510 | 1 | 0.0023 | 0.0026 | 0.0037 | 0.0050 | 0.0071 | 0.0094 | 80% |
| Cr–Br | 2.510 | 1 | 0.0023 | 0.0026 | 0.0037 | 0.0050 | 0.0072 | 0.0094 | 81% |
| Cr–Br | 2.510 | 1 | 0.0023 | 0.0026 | 0.0036 | 0.0050 | 0.0071 | 0.0093 | 81% |
| Cr–Br | 2.511 | 1 | 0.0023 | 0.0026 | 0.0037 | 0.0050 | 0.0072 | 0.0094 | 81% |
| Cr–Br | 2.512 | 1 | 0.0024 | 0.0027 | 0.0038 | 0.0052 | 0.0075 | 0.0099 | 82% |
| Cr–Br | 2.514 | 1 | 0.0023 | 0.0026 | 0.0037 | 0.0051 | 0.0073 | 0.0095 | 81% |
| Cr–Br | 2.516 | 1 | 0.0023 | 0.0026 | 0.0037 | 0.0051 | 0.0073 | 0.0096 | 79% |
| Cr–Br | 2.517 | 1 | 0.0023 | 0.0027 | 0.0038 | 0.0052 | 0.0075 | 0.0098 | 80% |
| Cr–Br | 2.522 | 1 | 0.0024 | 0.0027 | 0.0039 | 0.0053 | 0.0076 | 0.0099 | 81% |
| Cr–I | 2.694 | 1 | 0.0021 | 0.0025 | 0.0037 | 0.0051 | 0.0074 | 0.0097 | 80% |
| Cr–I | 2.708 | 1 | 0.0023 | 0.0028 | 0.0042 | 0.0059 | 0.0085 | 0.0112 | 79% |
| Cr–I | 2.710 | 1 | 0.0023 | 0.0028 | 0.0042 | 0.0059 | 0.0086 | 0.0113 | 79% |
| Cr–I | 2.712 | 1 | 0.0023 | 0.0028 | 0.0043 | 0.0060 | 0.0087 | 0.0115 | 80% |
| Cr–I | 2.714 | 1 | 0.0023 | 0.0028 | 0.0043 | 0.0059 | 0.0086 | 0.0114 | 79% |
| Cr–I | 2.722 | 1 | 0.0024 | 0.0029 | 0.0045 | 0.0063 | 0.0091 | 0.0120 | 79% |
| Cu–Br | 2.462 | 1 | 0.0027 | 0.0034 | 0.0053 | 0.0074 | 0.0108 | 0.0143 | 78% |
| Cu–Br | 2.486 | 1 | 0.0028 | 0.0038 | 0.0062 | 0.0088 | 0.0129 | 0.0171 | 69% |
| Cu–Br | 2.506 | 1 | 0.0031 | 0.0042 | 0.0069 | 0.0099 | 0.0145 | 0.0191 | 71% |
| Cu–Br | 2.516 | 1 | 0.0031 | 0.0044 | 0.0073 | 0.0104 | 0.0153 | 0.0203 | 67% |
| Cu–Br | 2.573 | 1 | 0.0037 | 0.0059 | 0.0102 | 0.0149 | 0.0220 | 0.0292 | 57% |
| Cu–Br | 2.582 | 1 | 0.0041 | 0.0071 | 0.0126 | 0.0185 | 0.0274 | 0.0364 | 51% |
| Cu–Br | 2.774 | 1 | 0.0062 | 0.0133 | 0.0249 | 0.0369 | 0.0551 | 0.0733 | 29% |
| Cu–Br | 2.802 | 1 | 0.0057 | 0.0114 | 0.0212 | 0.0313 | 0.0467 | 0.0621 | 38% |
| Cu–Br | 2.811 | 1 | 0.0063 | 0.0137 | 0.0257 | 0.0381 | 0.0569 | 0.0757 | 33% |
| Cu–Br | 2.866 | 1 | 0.0064 | 0.0138 | 0.0260 | 0.0386 | 0.0575 | 0.0766 | 32% |
| Cu–Br | 2.910 | 1 | 0.0063 | 0.0135 | 0.0253 | 0.0374 | 0.0558 | 0.0742 | 32% |
| Cu–I | 2.573 | 1 | 0.0022 | 0.0027 | 0.0042 | 0.0059 | 0.0085 | 0.0112 | 80% |
| Cu–I | 2.586 | 1 | 0.0022 | 0.0027 | 0.0043 | 0.0060 | 0.0088 | 0.0115 | 80% |
| Cu–I | 2.597 | 1 | 0.0023 | 0.0029 | 0.0046 | 0.0065 | 0.0095 | 0.0125 | 79% |
| Cu–I | 2.623 | 1 | 0.0024 | 0.0032 | 0.0051 | 0.0073 | 0.0107 | 0.0141 | 76% |
| Cu–I | 2.624 | 1 | 0.0025 | 0.0033 | 0.0052 | 0.0075 | 0.0109 | 0.0144 | 77% |
| Cu–I | 2.631 | 1 | 0.0025 | 0.0034 | 0.0055 | 0.0078 | 0.0115 | 0.0152 | 75% |
| Cu–I | 2.995 | 1 | 0.0056 | 0.0120 | 0.0226 | 0.0335 | 0.0500 | 0.0666 | 35% |
| Zn–Br | 2.461 | 1 | 0.0027 | 0.0035 | 0.0055 | 0.0077 | 0.0113 | 0.0149 | 87% |
| Zn–Br | 2.467 | 1 | 0.0025 | 0.0031 | 0.0048 | 0.0068 | 0.0099 | 0.0131 | 84% |
| Zn–Br | 2.470 | 1 | 0.0028 | 0.0037 | 0.0058 | 0.0083 | 0.0121 | 0.0160 | 86% |
| Zn–Br | 2.471 | 1 | 0.0026 | 0.0032 | 0.0049 | 0.0069 | 0.0100 | 0.0132 | 83% |
| Zn–Br | 2.498 | 1 | 0.0028 | 0.0034 | 0.0054 | 0.0076 | 0.0112 | 0.0147 | 80% |
| Zn–Br | 2.508 | 1 | 0.0028 | 0.0036 | 0.0057 | 0.0081 | 0.0118 | 0.0156 | 78% |
| Zn–Br | 2.551 | 1 | 0.0032 | 0.0050 | 0.0084 | 0.0122 | 0.0179 | 0.0238 | 65% |
| Zn–Br | 2.564 | 1 | 0.0036 | 0.0056 | 0.0097 | 0.0141 | 0.0208 | 0.0276 | 73% |
| Zn–Br | 2.568 | 1 | 0.0034 | 0.0052 | 0.0089 | 0.0130 | 0.0191 | 0.0254 | 63% |
| Zn–Br | 2.576 | 1 | 0.0037 | 0.0058 | 0.0100 | 0.0145 | 0.0214 | 0.0285 | 70% |
| Zn–Br | 2.633 | 1 | 0.0040 | 0.0068 | 0.0121 | 0.0176 | 0.0261 | 0.0347 | 54% |
| Zn–Br | 2.637 | 1 | 0.0041 | 0.0071 | 0.0127 | 0.0185 | 0.0275 | 0.0365 | 52% |
| Zn–Br | 2.684 | 1 | 0.0048 | 0.0086 | 0.0157 | 0.0231 | 0.0343 | 0.0456 | 50% |
| Zn–Br | 2.712 | 1 | 0.0050 | 0.0094 | 0.0171 | 0.0252 | 0.0376 | 0.0499 | 48% |
| Zn–Br | 2.743 | 1 | 0.0053 | 0.0108 | 0.0201 | 0.0296 | 0.0441 | 0.0587 | 42% |
| Zn–Br | 2.808 | 1 | 0.0063 | 0.0145 | 0.0274 | 0.0407 | 0.0607 | 0.0808 | 29% |
| Zn–Br | 2.956 | 1 | 0.0091 | 0.0273 | 0.0530 | 0.0790 | 0.1182 | 0.1575 | −16% |
| Zn–Br | 2.983 | 1 | 0.0090 | 0.0269 | 0.0522 | 0.0778 | 0.1164 | 0.1551 | −15% |

Where a shell is narrow, a measurement sees its thermal σ² and the static variance of its lengths added together. By kind, and split at any gap of over 0.2 Å, these are:

| Pair | Contacts in the primitive cell | Mean length (Å) | Static variance (Å²) | Thermal σ² at 20 K (Å²) | At 300 K | Range of lengths (Å) | Range of σ² at 300 K |
| --- | --- | --- | --- | --- | --- | --- | --- |
| Cr–Br | 30 | 2.506 | 0.0000 | 0.0023 | 0.0050 | 2.492 to 2.522 | 0.0047 to 0.0055 |
| Cr–I | 6 | 2.710 | 0.0001 | 0.0023 | 0.0058 | 2.694 to 2.722 | 0.0051 to 0.0063 |
| Cu–Br | 11 | 2.663 | 0.0262 | 0.0046 | 0.0229 | 2.462 to 2.910 | 0.0074 to 0.0386 |
| Cu–I from 2.57 Å | 6 | 2.606 | 0.0005 | 0.0024 | 0.0068 | 2.573 to 2.631 | 0.0059 to 0.0078 |
| Cu–I from 3.00 Å | 1 | 2.995 | 0.0000 | 0.0056 | 0.0335 | 2.995 to 2.995 | 0.0335 to 0.0335 |
| Zn–Br | 18 | 2.627 | 0.0245 | 0.0043 | 0.0228 | 2.461 to 2.983 | 0.0068 to 0.0790 |

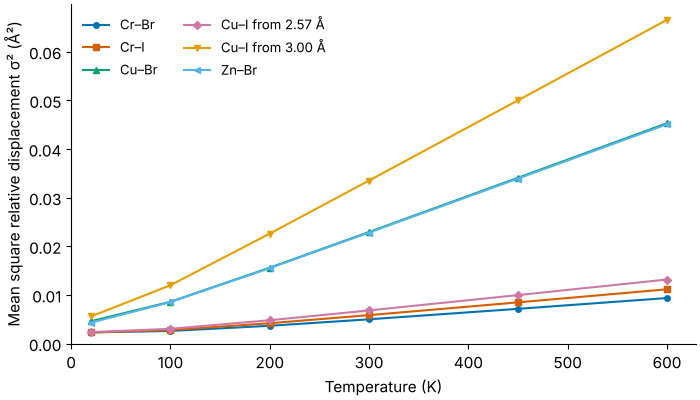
The mean σ² of each kind of near contact in ordering F3-15. A stiff bond has a small value that rises slowly.

#### Pair distribution

Every pair within 13.5 Å adds a Gaussian of variance σ² at its distance. With ρᵢⱼ(r) the pairs of two elements per Å and per atom, each counted from both of its atoms, ρ the atoms per Å³ and w an element's weight, G(r) = Σ wᵢ·wⱼ·ρᵢⱼ(r)/(⟨w⟩²·r) − 4πr·ρ. Here ρ = 1/26.755. For X-rays w is taken as the atomic number, and for neutrons it is the natural element's scattering length in pymatgen's table. At 300 K, in 1/Å²:

| r (Å) | X-rays | neutrons |
| --- | --- | --- |
| 1.20 | −0.56 | −0.56 |
| 1.30 | −0.61 | −0.61 |
| 1.40 | −0.66 | −0.66 |
| 1.50 | −0.70 | −0.70 |
| 1.60 | −0.75 | −0.75 |
| 1.70 | −0.80 | −0.80 |
| 1.80 | −0.85 | −0.85 |
| 1.90 | −0.89 | −0.89 |
| 2.00 | −0.94 | −0.94 |
| 2.10 | −0.99 | −0.98 |
| 2.20 | −1.02 | −1.01 |
| 2.30 | −0.90 | −0.84 |
| 2.40 | 0.33 | 0.56 |
| 2.50 | 2.44 | 2.77 |
| 2.60 | 1.37 | 1.51 |
| 2.70 | 0.24 | 0.14 |
| 2.80 | −0.59 | −0.57 |
| 2.90 | −1.03 | −0.93 |
| 3.00 | −1.20 | −1.12 |
| 3.10 | −1.32 | −1.28 |
| 3.20 | −1.40 | −1.37 |
| 3.30 | −1.21 | −1.14 |
| 3.40 | −0.20 | 0.00 |
| 3.50 | 1.64 | 1.84 |
| 3.60 | 3.27 | 3.10 |
| 3.70 | 3.69 | 3.19 |
| 3.80 | 2.97 | 2.50 |
| 3.90 | 1.91 | 1.63 |
| 4.00 | 0.81 | 0.69 |
| 4.10 | −0.25 | −0.27 |
| 4.20 | −1.00 | −0.93 |
| 4.30 | −1.27 | −1.14 |
| 4.40 | −1.13 | −1.00 |
| 4.50 | −0.84 | −0.75 |
| 4.60 | −0.73 | −0.71 |
| 4.70 | −0.97 | −0.97 |
| 4.80 | −1.29 | −1.28 |
| 4.90 | −1.16 | −1.10 |
| 5.00 | −0.57 | −0.47 |
| 5.10 | −0.19 | −0.24 |
| 5.20 | 0.00 | −0.18 |
| 5.30 | −0.15 | −0.29 |
| 5.40 | −0.54 | −0.59 |
| 5.50 | −0.86 | −0.81 |
| 5.60 | −0.87 | −0.75 |
| 5.70 | −0.68 | −0.53 |
| 5.80 | −0.60 | −0.47 |
| 5.90 | −0.59 | −0.51 |
| 6.00 | −0.43 | −0.40 |
| 6.10 | 0.09 | 0.08 |
| 6.20 | 1.05 | 1.00 |
| 6.30 | 2.13 | 2.05 |
| 6.40 | 2.64 | 2.54 |
| 6.50 | 2.15 | 2.04 |
| 6.60 | 0.98 | 0.88 |
| 6.70 | −0.19 | −0.26 |
| 6.80 | −0.91 | −0.97 |
| 6.90 | −0.99 | −1.05 |
| 7.00 | −0.41 | −0.47 |
| 7.10 | 0.60 | 0.55 |
| 7.20 | 1.47 | 1.43 |
| 7.30 | 1.69 | 1.67 |
| 7.40 | 1.20 | 1.22 |
| 7.50 | 0.37 | 0.44 |
| 7.60 | −0.38 | −0.29 |
| 7.70 | −0.76 | −0.67 |
| 7.80 | −0.81 | −0.71 |
| 7.90 | −0.79 | −0.69 |
| 8.00 | −0.88 | −0.80 |

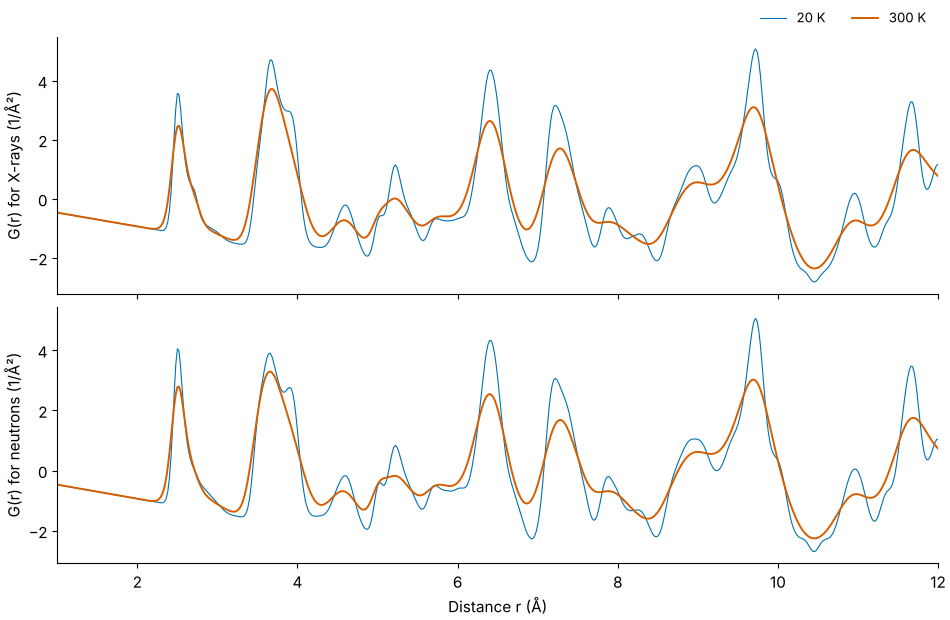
The reduced pair distribution function of ordering F3-15 at 20 and 300 K, weighted for X-rays and for neutrons. The peaks' widths come from harmonic vibration alone, with no instrument's blur.

#### Kinetic energies and isotopes

An atom's kinetic energy K is half of its share of every mode's energy, and its mean force constant is its mass times its mean square angular frequency. K exceeds the classical 3kT/2 by an amount that, when hot, goes as the force constant over the mass, so among one element's sites the stiffest draws the heavy isotopes most. Modes too soft to count elsewhere are given their classical energy here. For a nominal isotope one unit heavier than the element's mean mass m, whether or not it has one, ln β = (K/kT − 3/2)/(m + 1), to first order in the mass. For the first site below at 300 K that is (43.124/25.852 − 1.5)/(52.00 + 1) = 3.17×10⁻³. Between two phases at equilibrium the difference of their 1000 ln β is the vibrational part of the fractionation, per thousand. In the heaviest elements the nucleus's size matters more.

| Element | Atoms | Nearest neighbour (Å) | K at 20 K (meV) | K at 300 K | K at 600 K | Force constant (N/m) | 1000 ln β at 300 K | At 600 K |
| --- | --- | --- | --- | --- | --- | --- | --- | --- |
| Cr | 1 | 2.496 | 21.654 | 43.124 | 79.773 | 184 | 3.17 | 0.81 |
| Cr | 1 | 2.496 | 22.079 | 43.299 | 79.864 | 192 | 3.30 | 0.84 |
| Cr | 1 | 2.496 | 21.115 | 42.907 | 79.661 | 175 | 3.01 | 0.77 |
| Cr | 1 | 2.496 | 21.156 | 42.913 | 79.663 | 175 | 3.02 | 0.77 |
| Cr | 1 | 2.492 | 21.882 | 43.216 | 79.821 | 188 | 3.24 | 0.83 |
| Cr | 1 | 2.500 | 21.685 | 43.134 | 79.779 | 184 | 3.18 | 0.81 |
| Cu | 1 | 2.506 | 11.819 | 40.233 | 78.290 | 74 | 0.87 | 0.22 |
| Cu | 1 | 2.486 | 11.741 | 40.238 | 78.293 | 74 | 0.87 | 0.22 |
| Cu | 1 | 2.462 | 11.862 | 40.274 | 78.311 | 76 | 0.90 | 0.23 |
| Zn | 1 | 2.498 | 10.634 | 39.950 | 78.147 | 61 | 0.68 | 0.17 |
| Zn | 1 | 2.461 | 11.203 | 40.122 | 78.234 | 71 | 0.78 | 0.20 |
| Zn | 1 | 2.467 | 11.158 | 40.124 | 78.236 | 71 | 0.78 | 0.20 |
| Br | 1 | 2.471 | 11.156 | 40.068 | 78.207 | 83 | 0.62 | 0.16 |
| Br | 1 | 2.503 | 11.068 | 40.037 | 78.191 | 81 | 0.60 | 0.15 |
| Br | 1 | 2.492 | 11.137 | 40.019 | 78.182 | 80 | 0.59 | 0.15 |
| Br | 1 | 2.498 | 11.053 | 40.035 | 78.190 | 81 | 0.60 | 0.15 |
| Br | 1 | 2.461 | 11.367 | 40.129 | 78.238 | 87 | 0.65 | 0.16 |
| Br | 1 | 2.501 | 11.648 | 40.151 | 78.249 | 88 | 0.66 | 0.17 |
| Br | 1 | 2.496 | 11.707 | 40.182 | 78.265 | 90 | 0.67 | 0.17 |
| Br | 1 | 2.486 | 11.365 | 40.056 | 78.200 | 82 | 0.61 | 0.15 |
| Br | 1 | 2.506 | 11.328 | 40.042 | 78.193 | 81 | 0.60 | 0.15 |
| Br | 1 | 2.501 | 10.958 | 40.014 | 78.180 | 79 | 0.59 | 0.15 |
| Br | 1 | 2.496 | 10.988 | 40.022 | 78.184 | 80 | 0.59 | 0.15 |
| Br | 1 | 2.496 | 11.572 | 40.146 | 78.247 | 88 | 0.65 | 0.17 |
| Br | 1 | 2.510 | 11.353 | 40.092 | 78.219 | 84 | 0.63 | 0.16 |
| Br | 1 | 2.516 | 11.103 | 39.992 | 78.168 | 78 | 0.58 | 0.15 |
| Br | 1 | 2.496 | 11.109 | 40.001 | 78.173 | 78 | 0.58 | 0.15 |
| Br | 1 | 2.462 | 10.955 | 39.990 | 78.167 | 78 | 0.58 | 0.15 |
| Br | 1 | 2.467 | 11.250 | 40.091 | 78.218 | 84 | 0.63 | 0.16 |
| Br | 1 | 2.510 | 11.127 | 40.000 | 78.172 | 78 | 0.58 | 0.15 |
| Br | 1 | 2.499 | 10.935 | 39.965 | 78.154 | 76 | 0.57 | 0.14 |
| Br | 1 | 2.470 | 11.269 | 40.100 | 78.223 | 85 | 0.63 | 0.16 |
| Br | 1 | 2.500 | 11.641 | 40.168 | 78.258 | 89 | 0.66 | 0.17 |
| Br | 1 | 2.505 | 11.565 | 40.134 | 78.240 | 87 | 0.65 | 0.16 |
| Br | 1 | 2.508 | 11.373 | 40.043 | 78.194 | 81 | 0.60 | 0.15 |
| Br | 1 | 2.516 | 11.261 | 40.022 | 78.183 | 80 | 0.59 | 0.15 |
| I | 1 | 2.623 | 9.007 | 39.591 | 77.965 | 82 | 0.25 | 0.06 |
| I | 1 | 2.573 | 8.814 | 39.576 | 77.958 | 81 | 0.24 | 0.06 |
| I | 1 | 2.597 | 8.647 | 39.536 | 77.937 | 77 | 0.23 | 0.06 |
| I | 1 | 2.631 | 8.453 | 39.498 | 77.918 | 73 | 0.22 | 0.05 |
| I | 1 | 2.624 | 8.450 | 39.501 | 77.919 | 73 | 0.22 | 0.05 |
| I | 1 | 2.586 | 8.714 | 39.556 | 77.947 | 79 | 0.24 | 0.06 |

### Ordering F3-262

The phonons are the learned potential's, from a supercell of 1680 atoms and a mesh of 8×8×6 wave vectors. Distances are those of its static structure, with no thermal expansion.

#### Near contacts

Each row is a set of contacts that symmetry makes equal, in the first shell of its two elements. Two elements are listed if their shortest distance is within 1.25 times the larger of their nearest-neighbour distances. A shell ends at the widest gap in their distances that begins within 1.35 times the shortest. σ² is in Å². The last column is the share of the two atoms' separate motion at 300 K that their moving together removes.

| Pair | Length (Å) | In the primitive cell | σ² at 20 K | σ² at 100 K | σ² at 200 K | σ² at 300 K | σ² at 450 K | σ² at 600 K | Correlation |
| --- | --- | --- | --- | --- | --- | --- | --- | --- | --- |
| Cr–Br | 2.497 | 1 | 0.0022 | 0.0025 | 0.0035 | 0.0048 | 0.0069 | 0.0090 | 80% |
| Cr–Br | 2.497 | 1 | 0.0024 | 0.0027 | 0.0038 | 0.0052 | 0.0074 | 0.0098 | 83% |
| Cr–Br | 2.497 | 1 | 0.0023 | 0.0026 | 0.0036 | 0.0049 | 0.0070 | 0.0092 | 81% |
| Cr–Br | 2.498 | 1 | 0.0023 | 0.0025 | 0.0035 | 0.0048 | 0.0068 | 0.0090 | 82% |
| Cr–Br | 2.498 | 1 | 0.0023 | 0.0026 | 0.0036 | 0.0049 | 0.0070 | 0.0092 | 80% |
| Cr–Br | 2.499 | 1 | 0.0023 | 0.0025 | 0.0035 | 0.0048 | 0.0068 | 0.0090 | 81% |
| Cr–Br | 2.500 | 1 | 0.0023 | 0.0025 | 0.0036 | 0.0048 | 0.0069 | 0.0090 | 80% |
| Cr–Br | 2.501 | 1 | 0.0023 | 0.0025 | 0.0035 | 0.0048 | 0.0069 | 0.0090 | 81% |
| Cr–Br | 2.502 | 1 | 0.0023 | 0.0026 | 0.0037 | 0.0050 | 0.0072 | 0.0094 | 83% |
| Cr–Br | 2.502 | 1 | 0.0022 | 0.0025 | 0.0035 | 0.0048 | 0.0069 | 0.0090 | 80% |
| Cr–Br | 2.502 | 1 | 0.0023 | 0.0026 | 0.0037 | 0.0050 | 0.0071 | 0.0093 | 83% |
| Cr–Br | 2.504 | 1 | 0.0023 | 0.0026 | 0.0037 | 0.0051 | 0.0072 | 0.0095 | 83% |
| Cr–Br | 2.505 | 1 | 0.0023 | 0.0026 | 0.0036 | 0.0049 | 0.0070 | 0.0091 | 80% |
| Cr–Br | 2.505 | 1 | 0.0023 | 0.0025 | 0.0035 | 0.0048 | 0.0069 | 0.0090 | 81% |
| Cr–Br | 2.505 | 1 | 0.0023 | 0.0026 | 0.0037 | 0.0050 | 0.0072 | 0.0094 | 81% |
| Cr–Br | 2.505 | 1 | 0.0023 | 0.0026 | 0.0036 | 0.0049 | 0.0071 | 0.0093 | 80% |
| Cr–Br | 2.506 | 1 | 0.0023 | 0.0026 | 0.0036 | 0.0049 | 0.0070 | 0.0092 | 80% |
| Cr–Br | 2.509 | 1 | 0.0024 | 0.0027 | 0.0038 | 0.0052 | 0.0074 | 0.0097 | 82% |
| Cr–Br | 2.511 | 1 | 0.0024 | 0.0027 | 0.0038 | 0.0052 | 0.0074 | 0.0098 | 83% |
| Cr–Br | 2.511 | 1 | 0.0023 | 0.0026 | 0.0037 | 0.0050 | 0.0072 | 0.0094 | 81% |
| Cr–Br | 2.511 | 1 | 0.0023 | 0.0026 | 0.0036 | 0.0050 | 0.0071 | 0.0093 | 80% |
| Cr–Br | 2.512 | 1 | 0.0023 | 0.0026 | 0.0037 | 0.0051 | 0.0073 | 0.0096 | 79% |
| Cr–Br | 2.513 | 1 | 0.0024 | 0.0027 | 0.0039 | 0.0053 | 0.0076 | 0.0100 | 82% |
| Cr–Br | 2.513 | 1 | 0.0023 | 0.0026 | 0.0037 | 0.0050 | 0.0072 | 0.0095 | 80% |
| Cr–Br | 2.513 | 1 | 0.0023 | 0.0026 | 0.0037 | 0.0051 | 0.0073 | 0.0095 | 81% |
| Cr–Br | 2.514 | 1 | 0.0024 | 0.0028 | 0.0040 | 0.0054 | 0.0078 | 0.0102 | 82% |
| Cr–Br | 2.514 | 1 | 0.0023 | 0.0026 | 0.0037 | 0.0050 | 0.0072 | 0.0095 | 80% |
| Cr–Br | 2.524 | 1 | 0.0023 | 0.0027 | 0.0038 | 0.0052 | 0.0075 | 0.0099 | 79% |
| Cr–Br | 2.525 | 1 | 0.0024 | 0.0027 | 0.0039 | 0.0053 | 0.0076 | 0.0100 | 79% |
| Cr–I | 2.685 | 1 | 0.0021 | 0.0025 | 0.0036 | 0.0050 | 0.0072 | 0.0094 | 80% |
| Cr–I | 2.693 | 1 | 0.0021 | 0.0025 | 0.0036 | 0.0049 | 0.0071 | 0.0093 | 80% |
| Cr–I | 2.695 | 1 | 0.0021 | 0.0025 | 0.0037 | 0.0051 | 0.0074 | 0.0097 | 79% |
| Cr–I | 2.706 | 1 | 0.0023 | 0.0028 | 0.0043 | 0.0060 | 0.0087 | 0.0115 | 78% |
| Cr–I | 2.708 | 1 | 0.0023 | 0.0028 | 0.0041 | 0.0058 | 0.0084 | 0.0110 | 79% |
| Cr–I | 2.710 | 1 | 0.0023 | 0.0028 | 0.0042 | 0.0059 | 0.0085 | 0.0113 | 80% |
| Cr–I | 2.718 | 1 | 0.0023 | 0.0028 | 0.0043 | 0.0060 | 0.0087 | 0.0115 | 79% |
| Cu–Br | 2.422 | 1 | 0.0024 | 0.0029 | 0.0043 | 0.0060 | 0.0087 | 0.0115 | 80% |
| Cu–Br | 2.462 | 1 | 0.0027 | 0.0034 | 0.0054 | 0.0076 | 0.0111 | 0.0146 | 78% |
| Cu–Br | 2.474 | 1 | 0.0028 | 0.0036 | 0.0058 | 0.0082 | 0.0121 | 0.0159 | 74% |
| Cu–Br | 2.487 | 1 | 0.0028 | 0.0037 | 0.0059 | 0.0084 | 0.0124 | 0.0163 | 74% |
| Cu–Br | 2.536 | 1 | 0.0032 | 0.0046 | 0.0077 | 0.0110 | 0.0162 | 0.0215 | 65% |
| Cu–Br | 2.562 | 1 | 0.0036 | 0.0055 | 0.0094 | 0.0137 | 0.0202 | 0.0268 | 59% |
| Cu–Br | 2.592 | 1 | 0.0041 | 0.0072 | 0.0128 | 0.0188 | 0.0279 | 0.0370 | 47% |
| Cu–Br | 2.722 | 1 | 0.0052 | 0.0097 | 0.0178 | 0.0263 | 0.0391 | 0.0520 | 41% |
| Cu–Br | 2.789 | 1 | 0.0054 | 0.0102 | 0.0188 | 0.0277 | 0.0412 | 0.0548 | 44% |
| Cu–Br | 2.841 | 1 | 0.0067 | 0.0152 | 0.0288 | 0.0427 | 0.0637 | 0.0848 | 26% |
| Cu–Br | 2.852 | 1 | 0.0065 | 0.0145 | 0.0274 | 0.0406 | 0.0605 | 0.0805 | 29% |
| Cu–Br | 2.857 | 1 | 0.0053 | 0.0100 | 0.0185 | 0.0272 | 0.0405 | 0.0539 | 40% |
| Cu–Br | 2.921 | 1 | 0.0063 | 0.0131 | 0.0246 | 0.0365 | 0.0544 | 0.0724 | 27% |
| Cu–I | 2.582 | 1 | 0.0022 | 0.0028 | 0.0043 | 0.0061 | 0.0088 | 0.0117 | 79% |
| Cu–I | 2.599 | 1 | 0.0023 | 0.0029 | 0.0045 | 0.0064 | 0.0093 | 0.0123 | 80% |
| Cu–I | 2.616 | 1 | 0.0024 | 0.0030 | 0.0047 | 0.0067 | 0.0098 | 0.0130 | 77% |
| Cu–I | 2.622 | 1 | 0.0025 | 0.0032 | 0.0052 | 0.0074 | 0.0108 | 0.0143 | 77% |
| Cu–I | 2.644 | 1 | 0.0026 | 0.0036 | 0.0059 | 0.0085 | 0.0124 | 0.0165 | 72% |
| Zn–Br | 2.475 | 1 | 0.0026 | 0.0032 | 0.0049 | 0.0069 | 0.0100 | 0.0132 | 81% |
| Zn–Br | 2.481 | 1 | 0.0026 | 0.0032 | 0.0050 | 0.0070 | 0.0102 | 0.0135 | 81% |
| Zn–Br | 2.491 | 1 | 0.0027 | 0.0033 | 0.0052 | 0.0074 | 0.0108 | 0.0142 | 81% |
| Zn–Br | 2.491 | 1 | 0.0027 | 0.0033 | 0.0052 | 0.0074 | 0.0107 | 0.0142 | 80% |
| Zn–Br | 2.493 | 1 | 0.0028 | 0.0036 | 0.0056 | 0.0080 | 0.0117 | 0.0154 | 82% |
| Zn–Br | 2.519 | 1 | 0.0030 | 0.0039 | 0.0063 | 0.0090 | 0.0132 | 0.0175 | 80% |
| Zn–Br | 2.586 | 1 | 0.0035 | 0.0056 | 0.0096 | 0.0139 | 0.0206 | 0.0273 | 61% |
| Zn–Br | 2.604 | 1 | 0.0039 | 0.0063 | 0.0110 | 0.0160 | 0.0237 | 0.0315 | 65% |
| Zn–Br | 2.618 | 1 | 0.0039 | 0.0065 | 0.0114 | 0.0166 | 0.0247 | 0.0327 | 56% |
| Zn–Br | 2.634 | 1 | 0.0040 | 0.0069 | 0.0123 | 0.0180 | 0.0267 | 0.0354 | 52% |
| Zn–Br | 2.659 | 1 | 0.0043 | 0.0072 | 0.0128 | 0.0188 | 0.0279 | 0.0371 | 56% |
| Zn–Br | 2.668 | 1 | 0.0046 | 0.0083 | 0.0150 | 0.0220 | 0.0327 | 0.0435 | 53% |
| Zn–Br | 2.692 | 1 | 0.0046 | 0.0089 | 0.0163 | 0.0239 | 0.0356 | 0.0473 | 41% |
| Zn–Br | 2.710 | 1 | 0.0050 | 0.0094 | 0.0173 | 0.0254 | 0.0378 | 0.0503 | 48% |
| Zn–Br | 2.728 | 1 | 0.0053 | 0.0111 | 0.0206 | 0.0304 | 0.0452 | 0.0602 | 33% |
| Zn–Br | 2.760 | 1 | 0.0054 | 0.0109 | 0.0202 | 0.0298 | 0.0444 | 0.0591 | 38% |
| Zn–Br | 2.778 | 1 | 0.0059 | 0.0134 | 0.0251 | 0.0373 | 0.0556 | 0.0739 | 20% |
| Zn–I | 2.841 | 1 | 0.0039 | 0.0066 | 0.0119 | 0.0175 | 0.0260 | 0.0346 | 59% |

Where a shell is narrow, a measurement sees its thermal σ² and the static variance of its lengths added together. By kind, and split at any gap of over 0.2 Å, these are:

| Pair | Contacts in the primitive cell | Mean length (Å) | Static variance (Å²) | Thermal σ² at 20 K (Å²) | At 300 K | Range of lengths (Å) | Range of σ² at 300 K |
| --- | --- | --- | --- | --- | --- | --- | --- |
| Cr–Br | 29 | 2.507 | 0.0001 | 0.0023 | 0.0050 | 2.497 to 2.525 | 0.0048 to 0.0054 |
| Cr–I | 7 | 2.702 | 0.0001 | 0.0022 | 0.0055 | 2.685 to 2.718 | 0.0049 to 0.0060 |
| Cu–Br | 13 | 2.655 | 0.0297 | 0.0044 | 0.0211 | 2.422 to 2.921 | 0.0060 to 0.0427 |
| Cu–I | 5 | 2.613 | 0.0004 | 0.0024 | 0.0070 | 2.582 to 2.644 | 0.0061 to 0.0085 |
| Zn–Br | 17 | 2.611 | 0.0102 | 0.0039 | 0.0175 | 2.475 to 2.778 | 0.0069 to 0.0373 |
| Zn–I | 1 | 2.841 | 0.0000 | 0.0039 | 0.0175 | 2.841 to 2.841 | 0.0175 to 0.0175 |

#### Pair distribution

Every pair within 13.5 Å adds a Gaussian of variance σ² at its distance. With ρᵢⱼ(r) the pairs of two elements per Å and per atom, each counted from both of its atoms, ρ the atoms per Å³ and w an element's weight, G(r) = Σ wᵢ·wⱼ·ρᵢⱼ(r)/(⟨w⟩²·r) − 4πr·ρ. Here ρ = 1/26.773. For X-rays w is taken as the atomic number, and for neutrons it is the natural element's scattering length in pymatgen's table. At 300 K, in 1/Å²:

| r (Å) | X-rays | neutrons |
| --- | --- | --- |
| 1.20 | −0.56 | −0.56 |
| 1.30 | −0.61 | −0.61 |
| 1.40 | −0.66 | −0.66 |
| 1.50 | −0.70 | −0.70 |
| 1.60 | −0.75 | −0.75 |
| 1.70 | −0.80 | −0.80 |
| 1.80 | −0.84 | −0.84 |
| 1.90 | −0.89 | −0.89 |
| 2.00 | −0.94 | −0.94 |
| 2.10 | −0.98 | −0.98 |
| 2.20 | −1.02 | −1.01 |
| 2.30 | −0.90 | −0.83 |
| 2.40 | 0.30 | 0.58 |
| 2.50 | 2.30 | 2.67 |
| 2.60 | 1.36 | 1.49 |
| 2.70 | 0.44 | 0.30 |
| 2.80 | −0.47 | −0.44 |
| 2.90 | −0.99 | −0.88 |
| 3.00 | −1.22 | −1.14 |
| 3.10 | −1.37 | −1.33 |
| 3.20 | −1.44 | −1.42 |
| 3.30 | −1.26 | −1.20 |
| 3.40 | −0.28 | −0.10 |
| 3.50 | 1.62 | 1.77 |
| 3.60 | 3.40 | 3.17 |
| 3.70 | 3.84 | 3.32 |
| 3.80 | 3.01 | 2.58 |
| 3.90 | 1.88 | 1.63 |
| 4.00 | 0.73 | 0.62 |
| 4.10 | −0.34 | −0.33 |
| 4.20 | −1.05 | −0.96 |
| 4.30 | −1.26 | −1.12 |
| 4.40 | −1.07 | −0.92 |
| 4.50 | −0.75 | −0.66 |
| 4.60 | −0.71 | −0.69 |
| 4.70 | −1.02 | −1.03 |
| 4.80 | −1.37 | −1.35 |
| 4.90 | −1.25 | −1.18 |
| 5.00 | −0.66 | −0.55 |
| 5.10 | −0.20 | −0.24 |
| 5.20 | 0.09 | −0.12 |
| 5.30 | −0.06 | −0.23 |
| 5.40 | −0.46 | −0.55 |
| 5.50 | −0.83 | −0.83 |
| 5.60 | −0.92 | −0.81 |
| 5.70 | −0.71 | −0.53 |
| 5.80 | −0.59 | −0.42 |
| 5.90 | −0.65 | −0.52 |
| 6.00 | −0.52 | −0.45 |
| 6.10 | 0.04 | 0.05 |
| 6.20 | 1.06 | 1.01 |
| 6.30 | 2.22 | 2.10 |
| 6.40 | 2.77 | 2.60 |
| 6.50 | 2.27 | 2.10 |
| 6.60 | 1.06 | 0.93 |
| 6.70 | −0.19 | −0.27 |
| 6.80 | −1.03 | −1.08 |
| 6.90 | −1.19 | −1.24 |
| 7.00 | −0.61 | −0.64 |
| 7.10 | 0.47 | 0.46 |
| 7.20 | 1.46 | 1.45 |
| 7.30 | 1.81 | 1.78 |
| 7.40 | 1.39 | 1.36 |
| 7.50 | 0.54 | 0.56 |
| 7.60 | −0.26 | −0.18 |
| 7.70 | −0.73 | −0.58 |
| 7.80 | −0.86 | −0.69 |
| 7.90 | −0.87 | −0.73 |
| 8.00 | −0.94 | −0.84 |

#### Kinetic energies and isotopes

An atom's kinetic energy K is half of its share of every mode's energy, and its mean force constant is its mass times its mean square angular frequency. K exceeds the classical 3kT/2 by an amount that, when hot, goes as the force constant over the mass, so among one element's sites the stiffest draws the heavy isotopes most. Modes too soft to count elsewhere are given their classical energy here. For a nominal isotope one unit heavier than the element's mean mass m, whether or not it has one, ln β = (K/kT − 3/2)/(m + 1), to first order in the mass. For the first site below at 300 K that is (42.904/25.852 − 1.5)/(52.00 + 1) = 3.01×10⁻³. Between two phases at equilibrium the difference of their 1000 ln β is the vibrational part of the fractionation, per thousand. In the heaviest elements the nucleus's size matters more.

| Element | Atoms | Nearest neighbour (Å) | K at 20 K (meV) | K at 300 K | K at 600 K | Force constant (N/m) | 1000 ln β at 300 K | At 600 K |
| --- | --- | --- | --- | --- | --- | --- | --- | --- |
| Cr | 1 | 2.497 | 21.104 | 42.904 | 79.659 | 175 | 3.01 | 0.77 |
| Cr | 1 | 2.498 | 21.750 | 43.152 | 79.787 | 185 | 3.19 | 0.81 |
| Cr | 1 | 2.505 | 21.366 | 42.997 | 79.707 | 178 | 3.08 | 0.78 |
| Cr | 1 | 2.497 | 21.820 | 43.187 | 79.806 | 187 | 3.22 | 0.82 |
| Cr | 1 | 2.497 | 21.864 | 43.206 | 79.816 | 188 | 3.23 | 0.82 |
| Cr | 1 | 2.499 | 21.466 | 43.046 | 79.732 | 181 | 3.11 | 0.79 |
| Cu | 1 | 2.462 | 12.113 | 40.290 | 78.320 | 77 | 0.91 | 0.23 |
| Cu | 1 | 2.422 | 12.466 | 40.416 | 78.384 | 84 | 0.98 | 0.25 |
| Cu | 1 | 2.562 | 11.601 | 40.201 | 78.274 | 73 | 0.85 | 0.22 |
| Zn | 1 | 2.475 | 10.740 | 40.003 | 78.174 | 64 | 0.71 | 0.18 |
| Zn | 1 | 2.491 | 10.564 | 39.927 | 78.135 | 60 | 0.67 | 0.17 |
| Zn | 1 | 2.481 | 10.940 | 40.025 | 78.185 | 65 | 0.73 | 0.18 |
| Br | 1 | 2.493 | 11.167 | 40.057 | 78.201 | 82 | 0.61 | 0.15 |
| Br | 1 | 2.497 | 11.140 | 40.004 | 78.174 | 79 | 0.59 | 0.15 |
| Br | 1 | 2.513 | 11.211 | 40.020 | 78.182 | 80 | 0.59 | 0.15 |
| Br | 1 | 2.475 | 11.190 | 40.070 | 78.208 | 83 | 0.62 | 0.16 |
| Br | 1 | 2.462 | 10.937 | 39.994 | 78.169 | 78 | 0.58 | 0.15 |
| Br | 1 | 2.505 | 11.393 | 40.102 | 78.225 | 85 | 0.63 | 0.16 |
| Br | 1 | 2.498 | 11.629 | 40.161 | 78.254 | 89 | 0.66 | 0.17 |
| Br | 1 | 2.498 | 11.015 | 39.977 | 78.161 | 77 | 0.57 | 0.14 |
| Br | 1 | 2.422 | 11.188 | 40.052 | 78.199 | 82 | 0.61 | 0.15 |
| Br | 1 | 2.524 | 11.153 | 40.000 | 78.172 | 78 | 0.58 | 0.15 |
| Br | 1 | 2.497 | 10.804 | 39.940 | 78.142 | 74 | 0.56 | 0.14 |
| Br | 1 | 2.501 | 11.503 | 40.129 | 78.238 | 87 | 0.65 | 0.16 |
| Br | 1 | 2.502 | 11.407 | 40.068 | 78.207 | 83 | 0.62 | 0.16 |
| Br | 1 | 2.512 | 11.207 | 40.028 | 78.186 | 80 | 0.60 | 0.15 |
| Br | 1 | 2.481 | 11.458 | 40.118 | 78.232 | 86 | 0.64 | 0.16 |
| Br | 1 | 2.491 | 11.018 | 40.039 | 78.192 | 81 | 0.60 | 0.15 |
| Br | 1 | 2.525 | 11.000 | 39.963 | 78.153 | 76 | 0.57 | 0.14 |
| Br | 1 | 2.505 | 11.193 | 40.009 | 78.176 | 79 | 0.59 | 0.15 |
| Br | 1 | 2.502 | 10.984 | 40.017 | 78.181 | 79 | 0.59 | 0.15 |
| Br | 1 | 2.491 | 11.030 | 40.034 | 78.190 | 81 | 0.60 | 0.15 |
| Br | 1 | 2.506 | 11.569 | 40.130 | 78.239 | 87 | 0.65 | 0.16 |
| Br | 1 | 2.499 | 11.433 | 40.121 | 78.234 | 86 | 0.64 | 0.16 |
| Br | 1 | 2.487 | 11.242 | 40.043 | 78.194 | 81 | 0.60 | 0.15 |
| Br | 1 | 2.474 | 11.495 | 40.083 | 78.214 | 84 | 0.62 | 0.16 |
| I | 1 | 2.599 | 8.708 | 39.553 | 77.946 | 79 | 0.23 | 0.06 |
| I | 1 | 2.644 | 9.411 | 39.658 | 77.999 | 89 | 0.27 | 0.07 |
| I | 1 | 2.582 | 8.746 | 39.556 | 77.947 | 79 | 0.24 | 0.06 |
| I | 1 | 2.616 | 8.607 | 39.532 | 77.935 | 76 | 0.23 | 0.06 |
| I | 1 | 2.622 | 8.604 | 39.523 | 77.931 | 76 | 0.23 | 0.06 |
| I | 1 | 2.685 | 9.007 | 39.610 | 77.975 | 84 | 0.25 | 0.06 |

### Ordering F3-566

The phonons are the learned potential's, from a supercell of 1680 atoms and a mesh of 8×8×6 wave vectors. Distances are those of its static structure, with no thermal expansion.

#### Near contacts

Each row is a set of contacts that symmetry makes equal, in the first shell of its two elements. Two elements are listed if their shortest distance is within 1.25 times the larger of their nearest-neighbour distances. A shell ends at the widest gap in their distances that begins within 1.35 times the shortest. σ² is in Å². The last column is the share of the two atoms' separate motion at 300 K that their moving together removes.

| Pair | Length (Å) | In the primitive cell | σ² at 20 K | σ² at 100 K | σ² at 200 K | σ² at 300 K | σ² at 450 K | σ² at 600 K | Correlation |
| --- | --- | --- | --- | --- | --- | --- | --- | --- | --- |
| Cr–Br | 2.461 | 1 | 0.0022 | 0.0024 | 0.0033 | 0.0045 | 0.0063 | 0.0083 | 85% |
| Cr–Br | 2.489 | 1 | 0.0022 | 0.0025 | 0.0034 | 0.0046 | 0.0065 | 0.0085 | 85% |
| Cr–Br | 2.493 | 1 | 0.0022 | 0.0025 | 0.0034 | 0.0046 | 0.0066 | 0.0087 | 82% |
| Cr–Br | 2.494 | 1 | 0.0022 | 0.0025 | 0.0034 | 0.0046 | 0.0066 | 0.0087 | 82% |
| Cr–Br | 2.496 | 1 | 0.0023 | 0.0026 | 0.0036 | 0.0049 | 0.0070 | 0.0091 | 83% |
| Cr–Br | 2.497 | 1 | 0.0023 | 0.0026 | 0.0036 | 0.0049 | 0.0070 | 0.0091 | 84% |
| Cr–Br | 2.497 | 1 | 0.0023 | 0.0025 | 0.0036 | 0.0048 | 0.0069 | 0.0091 | 82% |
| Cr–Br | 2.497 | 1 | 0.0023 | 0.0025 | 0.0035 | 0.0048 | 0.0068 | 0.0089 | 82% |
| Cr–Br | 2.500 | 1 | 0.0023 | 0.0026 | 0.0037 | 0.0051 | 0.0073 | 0.0095 | 83% |
| Cr–Br | 2.501 | 1 | 0.0023 | 0.0025 | 0.0035 | 0.0048 | 0.0068 | 0.0089 | 82% |
| Cr–Br | 2.501 | 1 | 0.0023 | 0.0026 | 0.0036 | 0.0049 | 0.0070 | 0.0092 | 83% |
| Cr–Br | 2.502 | 1 | 0.0023 | 0.0026 | 0.0036 | 0.0049 | 0.0070 | 0.0092 | 82% |
| Cr–Br | 2.502 | 1 | 0.0023 | 0.0025 | 0.0036 | 0.0048 | 0.0069 | 0.0091 | 83% |
| Cr–Br | 2.502 | 1 | 0.0023 | 0.0026 | 0.0036 | 0.0049 | 0.0070 | 0.0092 | 82% |
| Cr–Br | 2.503 | 1 | 0.0023 | 0.0026 | 0.0037 | 0.0050 | 0.0072 | 0.0094 | 83% |
| Cr–Br | 2.505 | 1 | 0.0023 | 0.0026 | 0.0038 | 0.0051 | 0.0074 | 0.0097 | 83% |
| Cr–Br | 2.507 | 1 | 0.0023 | 0.0026 | 0.0037 | 0.0050 | 0.0071 | 0.0094 | 82% |
| Cr–Br | 2.508 | 1 | 0.0023 | 0.0026 | 0.0037 | 0.0050 | 0.0072 | 0.0094 | 82% |
| Cr–Br | 2.508 | 1 | 0.0023 | 0.0026 | 0.0036 | 0.0050 | 0.0071 | 0.0093 | 81% |
| Cr–Br | 2.508 | 1 | 0.0023 | 0.0026 | 0.0037 | 0.0050 | 0.0072 | 0.0094 | 83% |
| Cr–Br | 2.509 | 1 | 0.0024 | 0.0028 | 0.0040 | 0.0055 | 0.0079 | 0.0103 | 82% |
| Cr–Br | 2.509 | 1 | 0.0023 | 0.0027 | 0.0038 | 0.0052 | 0.0074 | 0.0097 | 83% |
| Cr–Br | 2.510 | 1 | 0.0023 | 0.0027 | 0.0038 | 0.0052 | 0.0074 | 0.0097 | 80% |
| Cr–Br | 2.511 | 1 | 0.0023 | 0.0026 | 0.0037 | 0.0051 | 0.0073 | 0.0096 | 81% |
| Cr–Br | 2.512 | 1 | 0.0023 | 0.0026 | 0.0037 | 0.0050 | 0.0072 | 0.0094 | 82% |
| Cr–Br | 2.514 | 1 | 0.0023 | 0.0027 | 0.0038 | 0.0053 | 0.0075 | 0.0099 | 81% |
| Cr–Br | 2.522 | 1 | 0.0024 | 0.0028 | 0.0040 | 0.0054 | 0.0078 | 0.0103 | 81% |
| Cr–Br | 2.524 | 1 | 0.0024 | 0.0028 | 0.0040 | 0.0055 | 0.0079 | 0.0104 | 81% |
| Cr–Br | 2.527 | 1 | 0.0024 | 0.0027 | 0.0039 | 0.0053 | 0.0076 | 0.0100 | 80% |
| Cr–Br | 2.533 | 1 | 0.0024 | 0.0028 | 0.0040 | 0.0056 | 0.0080 | 0.0105 | 78% |
| Cr–I | 2.680 | 1 | 0.0021 | 0.0024 | 0.0035 | 0.0048 | 0.0069 | 0.0091 | 81% |
| Cr–I | 2.686 | 1 | 0.0022 | 0.0026 | 0.0038 | 0.0053 | 0.0076 | 0.0100 | 82% |
| Cr–I | 2.707 | 1 | 0.0022 | 0.0026 | 0.0038 | 0.0053 | 0.0077 | 0.0101 | 80% |
| Cr–I | 2.709 | 1 | 0.0022 | 0.0027 | 0.0040 | 0.0055 | 0.0080 | 0.0105 | 79% |
| Cr–I | 2.719 | 1 | 0.0024 | 0.0029 | 0.0044 | 0.0062 | 0.0089 | 0.0118 | 78% |
| Cr–I | 2.733 | 1 | 0.0023 | 0.0029 | 0.0044 | 0.0062 | 0.0090 | 0.0118 | 79% |
| Cu–Br | 2.433 | 1 | 0.0025 | 0.0030 | 0.0046 | 0.0065 | 0.0094 | 0.0124 | 79% |
| Cu–Br | 2.450 | 1 | 0.0026 | 0.0033 | 0.0050 | 0.0071 | 0.0104 | 0.0137 | 79% |
| Cu–Br | 2.494 | 1 | 0.0029 | 0.0038 | 0.0061 | 0.0088 | 0.0128 | 0.0170 | 74% |
| Cu–Br | 2.507 | 1 | 0.0032 | 0.0048 | 0.0081 | 0.0117 | 0.0172 | 0.0228 | 69% |
| Cu–Br | 2.535 | 1 | 0.0033 | 0.0048 | 0.0080 | 0.0115 | 0.0169 | 0.0224 | 67% |
| Cu–Br | 2.562 | 1 | 0.0037 | 0.0061 | 0.0107 | 0.0155 | 0.0230 | 0.0305 | 57% |
| Cu–Br | 2.570 | 1 | 0.0036 | 0.0052 | 0.0088 | 0.0127 | 0.0188 | 0.0249 | 71% |
| Cu–Br | 2.607 | 1 | 0.0044 | 0.0083 | 0.0150 | 0.0220 | 0.0327 | 0.0435 | 42% |
| Cu–Br | 2.743 | 1 | 0.0051 | 0.0096 | 0.0176 | 0.0260 | 0.0387 | 0.0514 | 40% |
| Cu–Br | 2.843 | 1 | 0.0055 | 0.0106 | 0.0196 | 0.0289 | 0.0430 | 0.0572 | 40% |
| Cu–Br | 2.871 | 1 | 0.0058 | 0.0114 | 0.0212 | 0.0314 | 0.0468 | 0.0622 | 35% |
| Cu–Br | 2.923 | 1 | 0.0058 | 0.0118 | 0.0220 | 0.0325 | 0.0484 | 0.0643 | 27% |
| Cu–I | 2.609 | 1 | 0.0023 | 0.0030 | 0.0047 | 0.0067 | 0.0098 | 0.0129 | 79% |
| Cu–I | 2.623 | 1 | 0.0026 | 0.0034 | 0.0054 | 0.0078 | 0.0114 | 0.0150 | 81% |
| Cu–I | 2.649 | 1 | 0.0026 | 0.0036 | 0.0058 | 0.0084 | 0.0123 | 0.0162 | 75% |
| Cu–I | 2.650 | 1 | 0.0027 | 0.0039 | 0.0065 | 0.0093 | 0.0137 | 0.0182 | 71% |
| Cu–I | 2.673 | 1 | 0.0030 | 0.0048 | 0.0083 | 0.0120 | 0.0178 | 0.0236 | 69% |
| Cu–I | 2.861 | 1 | 0.0045 | 0.0083 | 0.0151 | 0.0223 | 0.0332 | 0.0442 | 50% |
| Zn–Br | 2.445 | 1 | 0.0024 | 0.0029 | 0.0043 | 0.0060 | 0.0087 | 0.0114 | 86% |
| Zn–Br | 2.455 | 1 | 0.0026 | 0.0034 | 0.0054 | 0.0076 | 0.0111 | 0.0146 | 88% |
| Zn–Br | 2.464 | 1 | 0.0026 | 0.0032 | 0.0049 | 0.0069 | 0.0101 | 0.0133 | 86% |
| Zn–Br | 2.475 | 1 | 0.0028 | 0.0036 | 0.0057 | 0.0081 | 0.0119 | 0.0157 | 87% |
| Zn–Br | 2.483 | 1 | 0.0026 | 0.0033 | 0.0051 | 0.0072 | 0.0105 | 0.0139 | 84% |
| Zn–Br | 2.525 | 1 | 0.0030 | 0.0039 | 0.0063 | 0.0091 | 0.0133 | 0.0176 | 78% |
| Zn–Br | 2.563 | 1 | 0.0035 | 0.0054 | 0.0093 | 0.0135 | 0.0199 | 0.0264 | 72% |
| Zn–Br | 2.568 | 1 | 0.0034 | 0.0051 | 0.0088 | 0.0127 | 0.0187 | 0.0248 | 68% |
| Zn–Br | 2.571 | 1 | 0.0033 | 0.0049 | 0.0082 | 0.0118 | 0.0174 | 0.0231 | 70% |
| Zn–Br | 2.639 | 1 | 0.0042 | 0.0070 | 0.0125 | 0.0183 | 0.0272 | 0.0361 | 60% |
| Zn–Br | 2.644 | 1 | 0.0043 | 0.0077 | 0.0138 | 0.0202 | 0.0300 | 0.0399 | 50% |
| Zn–Br | 2.697 | 1 | 0.0048 | 0.0088 | 0.0161 | 0.0237 | 0.0352 | 0.0468 | 53% |
| Zn–Br | 2.798 | 1 | 0.0064 | 0.0153 | 0.0289 | 0.0429 | 0.0640 | 0.0853 | 15% |
| Zn–Br | 2.923 | 1 | 0.0086 | 0.0249 | 0.0483 | 0.0719 | 0.1076 | 0.1433 | −11% |
| Zn–Br | 2.995 | 1 | 0.0085 | 0.0243 | 0.0471 | 0.0702 | 0.1049 | 0.1398 | −6% |
| Zn–I | 2.756 | 1 | 0.0032 | 0.0055 | 0.0096 | 0.0141 | 0.0208 | 0.0277 | 61% |
| Zn–I | 2.933 | 1 | 0.0050 | 0.0110 | 0.0207 | 0.0307 | 0.0458 | 0.0610 | 42% |
| Zn–I | 2.948 | 1 | 0.0050 | 0.0119 | 0.0225 | 0.0334 | 0.0498 | 0.0662 | 23% |

Where a shell is narrow, a measurement sees its thermal σ² and the static variance of its lengths added together. By kind, and split at any gap of over 0.2 Å, these are:

| Pair | Contacts in the primitive cell | Mean length (Å) | Static variance (Å²) | Thermal σ² at 20 K (Å²) | At 300 K | Range of lengths (Å) | Range of σ² at 300 K |
| --- | --- | --- | --- | --- | --- | --- | --- |
| Cr–Br | 30 | 2.505 | 0.0002 | 0.0023 | 0.0050 | 2.461 to 2.533 | 0.0045 to 0.0056 |
| Cr–I | 6 | 2.706 | 0.0003 | 0.0022 | 0.0055 | 2.680 to 2.733 | 0.0048 to 0.0062 |
| Cu–Br | 12 | 2.628 | 0.0271 | 0.0040 | 0.0179 | 2.433 to 2.923 | 0.0065 to 0.0325 |
| Cu–I | 6 | 2.678 | 0.0072 | 0.0029 | 0.0111 | 2.609 to 2.861 | 0.0067 to 0.0223 |
| Zn–Br | 15 | 2.616 | 0.0273 | 0.0042 | 0.0220 | 2.445 to 2.995 | 0.0060 to 0.0719 |
| Zn–I | 3 | 2.879 | 0.0076 | 0.0044 | 0.0260 | 2.756 to 2.948 | 0.0141 to 0.0334 |

#### Pair distribution

Every pair within 13.5 Å adds a Gaussian of variance σ² at its distance. With ρᵢⱼ(r) the pairs of two elements per Å and per atom, each counted from both of its atoms, ρ the atoms per Å³ and w an element's weight, G(r) = Σ wᵢ·wⱼ·ρᵢⱼ(r)/(⟨w⟩²·r) − 4πr·ρ. Here ρ = 1/26.885. For X-rays w is taken as the atomic number, and for neutrons it is the natural element's scattering length in pymatgen's table. At 300 K, in 1/Å²:

| r (Å) | X-rays | neutrons |
| --- | --- | --- |
| 1.20 | −0.56 | −0.56 |
| 1.30 | −0.61 | −0.61 |
| 1.40 | −0.65 | −0.65 |
| 1.50 | −0.70 | −0.70 |
| 1.60 | −0.75 | −0.75 |
| 1.70 | −0.79 | −0.79 |
| 1.80 | −0.84 | −0.84 |
| 1.90 | −0.89 | −0.89 |
| 2.00 | −0.93 | −0.93 |
| 2.10 | −0.98 | −0.98 |
| 2.20 | −1.01 | −1.01 |
| 2.30 | −0.87 | −0.79 |
| 2.40 | 0.41 | 0.70 |
| 2.50 | 2.27 | 2.64 |
| 2.60 | 1.17 | 1.30 |
| 2.70 | 0.34 | 0.18 |
| 2.80 | −0.45 | −0.51 |
| 2.90 | −0.93 | −0.89 |
| 3.00 | −1.13 | −1.10 |
| 3.10 | −1.29 | −1.27 |
| 3.20 | −1.38 | −1.36 |
| 3.30 | −1.18 | −1.11 |
| 3.40 | −0.16 | 0.05 |
| 3.50 | 1.65 | 1.86 |
| 3.60 | 3.16 | 3.00 |
| 3.70 | 3.52 | 3.00 |
| 3.80 | 2.91 | 2.39 |
| 3.90 | 1.93 | 1.60 |
| 4.00 | 0.82 | 0.68 |
| 4.10 | −0.20 | −0.20 |
| 4.20 | −0.89 | −0.79 |
| 4.30 | −1.14 | −0.98 |
| 4.40 | −1.08 | −0.89 |
| 4.50 | −0.90 | −0.75 |
| 4.60 | −0.82 | −0.76 |
| 4.70 | −0.98 | −1.00 |
| 4.80 | −1.27 | −1.29 |
| 4.90 | −1.21 | −1.17 |
| 5.00 | −0.70 | −0.62 |
| 5.10 | −0.29 | −0.34 |
| 5.20 | −0.03 | −0.21 |
| 5.30 | −0.16 | −0.25 |
| 5.40 | −0.48 | −0.46 |
| 5.50 | −0.72 | −0.63 |
| 5.60 | −0.79 | −0.64 |
| 5.70 | −0.70 | −0.54 |
| 5.80 | −0.61 | −0.48 |
| 5.90 | −0.57 | −0.45 |
| 6.00 | −0.41 | −0.31 |
| 6.10 | 0.06 | 0.12 |
| 6.20 | 0.93 | 0.91 |
| 6.30 | 1.99 | 1.87 |
| 6.40 | 2.65 | 2.44 |
| 6.50 | 2.36 | 2.13 |
| 6.60 | 1.22 | 1.06 |
| 6.70 | −0.08 | −0.15 |
| 6.80 | −0.97 | −0.99 |
| 6.90 | −1.20 | −1.19 |
| 7.00 | −0.75 | −0.75 |
| 7.10 | 0.17 | 0.14 |
| 7.20 | 1.12 | 1.06 |
| 7.30 | 1.64 | 1.58 |
| 7.40 | 1.50 | 1.48 |
| 7.50 | 0.83 | 0.88 |
| 7.60 | 0.00 | 0.10 |
| 7.70 | −0.59 | −0.49 |
| 7.80 | −0.84 | −0.77 |
| 7.90 | −0.93 | −0.86 |
| 8.00 | −1.03 | −0.95 |

#### Kinetic energies and isotopes

An atom's kinetic energy K is half of its share of every mode's energy, and its mean force constant is its mass times its mean square angular frequency. K exceeds the classical 3kT/2 by an amount that, when hot, goes as the force constant over the mass, so among one element's sites the stiffest draws the heavy isotopes most. Modes too soft to count elsewhere are given their classical energy here. For a nominal isotope one unit heavier than the element's mean mass m, whether or not it has one, ln β = (K/kT − 3/2)/(m + 1), to first order in the mass. For the first site below at 300 K that is (43.004/25.852 − 1.5)/(52.00 + 1) = 3.08×10⁻³. Between two phases at equilibrium the difference of their 1000 ln β is the vibrational part of the fractionation, per thousand. In the heaviest elements the nucleus's size matters more.

| Element | Atoms | Nearest neighbour (Å) | K at 20 K (meV) | K at 300 K | K at 600 K | Force constant (N/m) | 1000 ln β at 300 K | At 600 K |
| --- | --- | --- | --- | --- | --- | --- | --- | --- |
| Cr | 1 | 2.496 | 21.383 | 43.004 | 79.711 | 179 | 3.08 | 0.79 |
| Cr | 1 | 2.497 | 21.618 | 43.103 | 79.762 | 183 | 3.16 | 0.81 |
| Cr | 1 | 2.493 | 22.007 | 43.270 | 79.849 | 190 | 3.28 | 0.84 |
| Cr | 1 | 2.461 | 21.221 | 42.946 | 79.680 | 176 | 3.04 | 0.78 |
| Cr | 1 | 2.497 | 22.068 | 43.294 | 79.862 | 191 | 3.30 | 0.84 |
| Cr | 1 | 2.489 | 21.651 | 43.123 | 79.773 | 184 | 3.17 | 0.81 |
| Cu | 1 | 2.450 | 12.227 | 40.319 | 78.334 | 79 | 0.92 | 0.23 |
| Cu | 1 | 2.507 | 11.663 | 40.123 | 78.234 | 68 | 0.81 | 0.20 |
| Cu | 1 | 2.433 | 12.042 | 40.268 | 78.308 | 76 | 0.89 | 0.23 |
| Zn | 1 | 2.464 | 11.070 | 40.082 | 78.214 | 68 | 0.76 | 0.19 |
| Zn | 1 | 2.455 | 10.958 | 40.063 | 78.204 | 67 | 0.75 | 0.19 |
| Zn | 1 | 2.445 | 10.598 | 39.962 | 78.153 | 62 | 0.69 | 0.17 |
| Br | 1 | 2.464 | 11.354 | 40.138 | 78.243 | 87 | 0.65 | 0.16 |
| Br | 1 | 2.450 | 10.991 | 40.001 | 78.173 | 78 | 0.58 | 0.15 |
| Br | 1 | 2.533 | 11.109 | 39.979 | 78.161 | 77 | 0.57 | 0.14 |
| Br | 1 | 2.475 | 11.077 | 40.081 | 78.214 | 84 | 0.62 | 0.16 |
| Br | 1 | 2.502 | 11.559 | 40.133 | 78.240 | 87 | 0.65 | 0.16 |
| Br | 1 | 2.501 | 11.632 | 40.161 | 78.255 | 89 | 0.66 | 0.17 |
| Br | 1 | 2.433 | 11.156 | 40.050 | 78.198 | 82 | 0.61 | 0.15 |
| Br | 1 | 2.461 | 10.825 | 39.980 | 78.162 | 77 | 0.57 | 0.14 |
| Br | 1 | 2.514 | 10.948 | 39.999 | 78.172 | 78 | 0.58 | 0.15 |
| Br | 1 | 2.522 | 10.729 | 39.938 | 78.140 | 74 | 0.55 | 0.14 |
| Br | 1 | 2.494 | 11.582 | 40.156 | 78.252 | 89 | 0.66 | 0.17 |
| Br | 1 | 2.502 | 11.467 | 40.113 | 78.230 | 86 | 0.64 | 0.16 |
| Br | 1 | 2.510 | 11.183 | 39.999 | 78.171 | 78 | 0.58 | 0.15 |
| Br | 1 | 2.527 | 11.044 | 39.977 | 78.160 | 77 | 0.57 | 0.14 |
| Br | 1 | 2.505 | 11.071 | 40.017 | 78.181 | 79 | 0.59 | 0.15 |
| Br | 1 | 2.483 | 10.889 | 40.012 | 78.179 | 79 | 0.59 | 0.15 |
| Br | 1 | 2.497 | 10.976 | 39.977 | 78.161 | 77 | 0.57 | 0.14 |
| Br | 1 | 2.493 | 11.338 | 40.066 | 78.206 | 83 | 0.62 | 0.16 |
| Br | 1 | 2.455 | 11.403 | 40.139 | 78.243 | 87 | 0.65 | 0.16 |
| Br | 1 | 2.445 | 11.404 | 40.145 | 78.246 | 88 | 0.65 | 0.16 |
| Br | 1 | 2.489 | 11.767 | 40.210 | 78.280 | 92 | 0.68 | 0.17 |
| Br | 1 | 2.507 | 11.512 | 40.125 | 78.236 | 86 | 0.64 | 0.16 |
| Br | 1 | 2.507 | 10.842 | 39.956 | 78.150 | 75 | 0.56 | 0.14 |
| Br | 1 | 2.501 | 11.222 | 40.029 | 78.187 | 80 | 0.60 | 0.15 |
| I | 1 | 2.673 | 8.720 | 39.540 | 77.939 | 77 | 0.23 | 0.06 |
| I | 1 | 2.609 | 8.499 | 39.514 | 77.926 | 75 | 0.22 | 0.06 |
| I | 1 | 2.650 | 8.993 | 39.580 | 77.959 | 81 | 0.24 | 0.06 |
| I | 1 | 2.680 | 9.253 | 39.626 | 77.983 | 86 | 0.26 | 0.06 |
| I | 1 | 2.623 | 8.387 | 39.518 | 77.928 | 75 | 0.22 | 0.06 |
| I | 1 | 2.649 | 8.288 | 39.469 | 77.903 | 70 | 0.21 | 0.05 |

### Ordering F3-1

The phonons are the learned potential's, from a supercell of 1680 atoms and a mesh of 8×6×8 wave vectors. Distances are those of its static structure, with no thermal expansion.

#### Near contacts

Each row is a set of contacts that symmetry makes equal, in the first shell of its two elements. Two elements are listed if their shortest distance is within 1.25 times the larger of their nearest-neighbour distances. A shell ends at the widest gap in their distances that begins within 1.35 times the shortest. σ² is in Å². The last column is the share of the two atoms' separate motion at 300 K that their moving together removes.

| Pair | Length (Å) | In the primitive cell | σ² at 20 K | σ² at 100 K | σ² at 200 K | σ² at 300 K | σ² at 450 K | σ² at 600 K | Correlation |
| --- | --- | --- | --- | --- | --- | --- | --- | --- | --- |
| Cr–Br | 2.492 | 1 | 0.0022 | 0.0025 | 0.0035 | 0.0047 | 0.0067 | 0.0087 | 81% |
| Cr–Br | 2.497 | 1 | 0.0022 | 0.0025 | 0.0035 | 0.0047 | 0.0067 | 0.0088 | 82% |
| Cr–Br | 2.498 | 1 | 0.0023 | 0.0025 | 0.0035 | 0.0048 | 0.0069 | 0.0090 | 81% |
| Cr–Br | 2.499 | 1 | 0.0023 | 0.0025 | 0.0035 | 0.0048 | 0.0069 | 0.0090 | 81% |
| Cr–Br | 2.501 | 1 | 0.0023 | 0.0026 | 0.0036 | 0.0049 | 0.0071 | 0.0093 | 81% |
| Cr–Br | 2.501 | 1 | 0.0023 | 0.0025 | 0.0035 | 0.0048 | 0.0069 | 0.0090 | 81% |
| Cr–Br | 2.502 | 1 | 0.0023 | 0.0026 | 0.0037 | 0.0050 | 0.0072 | 0.0094 | 83% |
| Cr–Br | 2.502 | 1 | 0.0023 | 0.0026 | 0.0036 | 0.0049 | 0.0070 | 0.0091 | 81% |
| Cr–Br | 2.502 | 1 | 0.0023 | 0.0026 | 0.0036 | 0.0049 | 0.0069 | 0.0091 | 81% |
| Cr–Br | 2.503 | 1 | 0.0023 | 0.0025 | 0.0036 | 0.0049 | 0.0069 | 0.0091 | 81% |
| Cr–Br | 2.504 | 1 | 0.0023 | 0.0026 | 0.0037 | 0.0051 | 0.0072 | 0.0095 | 83% |
| Cr–Br | 2.504 | 1 | 0.0023 | 0.0026 | 0.0036 | 0.0049 | 0.0071 | 0.0093 | 81% |
| Cr–Br | 2.504 | 1 | 0.0023 | 0.0025 | 0.0036 | 0.0048 | 0.0069 | 0.0090 | 82% |
| Cr–Br | 2.504 | 1 | 0.0023 | 0.0025 | 0.0035 | 0.0048 | 0.0069 | 0.0090 | 82% |
| Cr–Br | 2.505 | 1 | 0.0023 | 0.0026 | 0.0037 | 0.0051 | 0.0073 | 0.0096 | 83% |
| Cr–Br | 2.505 | 1 | 0.0023 | 0.0026 | 0.0037 | 0.0050 | 0.0072 | 0.0094 | 81% |
| Cr–Br | 2.505 | 1 | 0.0023 | 0.0026 | 0.0036 | 0.0049 | 0.0070 | 0.0092 | 81% |
| Cr–Br | 2.505 | 1 | 0.0023 | 0.0026 | 0.0037 | 0.0050 | 0.0072 | 0.0094 | 81% |
| Cr–Br | 2.506 | 1 | 0.0023 | 0.0026 | 0.0036 | 0.0049 | 0.0070 | 0.0091 | 82% |
| Cr–Br | 2.507 | 1 | 0.0023 | 0.0026 | 0.0037 | 0.0051 | 0.0073 | 0.0096 | 83% |
| Cr–Br | 2.507 | 1 | 0.0023 | 0.0026 | 0.0036 | 0.0049 | 0.0070 | 0.0091 | 81% |
| Cr–Br | 2.508 | 1 | 0.0024 | 0.0027 | 0.0038 | 0.0051 | 0.0074 | 0.0096 | 83% |
| Cr–Br | 2.510 | 1 | 0.0023 | 0.0026 | 0.0036 | 0.0050 | 0.0071 | 0.0093 | 81% |
| Cr–Br | 2.511 | 1 | 0.0023 | 0.0026 | 0.0037 | 0.0051 | 0.0072 | 0.0095 | 81% |
| Cr–Br | 2.512 | 1 | 0.0023 | 0.0026 | 0.0037 | 0.0050 | 0.0071 | 0.0093 | 80% |
| Cr–Br | 2.512 | 1 | 0.0024 | 0.0027 | 0.0038 | 0.0052 | 0.0075 | 0.0098 | 82% |
| Cr–Br | 2.513 | 1 | 0.0023 | 0.0026 | 0.0037 | 0.0051 | 0.0073 | 0.0095 | 80% |
| Cr–Br | 2.513 | 1 | 0.0023 | 0.0026 | 0.0037 | 0.0050 | 0.0072 | 0.0094 | 80% |
| Cr–Br | 2.515 | 1 | 0.0023 | 0.0026 | 0.0037 | 0.0051 | 0.0073 | 0.0096 | 80% |
| Cr–Br | 2.522 | 1 | 0.0023 | 0.0027 | 0.0038 | 0.0052 | 0.0074 | 0.0097 | 80% |
| Cr–I | 2.700 | 1 | 0.0023 | 0.0028 | 0.0042 | 0.0058 | 0.0084 | 0.0111 | 79% |
| Cr–I | 2.712 | 1 | 0.0023 | 0.0028 | 0.0042 | 0.0059 | 0.0086 | 0.0113 | 80% |
| Cr–I | 2.715 | 1 | 0.0024 | 0.0029 | 0.0044 | 0.0061 | 0.0089 | 0.0117 | 78% |
| Cr–I | 2.716 | 1 | 0.0023 | 0.0029 | 0.0043 | 0.0061 | 0.0088 | 0.0117 | 80% |
| Cr–I | 2.719 | 1 | 0.0023 | 0.0029 | 0.0044 | 0.0061 | 0.0089 | 0.0117 | 79% |
| Cr–I | 2.719 | 1 | 0.0023 | 0.0029 | 0.0044 | 0.0061 | 0.0089 | 0.0117 | 80% |
| Cu–Br | 2.478 | 1 | 0.0028 | 0.0037 | 0.0059 | 0.0084 | 0.0122 | 0.0162 | 74% |
| Cu–Br | 2.482 | 1 | 0.0028 | 0.0037 | 0.0059 | 0.0084 | 0.0123 | 0.0162 | 75% |
| Cu–Br | 2.488 | 1 | 0.0029 | 0.0038 | 0.0061 | 0.0086 | 0.0127 | 0.0167 | 74% |
| Cu–Br | 2.490 | 1 | 0.0029 | 0.0039 | 0.0062 | 0.0089 | 0.0130 | 0.0172 | 74% |
| Cu–Br | 2.529 | 1 | 0.0032 | 0.0046 | 0.0078 | 0.0112 | 0.0165 | 0.0218 | 66% |
| Cu–Br | 2.558 | 1 | 0.0035 | 0.0053 | 0.0090 | 0.0130 | 0.0192 | 0.0254 | 62% |
| Cu–Br | 2.793 | 1 | 0.0058 | 0.0118 | 0.0219 | 0.0324 | 0.0482 | 0.0642 | 37% |
| Cu–Br | 2.800 | 1 | 0.0057 | 0.0113 | 0.0210 | 0.0311 | 0.0463 | 0.0616 | 39% |
| Cu–Br | 2.860 | 1 | 0.0061 | 0.0127 | 0.0237 | 0.0350 | 0.0522 | 0.0695 | 32% |
| Cu–Br | 2.905 | 1 | 0.0065 | 0.0139 | 0.0261 | 0.0387 | 0.0577 | 0.0768 | 28% |
| Cu–Br | 2.906 | 1 | 0.0065 | 0.0142 | 0.0267 | 0.0395 | 0.0590 | 0.0785 | 26% |
| Cu–Br | 2.907 | 1 | 0.0066 | 0.0143 | 0.0270 | 0.0401 | 0.0598 | 0.0796 | 26% |
| Cu–I | 2.592 | 1 | 0.0023 | 0.0029 | 0.0045 | 0.0064 | 0.0094 | 0.0124 | 78% |
| Cu–I | 2.602 | 1 | 0.0024 | 0.0030 | 0.0046 | 0.0066 | 0.0096 | 0.0127 | 79% |
| Cu–I | 2.603 | 1 | 0.0024 | 0.0030 | 0.0047 | 0.0066 | 0.0097 | 0.0128 | 79% |
| Cu–I | 2.607 | 1 | 0.0023 | 0.0030 | 0.0047 | 0.0067 | 0.0098 | 0.0129 | 78% |
| Cu–I | 2.612 | 1 | 0.0024 | 0.0030 | 0.0048 | 0.0068 | 0.0100 | 0.0132 | 78% |
| Cu–I | 2.614 | 1 | 0.0024 | 0.0031 | 0.0050 | 0.0072 | 0.0105 | 0.0139 | 77% |
| Zn–Br | 2.463 | 1 | 0.0027 | 0.0034 | 0.0053 | 0.0075 | 0.0109 | 0.0144 | 85% |
| Zn–Br | 2.469 | 1 | 0.0026 | 0.0031 | 0.0047 | 0.0067 | 0.0097 | 0.0128 | 84% |
| Zn–Br | 2.473 | 1 | 0.0026 | 0.0032 | 0.0049 | 0.0069 | 0.0101 | 0.0133 | 84% |
| Zn–Br | 2.476 | 1 | 0.0027 | 0.0034 | 0.0054 | 0.0077 | 0.0112 | 0.0148 | 85% |
| Zn–Br | 2.479 | 1 | 0.0026 | 0.0032 | 0.0050 | 0.0070 | 0.0103 | 0.0135 | 81% |
| Zn–Br | 2.507 | 1 | 0.0028 | 0.0036 | 0.0057 | 0.0081 | 0.0118 | 0.0156 | 79% |
| Zn–Br | 2.562 | 1 | 0.0033 | 0.0050 | 0.0084 | 0.0122 | 0.0179 | 0.0238 | 65% |
| Zn–Br | 2.597 | 1 | 0.0037 | 0.0060 | 0.0104 | 0.0151 | 0.0223 | 0.0296 | 65% |
| Zn–Br | 2.607 | 1 | 0.0040 | 0.0066 | 0.0116 | 0.0169 | 0.0250 | 0.0332 | 63% |
| Zn–Br | 2.624 | 1 | 0.0039 | 0.0065 | 0.0114 | 0.0167 | 0.0247 | 0.0328 | 55% |
| Zn–Br | 2.642 | 1 | 0.0042 | 0.0070 | 0.0124 | 0.0181 | 0.0268 | 0.0356 | 59% |
| Zn–Br | 2.649 | 1 | 0.0042 | 0.0073 | 0.0130 | 0.0191 | 0.0284 | 0.0377 | 57% |
| Zn–Br | 2.685 | 1 | 0.0046 | 0.0090 | 0.0164 | 0.0242 | 0.0359 | 0.0478 | 39% |
| Zn–Br | 2.696 | 1 | 0.0047 | 0.0084 | 0.0153 | 0.0225 | 0.0334 | 0.0444 | 53% |
| Zn–Br | 2.742 | 1 | 0.0053 | 0.0106 | 0.0196 | 0.0289 | 0.0431 | 0.0573 | 44% |
| Zn–Br | 2.745 | 1 | 0.0053 | 0.0114 | 0.0213 | 0.0314 | 0.0468 | 0.0623 | 28% |
| Zn–Br | 2.822 | 1 | 0.0068 | 0.0172 | 0.0327 | 0.0487 | 0.0727 | 0.0968 | 7% |
| Zn–Br | 2.895 | 1 | 0.0075 | 0.0202 | 0.0388 | 0.0578 | 0.0864 | 0.1150 | −2% |

Where a shell is narrow, a measurement sees its thermal σ² and the static variance of its lengths added together. By kind, and split at any gap of over 0.2 Å, these are:

| Pair | Contacts in the primitive cell | Mean length (Å) | Static variance (Å²) | Thermal σ² at 20 K (Å²) | At 300 K | Range of lengths (Å) | Range of σ² at 300 K |
| --- | --- | --- | --- | --- | --- | --- | --- |
| Cr–Br | 30 | 2.506 | 0.0000 | 0.0023 | 0.0050 | 2.492 to 2.522 | 0.0047 to 0.0052 |
| Cr–I | 6 | 2.713 | 0.0000 | 0.0023 | 0.0060 | 2.700 to 2.719 | 0.0058 to 0.0061 |
| Cu–Br from 2.48 Å | 6 | 2.504 | 0.0009 | 0.0030 | 0.0097 | 2.478 to 2.558 | 0.0084 to 0.0130 |
| Cu–Br from 2.79 Å | 6 | 2.862 | 0.0024 | 0.0062 | 0.0361 | 2.793 to 2.907 | 0.0311 to 0.0401 |
| Cu–I | 6 | 2.605 | 0.0001 | 0.0024 | 0.0067 | 2.592 to 2.614 | 0.0064 to 0.0072 |
| Zn–Br | 18 | 2.619 | 0.0158 | 0.0041 | 0.0197 | 2.463 to 2.895 | 0.0067 to 0.0578 |

#### Pair distribution

Every pair within 13.5 Å adds a Gaussian of variance σ² at its distance. With ρᵢⱼ(r) the pairs of two elements per Å and per atom, each counted from both of its atoms, ρ the atoms per Å³ and w an element's weight, G(r) = Σ wᵢ·wⱼ·ρᵢⱼ(r)/(⟨w⟩²·r) − 4πr·ρ. Here ρ = 1/26.772. For X-rays w is taken as the atomic number, and for neutrons it is the natural element's scattering length in pymatgen's table. At 300 K, in 1/Å²:

| r (Å) | X-rays | neutrons |
| --- | --- | --- |
| 1.20 | −0.56 | −0.56 |
| 1.30 | −0.61 | −0.61 |
| 1.40 | −0.66 | −0.66 |
| 1.50 | −0.70 | −0.70 |
| 1.60 | −0.75 | −0.75 |
| 1.70 | −0.80 | −0.80 |
| 1.80 | −0.84 | −0.84 |
| 1.90 | −0.89 | −0.89 |
| 2.00 | −0.94 | −0.94 |
| 2.10 | −0.98 | −0.98 |
| 2.20 | −1.02 | −1.02 |
| 2.30 | −0.91 | −0.85 |
| 2.40 | 0.32 | 0.57 |
| 2.50 | 2.45 | 2.80 |
| 2.60 | 1.38 | 1.51 |
| 2.70 | 0.25 | 0.16 |
| 2.80 | −0.55 | −0.52 |
| 2.90 | −1.03 | −0.90 |
| 3.00 | −1.21 | −1.11 |
| 3.10 | −1.35 | −1.29 |
| 3.20 | −1.42 | −1.39 |
| 3.30 | −1.24 | −1.17 |
| 3.40 | −0.24 | −0.03 |
| 3.50 | 1.62 | 1.84 |
| 3.60 | 3.32 | 3.14 |
| 3.70 | 3.75 | 3.25 |
| 3.80 | 2.99 | 2.58 |
| 3.90 | 1.92 | 1.69 |
| 4.00 | 0.80 | 0.68 |
| 4.10 | −0.27 | −0.33 |
| 4.20 | −0.99 | −0.99 |
| 4.30 | −1.23 | −1.17 |
| 4.40 | −1.09 | −1.00 |
| 4.50 | −0.83 | −0.76 |
| 4.60 | −0.76 | −0.73 |
| 4.70 | −1.02 | −1.00 |
| 4.80 | −1.36 | −1.31 |
| 4.90 | −1.23 | −1.12 |
| 5.00 | −0.59 | −0.46 |
| 5.10 | −0.21 | −0.22 |
| 5.20 | −0.02 | −0.17 |
| 5.30 | −0.11 | −0.27 |
| 5.40 | −0.44 | −0.55 |
| 5.50 | −0.74 | −0.76 |
| 5.60 | −0.78 | −0.70 |
| 5.70 | −0.68 | −0.56 |
| 5.80 | −0.70 | −0.59 |
| 5.90 | −0.71 | −0.63 |
| 6.00 | −0.49 | −0.49 |
| 6.10 | 0.12 | 0.04 |
| 6.20 | 1.17 | 1.06 |
| 6.30 | 2.27 | 2.18 |
| 6.40 | 2.73 | 2.66 |
| 6.50 | 2.16 | 2.09 |
| 6.60 | 0.95 | 0.85 |
| 6.70 | −0.26 | −0.35 |
| 6.80 | −1.06 | −1.11 |
| 6.90 | −1.21 | −1.22 |
| 7.00 | −0.57 | −0.57 |
| 7.10 | 0.61 | 0.59 |
| 7.20 | 1.61 | 1.58 |
| 7.30 | 1.83 | 1.80 |
| 7.40 | 1.28 | 1.29 |
| 7.50 | 0.41 | 0.48 |
| 7.60 | −0.34 | −0.24 |
| 7.70 | −0.74 | −0.65 |
| 7.80 | −0.83 | −0.74 |
| 7.90 | −0.84 | −0.73 |
| 8.00 | −0.91 | −0.79 |

#### Kinetic energies and isotopes

An atom's kinetic energy K is half of its share of every mode's energy, and its mean force constant is its mass times its mean square angular frequency. K exceeds the classical 3kT/2 by an amount that, when hot, goes as the force constant over the mass, so among one element's sites the stiffest draws the heavy isotopes most. Modes too soft to count elsewhere are given their classical energy here. For a nominal isotope one unit heavier than the element's mean mass m, whether or not it has one, ln β = (K/kT − 3/2)/(m + 1), to first order in the mass. For the first site below at 300 K that is (43.128/25.852 − 1.5)/(52.00 + 1) = 3.18×10⁻³. Between two phases at equilibrium the difference of their 1000 ln β is the vibrational part of the fractionation, per thousand. In the heaviest elements the nucleus's size matters more.

| Element | Atoms | Nearest neighbour (Å) | K at 20 K (meV) | K at 300 K | K at 600 K | Force constant (N/m) | 1000 ln β at 300 K | At 600 K |
| --- | --- | --- | --- | --- | --- | --- | --- | --- |
| Cr | 1 | 2.501 | 21.661 | 43.128 | 79.775 | 184 | 3.18 | 0.81 |
| Cr | 1 | 2.497 | 22.248 | 43.371 | 79.902 | 195 | 3.35 | 0.86 |
| Cr | 1 | 2.502 | 21.655 | 43.124 | 79.773 | 184 | 3.17 | 0.81 |
| Cr | 1 | 2.498 | 21.547 | 43.079 | 79.750 | 182 | 3.14 | 0.80 |
| Cr | 1 | 2.499 | 20.928 | 42.828 | 79.619 | 171 | 2.96 | 0.75 |
| Cr | 1 | 2.492 | 21.504 | 43.059 | 79.739 | 181 | 3.12 | 0.80 |
| Cu | 1 | 2.478 | 11.941 | 40.281 | 78.315 | 77 | 0.90 | 0.23 |
| Cu | 1 | 2.482 | 12.156 | 40.340 | 78.345 | 80 | 0.94 | 0.24 |
| Cu | 1 | 2.490 | 11.886 | 40.256 | 78.302 | 75 | 0.89 | 0.22 |
| Zn | 1 | 2.463 | 11.059 | 40.086 | 78.216 | 69 | 0.76 | 0.19 |
| Zn | 1 | 2.469 | 11.014 | 40.050 | 78.198 | 67 | 0.74 | 0.19 |
| Zn | 1 | 2.473 | 10.783 | 39.987 | 78.165 | 63 | 0.70 | 0.18 |
| Br | 1 | 2.479 | 11.244 | 40.085 | 78.215 | 84 | 0.62 | 0.16 |
| Br | 1 | 2.490 | 11.093 | 40.010 | 78.177 | 79 | 0.59 | 0.15 |
| Br | 1 | 2.488 | 11.036 | 39.998 | 78.171 | 78 | 0.58 | 0.15 |
| Br | 1 | 2.463 | 11.247 | 40.100 | 78.223 | 85 | 0.63 | 0.16 |
| Br | 1 | 2.497 | 11.642 | 40.166 | 78.257 | 89 | 0.66 | 0.17 |
| Br | 1 | 2.503 | 11.654 | 40.156 | 78.252 | 88 | 0.66 | 0.17 |
| Br | 1 | 2.515 | 11.447 | 40.062 | 78.203 | 82 | 0.61 | 0.15 |
| Br | 1 | 2.513 | 11.163 | 40.010 | 78.177 | 79 | 0.59 | 0.15 |
| Br | 1 | 2.469 | 11.326 | 40.114 | 78.230 | 86 | 0.64 | 0.16 |
| Br | 1 | 2.522 | 11.105 | 39.988 | 78.166 | 77 | 0.58 | 0.15 |
| Br | 1 | 2.501 | 11.176 | 40.004 | 78.174 | 79 | 0.59 | 0.15 |
| Br | 1 | 2.476 | 11.192 | 40.080 | 78.213 | 83 | 0.62 | 0.16 |
| Br | 1 | 2.501 | 11.671 | 40.150 | 78.249 | 88 | 0.66 | 0.17 |
| Br | 1 | 2.504 | 11.493 | 40.139 | 78.244 | 87 | 0.65 | 0.16 |
| Br | 1 | 2.513 | 11.236 | 40.025 | 78.184 | 80 | 0.60 | 0.15 |
| Br | 1 | 2.504 | 11.486 | 40.071 | 78.208 | 83 | 0.62 | 0.16 |
| Br | 1 | 2.473 | 11.179 | 40.075 | 78.210 | 83 | 0.62 | 0.16 |
| Br | 1 | 2.505 | 11.141 | 40.024 | 78.184 | 80 | 0.60 | 0.15 |
| Br | 1 | 2.505 | 10.999 | 39.999 | 78.172 | 78 | 0.58 | 0.15 |
| Br | 1 | 2.507 | 11.048 | 40.024 | 78.185 | 80 | 0.60 | 0.15 |
| Br | 1 | 2.507 | 11.435 | 40.114 | 78.231 | 86 | 0.64 | 0.16 |
| Br | 1 | 2.502 | 11.500 | 40.124 | 78.235 | 86 | 0.64 | 0.16 |
| Br | 1 | 2.478 | 11.424 | 40.077 | 78.211 | 83 | 0.62 | 0.16 |
| Br | 1 | 2.482 | 11.190 | 40.029 | 78.187 | 80 | 0.60 | 0.15 |
| I | 1 | 2.592 | 8.655 | 39.541 | 77.940 | 77 | 0.23 | 0.06 |
| I | 1 | 2.602 | 8.719 | 39.554 | 77.946 | 79 | 0.23 | 0.06 |
| I | 1 | 2.607 | 8.593 | 39.526 | 77.932 | 76 | 0.23 | 0.06 |
| I | 1 | 2.612 | 8.626 | 39.532 | 77.935 | 76 | 0.23 | 0.06 |
| I | 1 | 2.603 | 8.633 | 39.533 | 77.936 | 77 | 0.23 | 0.06 |
| I | 1 | 2.614 | 8.573 | 39.515 | 77.927 | 75 | 0.22 | 0.06 |

### Limits

As a test, six supercells were drawn from the harmonic phonons' own distribution of displacements, with zero-point motion. This is the rms force that the harmonic constants miss in them, as a share of the whole, at the first of 100, 300 and 600 K where it passes 40%. The test's supercell is smaller than the phonons', and has harmonic constants of its own. A large share need not shift an element's mean frequency much.

| T (K) | All atoms of ordering F3-15 | Cr | Cu | Zn | Br | I |
| --- | --- | --- | --- | --- | --- | --- |
| 300 | 29% | 20% | 42% | 46% | 29% | 24% |
| 600 | 58% | 30% | 52% | 86% | 58% | 32% |

| T (K) | All atoms of ordering F3-262 | I | Br | Zn | Cu | Cr |
| --- | --- | --- | --- | --- | --- | --- |
| 300 | 33% | 29% | 33% | 58% | 41% | 21% |
| 600 | 48% | 32% | 48% | 73% | 69% | 31% |

| T (K) | All atoms of ordering F3-566 | Br | I | Cu | Zn | Cr |
| --- | --- | --- | --- | --- | --- | --- |
| 300 | 35% | 34% | 30% | 43% | 59% | 21% |
| 600 | 55% | 54% | 43% | 59% | 83% | 34% |

| T (K) | All atoms of ordering F3-1 | Cr | Cu | Zn | Br | I |
| --- | --- | --- | --- | --- | --- | --- |
| 300 | 35% | 23% | 37% | 61% | 35% | 22% |
| 600 | 50% | 31% | 62% | 78% | 49% | 31% |

The motion is harmonic, so the peaks are symmetric. These values have no error bar of their own. The potential has no spins, so magnetic order, its heat capacity and its coupling to the lattice are left out. In ordering F3-15 58% of the rms force at 600 K isn't harmonic, so its values at that temperature and above are rough. For Zn in ordering F3-15 46% of the rms force isn't harmonic at 300 K, so that element's motion is rough from there. In ordering F3-262 48% of the rms force at 600 K isn't harmonic, so its values at that temperature and above are rough. For Zn in ordering F3-262 58% of the rms force isn't harmonic at 300 K, so that element's motion is rough from there. In ordering F3-566 55% of the rms force at 600 K isn't harmonic, so its values at that temperature and above are rough. For Zn in ordering F3-566 59% of the rms force isn't harmonic at 300 K, so that element's motion is rough from there. In ordering F3-1 50% of the rms force at 600 K isn't harmonic, so its values at that temperature and above are rough. For Zn in ordering F3-1 61% of the rms force isn't harmonic at 300 K, so that element's motion is rough from there. No separate long-range electric term is added to the phonons, so the splitting of longitudinal from transverse optical modes is missing at Γ and rough near it.

## Optical properties of ZnCr2CuI2Br8 in polymorph F3

Values are weighted means over 3 orderings of this polymorph, ordering F3-15 (P1) (46%), ordering F3-262 (P1) (31%) and ordering F3-566 (P1) (15%), which together stand for 92% of its weight at 300 K. Each one's share includes the orderings that it stands for, which have no DFT of their own.

### Ordering F3-15 (P1)

#### Set-up

The cell has 42 atoms, and these vectors in Å, which fix the axes x, y and z and all fractional coordinates: a₁ = (9.8152, 0.0015, -0.0136); a₂ = (-4.5232, 10.9060, 0.0550); a₃ = (-1.7194, -4.5239, 10.7628). The ground state is that of r²SCAN+rVV10 in VASP, at 600 eV on a 2×2×2 mesh, with 363 valence electrons. A Hubbard U − J of 2.2 eV on the d shell of Cr is added, as calculated in VASP for this composition, chosen within the range tried to match HSE06's moment, and the structure is kept as it was relaxed, without a U and with the relaxation's own spins. The spins are parallel, as in the relaxation, which need not be the lowest order.

```
       N       E                     dE             d eps       ncg     rms          rms(c)
DAV:   1     0.616025852553E+04    0.61603E+04   -0.14141E+05  8595   0.196E+03
DAV:   2     0.986291541242E+03   -0.51740E+04   -0.48653E+04 11025   0.827E+02
DAV:   3    -0.431750634213E+03   -0.14180E+04   -0.13244E+04 12885   0.437E+02
DAV:   4    -0.710882917420E+03   -0.27913E+03   -0.26742E+03 15360   0.268E+02
DAV:   5    -0.749778665326E+03   -0.38896E+02   -0.37701E+02 15360   0.134E+02
DAV:   6    -0.755441592439E+03   -0.56629E+01   -0.55065E+01 15360   0.550E+01    0.516E+01
DAV:   7    -0.635117324152E+03    0.12032E+03   -0.13566E+02 14355   0.102E+02    0.254E+01
DAV:   8    -0.640015433100E+03   -0.48981E+01   -0.21957E+01 15090   0.322E+01    0.232E+01
DAV:   9    -0.641575169720E+03   -0.15597E+01   -0.50524E+00 15300   0.150E+01    0.172E+01
DAV:  10    -0.642189739921E+03   -0.61457E+00   -0.25220E+00 14655   0.137E+01    0.843E+00
DAV:  11    -0.642420494681E+03   -0.23075E+00   -0.18112E+00 15225   0.761E+00    0.344E+00
DAV:  12    -0.642581595375E+03   -0.16110E+00   -0.28853E-01 13500   0.590E+00    0.173E+00
DAV:  13    -0.642587435496E+03   -0.58401E-02   -0.62078E-02 15255   0.173E+00    0.135E+00
DAV:  14    -0.642589468790E+03   -0.20333E-02   -0.29858E-02 14970   0.115E+00    0.506E-01
DAV:  15    -0.642589324026E+03    0.14476E-03   -0.75657E-03 15105   0.678E-01    0.271E-01
DAV:  16    -0.642590032323E+03   -0.70830E-03   -0.33387E-03 15180   0.346E-01    0.998E-02
DAV:  17    -0.642589949530E+03    0.82793E-04   -0.45694E-04 13500   0.180E-01    0.795E-02
DAV:  18    -0.642589943762E+03    0.57681E-05   -0.23444E-04 13410   0.695E-02    0.559E-02
DAV:  19    -0.642589921420E+03    0.22342E-04   -0.49756E-05  8535   0.894E-02    0.218E-02
DAV:  20    -0.642589908557E+03    0.12863E-04   -0.19096E-05  6990   0.437E-02    0.175E-02
DAV:  21    -0.642589901472E+03    0.70850E-05   -0.14406E-05  6435   0.442E-02
   1 F= -.64258990E+03 E0= -.64258990E+03  d E =-.116346E-13  mag=    20.9997
```

Its density was then held while many empty bands were found on other meshes. ε₂ is the sum of the squared dipoles of all the vertical transitions at each energy, broadened by Gaussians of 0.1 eV, since tetrahedra need too much memory in so large a cell. This treats electrons and holes as independent, so it has no excitons, no local fields and no transitions that need a phonon. These are the optical run's main settings.

```
ENCUT = 600
NBANDS = 512
ISMEAR = 0
SIGMA = 0.1
ISPIN = 2
LDAU = True
LDAUL = 2 -1 -1 -1 -1
LDAUU = 2.2 0.0 0.0 0.0 0.0
METAGGA = R2SCAN
LUSE_VDW = True
BPARAM = 11.95
CPARAM = 0.0093
ICHARG = 11
LOPTICS = True
OMEGAMAX = 120
NEDOS = 12001
CSHIFT = 1e-06
```

#### Convergence

On the 2×1×1 mesh VASP's real part begins with the static tensor:

```
  frequency dependent      REAL DIELECTRIC FUNCTION (independent particle, no local field effects) density-density
     E(ev)        X           Y           Z
    0.000000    6.581751    5.513689    6.031803
```

On the 3×2×2 mesh VASP's real part begins with the static tensor:

```
  frequency dependent      REAL DIELECTRIC FUNCTION (independent particle, no local field effects) density-density
     E(ev)        X           Y           Z
    0.000000    6.527281    5.552703    5.990454
```

| Mesh | Distinct points | Bands | Complete to (eV) | Least direct gap (eV) | ε₁(0) along x | Along y | Along z | Mean |
| --- | --- | --- | --- | --- | --- | --- | --- | --- |
| 2×1×1 | 2 | 540 | 24.75 | 0.500 | 6.558 | 5.509 | 6.006 | 6.025 |
| 3×2×2 | 8 | 540 | 24.45 | 0.523 | 6.504 | 5.548 | 5.965 | 6.006 |

A run is complete up to its top band's lowest level, measured from the valence top. VASP rounds the number of bands up to suit its processors, so two meshes can have unlike numbers. The finer mesh is the one used from here on. As a check, the static limit was also summed directly from the dipoles at the mesh's points, as ε = 1 + (8π e²/V) Σ w r²/ΔE, where r² is the squared dipole as a mean over x, y and z, with e² = 14.400 eV Å, V = 1154.08 Å³ and w each point's weight with its spins. That gives 6.006, against 6.023 from VASP. Up to 22 eV, where both runs are complete, this sum is 5.983 on the coarser mesh and 5.965 on the finer. The table shows how this sum and the oscillator strengths build up with the transitions' energy.

| Up to (eV) | ε₁(0) so far | Electrons' worth of strength |
| --- | --- | --- |
| 1 | 1.318 | 0.16 |
| 2 | 1.844 | 1.25 |
| 3 | 2.442 | 4.33 |
| 4 | 2.913 | 9.22 |
| 5 | 3.353 | 16.65 |
| 6 | 3.716 | 25.82 |
| 7 | 4.031 | 37.01 |
| 8 | 4.368 | 52.87 |
| 10 | 5.012 | 96.37 |
| 12 | 5.480 | 143.28 |
| 14 | 5.732 | 178.33 |
| 16 | 5.842 | 198.74 |
| 18 | 5.902 | 213.07 |
| 20 | 5.942 | 224.96 |
| 22 | 5.965 | 233.68 |
| 24 | 5.981 | 240.58 |
| 26 | 5.991 | 245.70 |
| 28 | 5.996 | 248.46 |
| 30 | 5.997 | 249.24 |
| all | 6.006 | 266.31 |

A complete set of bands would give about the cell's 363 electrons, so 97 are missing, all in transitions above 24.45 eV. One electron's strength at the energy ΔE adds (4π e² ħ²/mV)/ΔE² = 1.19 eV²/ΔE² to the static permittivity. So the permittivity here is too low, by at most 97 × 1.19/24.45² = 0.19, and by less as far as those transitions lie higher.

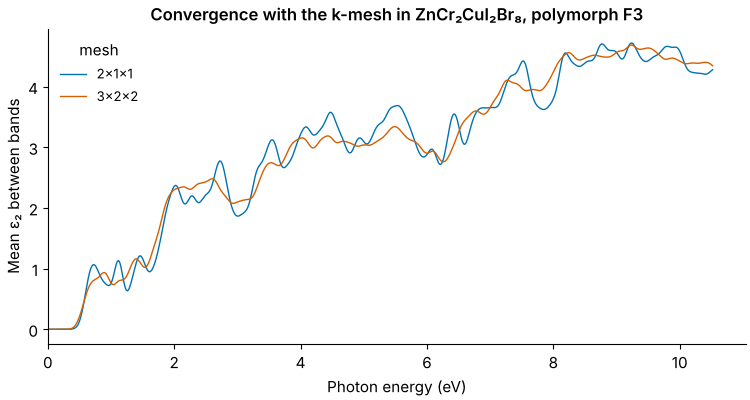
Ordering F3-15 (P1). The mean ε₂ of transitions between bands on each k-mesh, as calculated, with no shift and no further smoothing.

#### The gap

The band edges were sought on the finer mesh and in a further run at the held density, at Γ and at the points where the band edges lay without a U. These are VASP's levels in eV round the gap, where the edges and the least direct gap lie.

```
 spin component 1
 k-point     8 :       0.3333    0.5000    0.5000
  band No.  band energies     occupation
    191       1.6607      1.00000
    192       1.8215      0.99831
    193       3.2953      0.00000
    194       3.3649      0.00000
 spin component 2
 k-point     2 :      -0.3333    0.3333    0.5000
  band No.  band energies     occupation
    170       1.6374      1.00000
    171       1.7111      1.00000
    172       2.2367      0.00000
    173       2.3682      0.00000
 spin component 2
 k-point     1 :       0.3333    0.0000    0.0000
  band No.  band energies     occupation
    170       1.6063      1.00000
    171       1.7311      1.00000
    172       2.2541      0.00000
    173       2.3593      0.00000
```

So r²SCAN+rVV10+U has the valence top at (0.333, 0.5, 0.5), spin 1 and the conduction bottom at (-0.333, 0.333, 0.5), spin 2, and its gap is 2.2367 − 1.8215 = 0.415 eV. The least direct gap is 0.523 eV, at (0.333, 0, 0), spin 2.

A semilocal functional tends to make gaps too narrow, so the levels were calculated again in the hybrid HSE06, with no U. A gap needs fewer k-points than a spectrum does. It was run at 500 eV on a 2×2×1 mesh, with the points where the band edges lay without a U added at no weight where the mesh lacks them. r²SCAN+U was run first with the same settings and no rVV10, to give the starting orbitals and a gap to compare with.

```
 spin component 1
 k-point     1 :       0.0000    0.0000    0.0000
  band No.  band energies     occupation
    191       1.6869      1.00000
    192       1.8155      1.00000
    193       3.3264      0.00000
    194       3.3481      0.00000
 k-point     2 :       0.5000    0.0000    0.0000
  band No.  band energies     occupation
    191       1.6792      1.00000
    192       1.8133      1.00000
    193       3.3806      0.00000
    194       3.4009      0.00000
 k-point     3 :       0.0000    0.5000    0.0000
  band No.  band energies     occupation
    191       1.6860      1.00000
    192       1.7642      1.00000
    193       3.3826      0.00000
    194       3.4209      0.00000
 k-point     4 :       0.5000    0.5000    0.0000
  band No.  band energies     occupation
    191       1.6518      1.00000
    192       1.7495      1.00000
    193       3.3351      0.00000
    194       3.3559      0.00000
 k-point     5 :      -0.3333    0.3333    0.5000
  band No.  band energies     occupation
    191       1.6617      1.00000
    192       1.8249      1.00000
    193       3.2880      0.00000
    194       3.3795      0.00000
 spin component 2
 k-point     1 :       0.0000    0.0000    0.0000
  band No.  band energies     occupation
    170       1.6036      1.00000
    171       1.6655      1.00000
    172       2.2693      0.00000
    173       2.4364      0.00000
 k-point     2 :       0.5000    0.0000    0.0000
  band No.  band energies     occupation
    170       1.6241      1.00000
    171       1.7548      1.00000
    172       2.2625      0.00000
    173       2.3542      0.00000
 k-point     3 :       0.0000    0.5000    0.0000
  band No.  band energies     occupation
    170       1.6495      1.00000
    171       1.6683      1.00000
    172       2.2732      0.00000
    173       2.4245      0.00000
 k-point     4 :       0.5000    0.5000    0.0000
  band No.  band energies     occupation
    170       1.6086      1.00000
    171       1.7072      1.00000
    172       2.2900      0.00000
    173       2.3649      0.00000
 k-point     5 :      -0.3333    0.3333    0.5000
  band No.  band energies     occupation
    170       1.6458      1.00000
    171       1.7197      1.00000
    172       2.2513      0.00000
    173       2.3793      0.00000
```

Its gap is 2.2513 − 1.8249 = 0.426 eV, and its least direct gap among these few points 0.508 eV. The hybrid then took these settings and cycles.

```
ENCUT = 500
NBANDS = 208
ISPIN = 2
GGA = PE
LHFCALC = True
HFSCREEN = 0.20787
PRECFOCK = Fast
```

```
       N       E                     dE             d eps       ncg     rms          rms(c)
DAV:   1    -0.200205940717E+03   -0.20021E+03   -0.51812E+00  7488   0.319E+01    0.153E+00
DAV:   2    -0.200454359445E+03   -0.24842E+00   -0.22657E+00  8016   0.821E+00    0.143E+00
DAV:   3    -0.200459701744E+03   -0.53423E-02   -0.12111E-01  7920   0.289E+00    0.135E+00
DAV:   4    -0.200455887927E+03    0.38138E-02   -0.33964E-02  7584   0.130E+00    0.921E-01
DAV:   5    -0.200453704164E+03    0.21838E-02   -0.15410E-02  7280   0.967E-01    0.623E-01
DAV:   6    -0.200452357434E+03    0.13467E-02   -0.89726E-03  5696   0.826E-01    0.448E-01
DAV:   7    -0.200451981089E+03    0.37634E-03   -0.44607E-03  4160   0.504E-01    0.329E-01
DAV:   8    -0.200451822180E+03    0.15891E-03   -0.19325E-03  3024   0.416E-01
   1 F= -.20045182E+03 E0= -.20045182E+03  d E =-.997280E-42  mag=    21.0000
```

These are its levels at every point that was run.

```
 spin component 1
 k-point     1 :       0.0000    0.0000    0.0000
  band No.  band energies     occupation
    191       1.2215      1.00000
    192       1.3538      1.00000
    193       3.5457      0.00000
    194       3.5768      0.00000
 k-point     2 :       0.5000    0.0000    0.0000
  band No.  band energies     occupation
    191       1.2286      1.00000
    192       1.3478      1.00000
    193       3.6132      0.00000
    194       3.6378      0.00000
 k-point     3 :       0.0000    0.5000    0.0000
  band No.  band energies     occupation
    191       1.2283      1.00000
    192       1.2820      1.00000
    193       3.6162      0.00000
    194       3.6546      0.00000
 k-point     4 :       0.5000    0.5000    0.0000
  band No.  band energies     occupation
    191       1.2101      1.00000
    192       1.2720      1.00000
    193       3.5604      0.00000
    194       3.5852      0.00000
 k-point     5 :      -0.3333    0.3333    0.5000
  band No.  band energies     occupation
    191       1.2089      1.00000
    192       1.3654      1.00000
    193       3.4981      0.00000
    194       3.6151      0.00000
 spin component 2
 k-point     1 :       0.0000    0.0000    0.0000
  band No.  band energies     occupation
    170       1.1584      1.00000
    171       1.2328      1.00000
    172       2.6369      0.00000
    173       2.8190      0.00000
 k-point     2 :       0.5000    0.0000    0.0000
  band No.  band energies     occupation
    170       1.1577      1.00000
    171       1.2375      1.00000
    172       2.6274      0.00000
    173       2.7398      0.00000
 k-point     3 :       0.0000    0.5000    0.0000
  band No.  band energies     occupation
    170       1.1612      1.00000
    171       1.2266      1.00000
    172       2.6399      0.00000
    173       2.8096      0.00000
 k-point     4 :       0.5000    0.5000    0.0000
  band No.  band energies     occupation
    170       1.1518      1.00000
    171       1.2257      1.00000
    172       2.6522      0.00000
    173       2.7495      0.00000
 k-point     5 :      -0.3333    0.3333    0.5000
  band No.  band energies     occupation
    170       1.1636      1.00000
    171       1.2351      1.00000
    172       2.6148      0.00000
    173       2.7598      0.00000
```

The valence top lies at (-0.333, 0.333, 0.5) in spin 1 and the conduction bottom at (-0.333, 0.333, 0.5) in spin 2, so the gap is 2.6148 − 1.3654 = 1.249 eV. Among these points the least direct gap is 1.380 eV, at (-0.333, 0.333, 0.5). At the same settings the hybrid thus changes the gap by +0.823 eV. Those settings, with no rVV10, a lower cutoff and fewer points, take the gap from r²SCAN+rVV10+U's 0.415 to 0.426 eV, which no error bar here covers. Against the gap of the spectrum's own bands, HSE06's lies 1.2494 − 0.4152 = 0.8342 eV higher. Moving all their empty levels up by that puts their least direct gap at 0.523 + 0.834 = 1.36 eV.

These are the gaps within each spin, from the levels of those two runs.

| Spin | r²SCAN+U (eV) | HSE06 (eV) | Change |
| --- | --- | --- | --- |
| 1 | 1.463 | 2.133 | +0.670 |
| 2 | 0.496 | 1.377 | +0.881 |

For an error bar both were run again on a 1×1×1 mesh. First r²SCAN+U, then HSE06:

```
 spin component 1
 k-point     2 :      -0.3333    0.3333    0.5000
  band No.  band energies     occupation
    191       1.6694      1.00000
    192       1.8268      1.00000
    193       3.2921      0.00000
    194       3.3798      0.00000
 spin component 2
 k-point     2 :      -0.3333    0.3333    0.5000
  band No.  band energies     occupation
    170       1.6495      1.00000
    171       1.7269      1.00000
    172       2.2554      0.00000
    173       2.3811      0.00000
```

```
 spin component 1
 k-point     2 :      -0.3333    0.3333    0.5000
  band No.  band energies     occupation
    191       1.2135      1.00000
    192       1.3645      1.00000
    193       3.5057      0.00000
    194       3.6135      0.00000
 spin component 2
 k-point     2 :      -0.3333    0.3333    0.5000
  band No.  band energies     occupation
    170       1.1665      1.00000
    171       1.2420      1.00000
    172       2.6131      0.00000
    173       2.7575      0.00000
```

Here the gaps are 2.2554 − 1.8268 = 0.429 eV and 2.6131 − 1.3645 = 1.249 eV, so the hybrid's change is +0.820 eV. HSE06's gaps on the two meshes differ by |1.2494 − 1.2486| = 0.0008 eV.

Heavy atoms' orbitals make up part of the band edges, so r²SCAN+U was also run with spinors and spin–orbit coupling, self-consistently on a 2×1×1 mesh with the points where the band edges lay without a U added, and with the spins along z. These are the edges without the coupling, and then with it, where each level holds one electron.

```
 spin component 1
 k-point     3 :      -0.3333    0.3333    0.5000
  band No.  band energies     occupation
    191       1.6620      1.00000
    192       1.8266      1.00000
    193       3.2895      0.00000
    194       3.3817      0.00000
 spin component 2
 k-point     3 :      -0.3333    0.3333    0.5000
  band No.  band energies     occupation
    170       1.6461      1.00000
    171       1.7203      1.00000
    172       2.2512      0.00000
    173       2.3793      0.00000
```

```
 k-point     1 :       0.0000    0.0000    0.0000
  band No.  band energies     occupation
    360       1.7224      1.00000
    361       1.7657      1.00000
    362       2.0565      1.00000
    363       2.0948      0.99876
    364       2.2234      0.00122
    365       2.2732      0.00000
    366       2.4347      0.00000
    367       3.3419      0.00000
```

The gap goes from 2.2512 − 1.8266 = 0.425 eV to 2.2234 − 2.0948 = 0.129 eV, a change of -0.296 eV. Added to HSE06's gap, that gives 0.95 eV. The spectrum below leaves the coupling out.

#### Which transitions are allowed

A transition's oscillator strength along an axis is f = ΔE |r|² / (ħ²/2m), with r the dipole between its two states, read from VASP's file WAVEDER. It is added up over degenerate levels, for one spin. ħ²/2m is 3.810 eV Å². Here and below, physical constants are CODATA's. V1 is the highest filled band and C1 the lowest empty one. Here a transition counts as allowed if f reaches 0.05 along some axis, as forbidden if it stays under 0.001, and as weak in between. These are the lowest at the points of the further run, among those from at most the 11 highest filled bands to at most the 7 lowest empty ones, with r²SCAN+rVV10+U's own energies.

At (0.333, 0, 0):

| ΔE (eV) | Spin | From | To | r² along x, y, z (Å²) | f along x | f along y | f along z | Kind |
| --- | --- | --- | --- | --- | --- | --- | --- | --- |
| 0.523 | 2 | V1 (I p 38%, Cu d 33% and Br p 27%) | C1 (Cu d 54%, I p 23% and Br p 19%) | 0.0006, 0.0433, 0.0371 | 0.0001 | 0.0060 | 0.0051 | weak |
| 0.628 | 2 | V1 (I p 38%, Cu d 33% and Br p 27%) | C2 (Cu d 52%, I p 24% and Br p 20%) | 0.0535, 0.0572, 0.1735 | 0.0088 | 0.0094 | 0.0286 | weak |
| 0.648 | 2 | V2 (I p 46%, Br p 27% and Cu d 24%) | C1 (Cu d 54%, I p 23% and Br p 19%) | 0.0805, 0.0215, 0.0402 | 0.0137 | 0.0037 | 0.0068 | weak |
| 0.730 | 2 | V3 (I p 48%, Cu d 27% and Br p 22%) | C1 (Cu d 54%, I p 23% and Br p 19%) | 0.1812, 0.0026, 0.4433 | 0.0347 | 0.0005 | 0.0849 | allowed |
| 0.753 | 2 | V2 (I p 46%, Br p 27% and Cu d 24%) | C2 (Cu d 52%, I p 24% and Br p 20%) | 0.0069, 0.0059, 0.0084 | 0.0014 | 0.0012 | 0.0017 | weak |
| 0.797 | 2 | V1 (I p 38%, Cu d 33% and Br p 27%) | C3 (Cu d 48%, I p 34% and Br p 15%) | 0.0452, 0.0168, 0.0003 | 0.0095 | 0.0035 | 0.0001 | weak |
| 0.810 | 2 | V4 (I p 37%, Cu d 32% and Br p 28%) | C1 (Cu d 54%, I p 23% and Br p 19%) | 0.0231, 0.0088, 0.0960 | 0.0049 | 0.0019 | 0.0204 | weak |
| 0.835 | 2 | V3 (I p 48%, Cu d 27% and Br p 22%) | C2 (Cu d 52%, I p 24% and Br p 20%) | 0.3055, 0.0160, 0.0889 | 0.0669 | 0.0035 | 0.0195 | allowed |
| 0.915 | 2 | V4 (I p 37%, Cu d 32% and Br p 28%) | C2 (Cu d 52%, I p 24% and Br p 20%) | 0.1590, 0.0151, 0.1029 | 0.0382 | 0.0036 | 0.0247 | weak |
| 0.922 | 2 | V2 (I p 46%, Br p 27% and Cu d 24%) | C3 (Cu d 48%, I p 34% and Br p 15%) | 0.0072, 0.0051, 0.0025 | 0.0017 | 0.0012 | 0.0006 | weak |
| 0.924 | 2 | V5 (I p 35%, Br p 34% and Cu d 28%) | C1 (Cu d 54%, I p 23% and Br p 19%) | 0.0049, 0.0242, 0.0618 | 0.0012 | 0.0059 | 0.0150 | weak |
| 1.004 | 2 | V3 (I p 48%, Cu d 27% and Br p 22%) | C3 (Cu d 48%, I p 34% and Br p 15%) | 0.0133, 0.0146, 0.0546 | 0.0035 | 0.0039 | 0.0144 | weak |

At (-0.333, 0.333, 0.5):

| ΔE (eV) | Spin | From | To | r² along x, y, z (Å²) | f along x | f along y | f along z | Kind |
| --- | --- | --- | --- | --- | --- | --- | --- | --- |
| 0.526 | 2 | V1 (I p 44%, Cu d 31% and Br p 22%) | C1 (Cu d 55%, I p 22% and Br p 19%) | 0.1040, 0.0012, 0.2334 | 0.0143 | 0.0002 | 0.0322 | weak |
| 0.599 | 2 | V2 (I p 48%, Br p 26% and Cu d 23%) | C1 (Cu d 55%, I p 22% and Br p 19%) | 0.0117, 0.0010, 0.0031 | 0.0018 | 0.0002 | 0.0005 | weak |
| 0.657 | 2 | V1 (I p 44%, Cu d 31% and Br p 22%) | C2 (Cu d 52%, I p 25% and Br p 20%) | 0.3160, 0.0046, 0.0594 | 0.0545 | 0.0008 | 0.0103 | allowed |
| 0.731 | 2 | V2 (I p 48%, Br p 26% and Cu d 23%) | C2 (Cu d 52%, I p 25% and Br p 20%) | 0.0441, 0.0107, 0.0613 | 0.0084 | 0.0020 | 0.0118 | weak |
| 0.765 | 2 | V3 (I p 36%, Cu d 34% and Br p 27%) | C1 (Cu d 55%, I p 22% and Br p 19%) | 0.0052, 0.1228, 0.0049 | 0.0010 | 0.0247 | 0.0010 | weak |
| 0.822 | 2 | V1 (I p 44%, Cu d 31% and Br p 22%) | C3 (Cu d 47%, I p 34% and Br p 16%) | 0.0073, 0.0216, 0.1085 | 0.0016 | 0.0047 | 0.0234 | weak |
| 0.844 | 2 | V4 (Br p 34%, I p 34% and Cu d 28%) | C1 (Cu d 55%, I p 22% and Br p 19%) | 0.0950, 0.0301, 0.1820 | 0.0210 | 0.0067 | 0.0403 | weak |
| 0.896 | 2 | V2 (I p 48%, Br p 26% and Cu d 23%) | C3 (Cu d 47%, I p 34% and Br p 16%) | 0.0040, 0.0088, 0.0246 | 0.0009 | 0.0021 | 0.0058 | weak |
| 0.896 | 2 | V3 (I p 36%, Cu d 34% and Br p 27%) | C2 (Cu d 52%, I p 25% and Br p 20%) | 0.1209, 0.0193, 0.1204 | 0.0284 | 0.0046 | 0.0283 | weak |
| 0.897 | 2 | V5 (I p 37%, Cu d 32% and Br p 28%) | C1 (Cu d 55%, I p 22% and Br p 19%) | 0.0210, 0.0111, 0.0713 | 0.0050 | 0.0026 | 0.0168 | weak |
| 0.975 | 2 | V4 (Br p 34%, I p 34% and Cu d 28%) | C2 (Cu d 52%, I p 25% and Br p 20%) | 0.2516, 0.0119, 0.1856 | 0.0644 | 0.0031 | 0.0475 | allowed |
| 1.000 | 2 | V6 (I p 52%, Br p 26% and Cu d 19%) | C1 (Cu d 55%, I p 22% and Br p 19%) | 0.0024, 0.0187, 0.0044 | 0.0006 | 0.0049 | 0.0012 | weak |

At Γ:

| ΔE (eV) | Spin | From | To | r² along x, y, z (Å²) | f along x | f along y | f along z | Kind |
| --- | --- | --- | --- | --- | --- | --- | --- | --- |
| 0.600 | 2 | V1 (I p 50%, Cu d 27% and Br p 19%) | C1 (Cu d 54%, I p 23% and Br p 20%) | 0.1561, 0.0014, 0.0311 | 0.0246 | 0.0002 | 0.0049 | weak |
| 0.662 | 2 | V2 (I p 47%, Cu d 29% and Br p 21%) | C1 (Cu d 54%, I p 23% and Br p 20%) | 0.1257, 0.0033, 0.2981 | 0.0218 | 0.0006 | 0.0518 | allowed |
| 0.683 | 2 | V3 (I p 53%, Br p 27% and Cu d 17%) | C1 (Cu d 54%, I p 23% and Br p 20%) | 0.1392, 0.0820, 0.1270 | 0.0249 | 0.0147 | 0.0228 | weak |
| 0.768 | 2 | V1 (I p 50%, Cu d 27% and Br p 19%) | C2 (Cu d 51%, I p 26% and Br p 20%) | 0.0640, 0.0010, 0.3618 | 0.0129 | 0.0002 | 0.0729 | allowed |
| 0.780 | 2 | V4 (Cu d 42%, Br p 33% and I p 22%) | C1 (Cu d 54%, I p 23% and Br p 20%) | 0.0025, 0.0001, 0.0795 | 0.0005 | 0.0000 | 0.0163 | weak |
| 0.830 | 2 | V2 (I p 47%, Cu d 29% and Br p 21%) | C2 (Cu d 51%, I p 26% and Br p 20%) | 0.0254, 0.0071, 0.0019 | 0.0055 | 0.0015 | 0.0004 | weak |
| 0.851 | 2 | V3 (I p 53%, Br p 27% and Cu d 17%) | C2 (Cu d 51%, I p 26% and Br p 20%) | 0.1157, 0.0082, 0.0126 | 0.0258 | 0.0018 | 0.0028 | weak |
| 0.861 | 2 | V1 (I p 50%, Cu d 27% and Br p 19%) | C3 (Cu d 48%, I p 33% and Br p 15%) | 0.0056, 0.0253, 0.0003 | 0.0013 | 0.0057 | 0.0001 | weak |
| 0.916 | 2 | V5 (I p 46%, Br p 36% and Cu d 15%) | C1 (Cu d 54%, I p 23% and Br p 20%) | 0.0158, 0.0001, 0.0071 | 0.0038 | 0.0000 | 0.0017 | weak |
| 0.924 | 2 | V2 (I p 47%, Cu d 29% and Br p 21%) | C3 (Cu d 48%, I p 33% and Br p 15%) | 0.0101, 0.0466, 0.0298 | 0.0024 | 0.0113 | 0.0072 | weak |
| 0.945 | 2 | V3 (I p 53%, Br p 27% and Cu d 17%) | C3 (Cu d 48%, I p 33% and Br p 15%) | 0.0007, 0.0006, 0.0027 | 0.0002 | 0.0002 | 0.0007 | forbidden |
| 0.948 | 2 | V4 (Cu d 42%, Br p 33% and I p 22%) | C2 (Cu d 51%, I p 26% and Br p 20%) | 0.1813, 0.0024, 0.2562 | 0.0451 | 0.0006 | 0.0637 | allowed |

The lowest transition, at (0.333, 0, 0), goes from I p 38%, Cu d 33% and Br p 27% to Cu d 54%, I p 23% and Br p 19%. It is weak, with f = 0.006 along y. The lowest allowed one at the points listed lies 0.134 eV higher, at (-0.333, 0.333, 0.5).

#### The spectrum

These are rows of VASP's imaginary part, every 0.1 eV and then every 0.5, on the 3×2×2 mesh, from just under the gap, before any shift.

```
  frequency dependent IMAGINARY DIELECTRIC FUNCTION (independent particle, no local field effects) density-density
     E(ev)      X         Y         Z
    0.300000    0.009823    0.002115    0.014505
    0.400000    0.018915    0.013269    0.052158
    0.500000    0.160399    0.081038    0.359829
    0.600000    0.635864    0.155158    0.844269
    0.700000    0.909169    0.284999    1.171002
    0.800000    1.025302    0.379846    1.243973
    0.900000    1.334403    0.321428    1.146835
    1.000000    1.128315    0.307778    0.827498
    1.100000    1.282629    0.378141    0.733296
    1.200000    1.227829    0.444396    0.753117
    1.300000    1.636539    0.530243    0.848106
    1.400000    1.912385    0.580165    0.959527
    1.500000    1.535371    0.503132    1.106732
    1.600000    1.581855    0.520893    1.190355
    1.700000    2.140129    0.676784    1.453324
    1.800000    2.936962    0.781118    1.725402
    1.900000    3.414628    0.972155    2.051144
    2.000000    3.301438    1.302678    2.270339
    2.100000    3.144692    1.714100    2.172372
    2.200000    2.835144    2.040189    2.119404
    2.300000    2.408563    2.442439    2.151524
    2.400000    2.095240    2.998299    2.121373
    2.500000    2.077334    3.333257    1.897977
    2.600000    2.350093    3.153063    1.901178
    2.700000    2.353740    2.747785    1.962491
    2.800000    2.342806    2.410493    1.873705
    2.900000    2.078118    2.277611    1.919253
    3.000000    1.906067    2.355745    2.034259
    3.100000    2.008636    2.324982    2.052437
    3.200000    2.128930    2.199081    2.103607
    3.300000    2.597100    2.188668    2.135274
    3.400000    3.080967    2.297033    2.399471
    3.500000    3.391430    2.377124    2.440092
    3.600000    3.430080    2.419934    2.291461
    3.700000    3.266084    2.554751    2.388085
    3.800000    3.229498    2.809665    2.762550
    3.900000    3.330531    2.989823    2.945527
    4.000000    3.471807    3.184030    2.802303
    4.100000    3.417182    3.393665    2.484042
    4.200000    3.286289    3.452249    2.224032
    4.300000    3.446279    3.635010    2.220682
    4.400000    3.404827    3.886836    2.275213
    4.500000    3.239767    3.831803    2.330228
    4.600000    3.196853    3.572059    2.458512
    4.700000    3.289364    3.390325    2.604139
    4.800000    3.305801    3.213029    2.652698
    4.900000    3.298637    3.011446    2.747840
    5.000000    3.479423    2.871271    2.763758
    5.100000    3.526285    2.715870    2.868715
    5.200000    3.514614    2.763579    2.983581
    5.300000    3.565599    2.811762    3.115869
    5.400000    3.734518    2.758791    3.377449
    5.500000    3.783621    2.676227    3.537298
    5.600000    3.498169    2.691399    3.548066
    5.700000    3.269086    2.645194    3.533618
    5.800000    3.202866    2.591686    3.483349
    5.900000    3.113626    2.544555    3.329022
    6.000000    2.995800    2.527271    3.230623
    6.100000    2.935379    2.567293    3.307814
    6.200000    2.537946    2.724357    3.098155
    6.300000    2.386886    3.118072    2.845893
    6.400000    2.581783    3.431957    2.968892
    6.500000    2.816335    3.923772    3.020002
    6.600000    2.873964    4.287610    3.136081
    6.700000    3.097156    4.294660    3.250984
    6.800000    3.399632    4.170230    3.204569
    6.900000    3.508533    3.904523    3.250171
    7.000000    3.636349    3.904970    3.441396
    7.100000    3.901528    3.796150    3.740357
    7.200000    4.223034    3.713036    4.122349
    7.300000    4.397599    3.632249    4.265037
    7.400000    4.233498    3.676752    4.252710
    7.500000    4.031602    3.799096    4.114172
    7.600000    3.888363    3.952418    3.979344
    7.700000    3.938590    3.962776    3.935792
    7.800000    4.038643    3.894450    3.884326
    7.900000    4.121549    4.046897    3.988384
    8.000000    4.325670    4.223719    4.166217
    8.100000    4.645918    4.246268    4.392162
    8.200000    4.670706    4.371403    4.574086
    8.300000    4.591453    4.392971    4.586848
    8.400000    4.428560    4.372928    4.522386
    8.500000    4.492693    4.424012    4.479955
    8.600000    4.641452    4.358384    4.537729
    8.700000    4.635419    4.279888    4.648157
    8.800000    4.536654    4.321704    4.618201
    8.900000    4.559820    4.299409    4.614122
    9.000000    4.671367    4.340186    4.651213
    9.100000    4.744695    4.335020    4.727629
    9.200000    4.864421    4.402726    4.745761
    9.300000    4.831767    4.438283    4.668374
    9.400000    4.712560    4.481952    4.652106
    9.500000    4.695693    4.577092    4.630421
    9.600000    4.658155    4.577281    4.540412
    9.700000    4.571059    4.472483    4.454666
    9.800000    4.508487    4.366763    4.473215
    9.900000    4.499200    4.342035    4.572938
   10.000000    4.330308    4.338807    4.588602
   10.100000    4.253371    4.311810    4.568222
   10.200000    4.258539    4.348353    4.569851
   10.300000    4.255579    4.322733    4.582178
   10.400000    4.360915    4.185115    4.639456
   10.500000    4.368646    4.083531    4.622807
   11.000000    3.947158    3.930546    4.372337
   11.500000    3.602101    3.697802    3.961435
   12.000000    3.329038    3.287429    3.464137
   12.500000    2.993474    2.967700    3.008091
   13.000000    2.479490    2.513242    2.645598
   13.500000    2.166326    2.228033    2.064311
   14.000000    1.667735    1.749995    1.835403
   14.500000    1.470508    1.520305    1.489275
   15.000000    1.269274    1.300951    1.223360
   15.500000    1.087133    1.146371    1.021522
   16.000000    0.908305    0.956228    0.927254
   16.500000    0.815837    0.927954    0.806835
   17.000000    0.772146    0.798932    0.761708
   17.500000    0.688558    0.748832    0.722559
   18.000000    0.641578    0.713891    0.693307
   18.500000    0.629725    0.691139    0.670556
   19.000000    0.581233    0.613114    0.578794
   19.500000    0.499732    0.574410    0.518071
   20.000000    0.451816    0.474004    0.451095
   20.500000    0.417614    0.446886    0.400683
   21.000000    0.370168    0.392708    0.372049
   21.500000    0.343379    0.392785    0.357586
   22.000000    0.320080    0.352690    0.334849
   22.500000    0.288432    0.325391    0.292236
   23.000000    0.265174    0.294647    0.282446
   23.500000    0.248937    0.273565    0.258065
   24.000000    0.233362    0.234723    0.234871
```

Every transition under 30 eV was moved up by the 0.834 eV that brings the gap to HSE06's, with its dipole kept, and ε₁ was found again. That takes the mean static permittivity from 6.01 to 5.11, with principal values from 4.71 to 5.49.

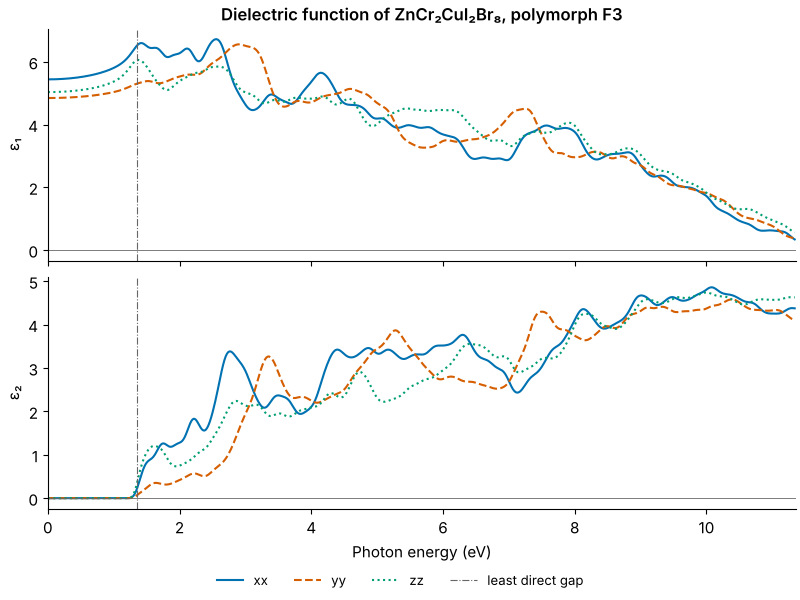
Ordering F3-15 (P1). The real (top) and imaginary (bottom) diagonal parts of the dielectric tensor from independent transitions in r²SCAN+rVV10+U, moved up by 0.83 eV to HSE06's gap, smoothed by 0.05 eV.

The table gives the tensor that results, in the axes above, each value as a mean over 0.02 eV. The complex index is n + ik = √ε, the absorption coefficient is α = 4πk/λ, and the reflectance face on is |(√ε − 1)/(√ε + 1)|². In the table n, k and α are those of the mean of the tensor's diagonal, and R is the mean over its three principal polarisations.

| Energy (eV) | ε₁ xx | ε₁ yy | ε₁ zz | ε₁ xy | ε₁ xz | ε₁ yz | ε₂ xx | ε₂ yy | ε₂ zz | ε₂ xy | ε₂ xz | ε₂ yz | n | k | α (1/µm) | R (%) |
| --- | --- | --- | --- | --- | --- | --- | --- | --- | --- | --- | --- | --- | --- | --- | --- | --- |
| 0.0 | 5.44 | 4.85 | 5.03 | -0.18 | -0.04 | -0.16 | 0.00 | 0.00 | 0.00 | 0.00 | 0.00 | 0.00 | 2.260 | 0.000 | 0.00 | 14.9 |
| 0.4 | 5.49 | 4.87 | 5.07 | -0.19 | -0.04 | -0.16 | 0.00 | 0.00 | 0.00 | 0.00 | 0.00 | 0.00 | 2.268 | 0.000 | 0.00 | 15.0 |
| 0.5 | 5.51 | 4.89 | 5.10 | -0.19 | -0.04 | -0.16 | 0.00 | 0.00 | 0.00 | 0.00 | 0.00 | 0.00 | 2.273 | 0.000 | 0.00 | 15.1 |
| 0.6 | 5.55 | 4.91 | 5.13 | -0.20 | -0.05 | -0.16 | 0.00 | 0.00 | 0.00 | 0.00 | 0.00 | 0.00 | 2.279 | 0.000 | 0.00 | 15.2 |
| 0.7 | 5.59 | 4.93 | 5.17 | -0.20 | -0.05 | -0.16 | 0.00 | 0.00 | 0.00 | 0.00 | 0.00 | 0.00 | 2.287 | 0.000 | 0.00 | 15.3 |
| 0.8 | 5.65 | 4.96 | 5.22 | -0.21 | -0.06 | -0.16 | 0.00 | 0.00 | 0.00 | 0.00 | 0.00 | 0.00 | 2.296 | 0.000 | 0.00 | 15.4 |
| 0.9 | 5.71 | 4.99 | 5.28 | -0.22 | -0.06 | -0.16 | 0.00 | 0.00 | 0.00 | 0.00 | 0.00 | 0.00 | 2.308 | 0.000 | 0.00 | 15.6 |
| 1.0 | 5.80 | 5.03 | 5.36 | -0.24 | -0.08 | -0.17 | 0.00 | 0.00 | 0.00 | 0.00 | 0.00 | 0.00 | 2.324 | 0.000 | 0.00 | 15.8 |
| 1.1 | 5.92 | 5.09 | 5.48 | -0.25 | -0.10 | -0.17 | 0.00 | 0.00 | 0.00 | 0.00 | 0.00 | 0.00 | 2.344 | 0.000 | 0.00 | 16.1 |
| 1.2 | 6.09 | 5.17 | 5.69 | -0.28 | -0.14 | -0.16 | 0.00 | 0.00 | 0.00 | 0.00 | 0.00 | 0.00 | 2.376 | 0.000 | 0.00 | 16.6 |
| 1.3 | 6.37 | 5.27 | 6.00 | -0.33 | -0.21 | -0.15 | 0.00 | 0.00 | 0.00 | 0.00 | 0.00 | 0.00 | 2.424 | 0.000 | 0.00 | 17.2 |
| 1.4 | 6.65 | 5.33 | 6.09 | -0.37 | -0.29 | -0.19 | 0.45 | 0.13 | 0.70 | -0.04 | -0.21 | 0.04 | 2.456 | 0.087 | 1.24 | 17.7 |
| 1.5 | 6.49 | 5.40 | 5.87 | -0.45 | -0.11 | -0.18 | 0.88 | 0.23 | 1.08 | -0.11 | -0.52 | 0.04 | 2.437 | 0.150 | 2.28 | 17.7 |
| 1.6 | 6.44 | 5.36 | 5.51 | -0.44 | 0.35 | -0.24 | 0.90 | 0.36 | 1.23 | -0.27 | -0.45 | 0.12 | 2.408 | 0.173 | 2.80 | 17.3 |
| 1.7 | 6.42 | 5.30 | 5.26 | -0.31 | 0.45 | -0.38 | 1.26 | 0.34 | 1.18 | -0.35 | -0.04 | 0.05 | 2.387 | 0.193 | 3.33 | 17.0 |
| 1.8 | 6.08 | 5.37 | 5.05 | -0.22 | 0.28 | -0.38 | 1.23 | 0.30 | 0.96 | -0.30 | 0.17 | -0.09 | 2.352 | 0.177 | 3.23 | 16.5 |
| 1.9 | 6.24 | 5.47 | 5.21 | -0.25 | 0.13 | -0.29 | 1.18 | 0.35 | 0.72 | -0.25 | 0.26 | -0.17 | 2.380 | 0.157 | 3.03 | 16.8 |
| 2.0 | 6.23 | 5.53 | 5.39 | -0.32 | -0.15 | -0.21 | 1.27 | 0.42 | 0.74 | -0.29 | 0.27 | -0.16 | 2.397 | 0.169 | 3.43 | 17.1 |
| 2.1 | 6.49 | 5.59 | 5.50 | -0.36 | -0.32 | -0.13 | 1.43 | 0.49 | 0.82 | -0.43 | -0.05 | -0.12 | 2.428 | 0.188 | 4.01 | 17.6 |
| 2.2 | 6.25 | 5.59 | 5.62 | -0.19 | 0.00 | -0.18 | 1.93 | 0.58 | 0.91 | -0.62 | -0.33 | 0.03 | 2.424 | 0.235 | 5.24 | 17.8 |
| 2.3 | 5.92 | 5.58 | 5.66 | 0.04 | 0.25 | -0.34 | 1.66 | 0.54 | 1.08 | -0.52 | -0.04 | -0.01 | 2.402 | 0.227 | 5.30 | 17.4 |
| 2.4 | 6.32 | 5.77 | 5.74 | 0.02 | 0.11 | -0.39 | 1.50 | 0.49 | 1.13 | -0.39 | 0.19 | -0.17 | 2.447 | 0.212 | 5.17 | 18.0 |
| 2.5 | 6.70 | 5.97 | 5.85 | -0.03 | -0.13 | -0.23 | 1.94 | 0.63 | 1.38 | -0.41 | 0.24 | -0.29 | 2.498 | 0.263 | 6.67 | 18.9 |
| 2.6 | 6.75 | 6.09 | 5.85 | -0.02 | -0.32 | -0.13 | 2.63 | 0.75 | 1.60 | -0.52 | 0.06 | -0.16 | 2.518 | 0.330 | 8.70 | 19.5 |
| 2.7 | 6.19 | 6.29 | 5.79 | 0.14 | -0.32 | -0.20 | 3.36 | 0.89 | 1.94 | -0.65 | -0.11 | -0.13 | 2.502 | 0.412 | 11.28 | 19.8 |
| 2.8 | 5.40 | 6.49 | 5.53 | 0.44 | -0.31 | -0.19 | 3.39 | 1.18 | 2.23 | -0.60 | -0.34 | -0.14 | 2.453 | 0.462 | 13.11 | 19.6 |
| 2.9 | 4.98 | 6.58 | 5.14 | 0.60 | -0.07 | -0.20 | 3.16 | 1.58 | 2.23 | -0.34 | -0.45 | -0.11 | 2.408 | 0.483 | 14.20 | 19.1 |
| 3.0 | 4.62 | 6.50 | 5.02 | 0.59 | 0.08 | -0.29 | 2.97 | 1.94 | 2.12 | -0.09 | -0.47 | -0.08 | 2.371 | 0.494 | 15.03 | 18.5 |
| 3.1 | 4.43 | 6.47 | 4.97 | 0.48 | 0.27 | -0.38 | 2.53 | 2.27 | 2.12 | 0.08 | -0.35 | -0.23 | 2.352 | 0.491 | 15.43 | 18.1 |
| 3.2 | 4.52 | 6.34 | 4.77 | 0.39 | 0.26 | -0.25 | 2.20 | 2.79 | 2.18 | 0.20 | -0.24 | -0.38 | 2.339 | 0.511 | 16.56 | 17.9 |
| 3.3 | 4.82 | 5.79 | 4.64 | 0.16 | 0.32 | -0.08 | 2.03 | 3.27 | 1.96 | 0.30 | -0.23 | -0.33 | 2.314 | 0.522 | 17.48 | 17.7 |
| 3.4 | 5.01 | 5.08 | 4.78 | 0.02 | 0.40 | -0.04 | 2.28 | 3.26 | 1.87 | 0.16 | -0.12 | -0.18 | 2.291 | 0.539 | 18.57 | 17.7 |
| 3.5 | 4.82 | 4.63 | 4.77 | 0.01 | 0.36 | -0.16 | 2.39 | 2.90 | 1.98 | 0.10 | 0.01 | -0.12 | 2.243 | 0.540 | 19.16 | 17.0 |
| 3.6 | 4.75 | 4.55 | 4.71 | 0.01 | 0.29 | -0.24 | 2.33 | 2.52 | 1.90 | 0.05 | 0.06 | -0.14 | 2.219 | 0.507 | 18.50 | 16.4 |
| 3.7 | 4.61 | 4.66 | 4.83 | 0.04 | 0.27 | -0.33 | 2.19 | 2.29 | 1.87 | 0.05 | 0.06 | -0.26 | 2.220 | 0.477 | 17.90 | 16.2 |
| 3.8 | 4.82 | 4.77 | 4.87 | 0.04 | 0.26 | -0.21 | 1.91 | 2.33 | 2.01 | 0.11 | 0.08 | -0.39 | 2.244 | 0.464 | 17.88 | 16.4 |
| 3.9 | 5.12 | 4.71 | 4.82 | -0.06 | 0.26 | -0.15 | 1.98 | 2.34 | 2.04 | 0.16 | 0.08 | -0.36 | 2.259 | 0.469 | 18.54 | 16.7 |
| 4.0 | 5.35 | 4.69 | 4.82 | -0.18 | 0.30 | -0.09 | 2.08 | 2.24 | 2.10 | 0.09 | 0.16 | -0.41 | 2.275 | 0.471 | 19.08 | 16.9 |
| 4.1 | 5.66 | 4.82 | 4.85 | -0.23 | 0.23 | -0.02 | 2.39 | 2.18 | 2.10 | 0.00 | 0.26 | -0.36 | 2.311 | 0.482 | 20.02 | 17.4 |
| 4.2 | 5.63 | 4.91 | 4.92 | -0.26 | 0.10 | -0.02 | 2.93 | 2.26 | 2.30 | -0.14 | 0.26 | -0.34 | 2.333 | 0.535 | 22.78 | 18.1 |
| 4.3 | 5.36 | 4.95 | 4.71 | -0.17 | 0.05 | -0.01 | 3.31 | 2.35 | 2.46 | -0.30 | 0.18 | -0.32 | 2.313 | 0.585 | 25.49 | 18.2 |
| 4.4 | 4.92 | 4.98 | 4.61 | 0.01 | 0.11 | -0.01 | 3.46 | 2.41 | 2.33 | -0.32 | 0.10 | -0.34 | 2.280 | 0.600 | 26.77 | 18.0 |
| 4.5 | 4.65 | 5.08 | 4.77 | 0.09 | 0.20 | 0.03 | 3.31 | 2.48 | 2.31 | -0.25 | 0.21 | -0.37 | 2.277 | 0.593 | 27.07 | 18.0 |
| 4.6 | 4.63 | 5.16 | 4.86 | 0.15 | 0.07 | 0.11 | 3.23 | 2.72 | 2.63 | -0.20 | 0.35 | -0.39 | 2.296 | 0.623 | 29.04 | 18.5 |
| 4.7 | 4.62 | 5.07 | 4.55 | 0.13 | -0.09 | 0.24 | 3.28 | 2.95 | 2.94 | -0.14 | 0.26 | -0.32 | 2.280 | 0.670 | 31.93 | 18.7 |
| 4.8 | 4.53 | 5.01 | 4.15 | 0.17 | -0.08 | 0.26 | 3.43 | 3.10 | 2.88 | -0.18 | 0.11 | -0.19 | 2.246 | 0.697 | 33.93 | 18.6 |
| 4.9 | 4.26 | 4.88 | 3.93 | 0.28 | 0.05 | 0.24 | 3.48 | 3.34 | 2.60 | -0.07 | 0.08 | -0.07 | 2.205 | 0.712 | 35.34 | 18.2 |
| 5.0 | 4.17 | 4.67 | 3.99 | 0.22 | 0.06 | 0.14 | 3.30 | 3.44 | 2.28 | 0.08 | 0.19 | 0.02 | 2.180 | 0.690 | 34.94 | 17.6 |
| 5.1 | 4.22 | 4.58 | 4.22 | 0.11 | 0.03 | 0.02 | 3.39 | 3.55 | 2.21 | 0.11 | 0.18 | 0.02 | 2.195 | 0.695 | 35.90 | 17.9 |
| 5.2 | 3.99 | 4.38 | 4.33 | 0.05 | 0.06 | -0.04 | 3.44 | 3.79 | 2.26 | 0.10 | 0.24 | -0.04 | 2.181 | 0.724 | 38.18 | 18.1 |
| 5.3 | 3.88 | 3.90 | 4.41 | 0.01 | -0.03 | -0.04 | 3.29 | 3.91 | 2.31 | 0.10 | 0.34 | -0.08 | 2.147 | 0.739 | 39.70 | 18.0 |
| 5.4 | 3.94 | 3.54 | 4.52 | -0.05 | -0.20 | -0.04 | 3.18 | 3.66 | 2.40 | 0.06 | 0.27 | -0.04 | 2.127 | 0.724 | 39.61 | 17.7 |
| 5.5 | 3.99 | 3.41 | 4.51 | -0.04 | -0.16 | -0.15 | 3.27 | 3.44 | 2.58 | 0.02 | 0.16 | -0.07 | 2.122 | 0.730 | 40.70 | 17.6 |
| 5.6 | 3.92 | 3.30 | 4.47 | -0.06 | -0.17 | -0.15 | 3.33 | 3.28 | 2.62 | 0.03 | 0.20 | -0.17 | 2.105 | 0.731 | 41.48 | 17.4 |
| 5.7 | 3.89 | 3.25 | 4.45 | -0.10 | -0.24 | -0.14 | 3.29 | 3.07 | 2.73 | 0.01 | 0.16 | -0.21 | 2.095 | 0.723 | 41.77 | 17.2 |
| 5.8 | 3.94 | 3.27 | 4.42 | -0.14 | -0.26 | -0.14 | 3.41 | 2.93 | 2.75 | -0.03 | 0.09 | -0.28 | 2.098 | 0.722 | 42.47 | 17.1 |
| 5.9 | 3.78 | 3.33 | 4.47 | -0.16 | -0.26 | -0.05 | 3.53 | 2.75 | 2.82 | -0.12 | -0.01 | -0.34 | 2.094 | 0.724 | 43.32 | 17.1 |
| 6.0 | 3.68 | 3.50 | 4.46 | -0.11 | -0.14 | 0.02 | 3.51 | 2.74 | 2.96 | -0.17 | -0.10 | -0.34 | 2.101 | 0.730 | 44.42 | 17.2 |
| 6.1 | 3.63 | 3.50 | 4.46 | -0.11 | 0.00 | 0.08 | 3.54 | 2.81 | 3.05 | -0.21 | 0.04 | -0.30 | 2.102 | 0.746 | 46.10 | 17.4 |
| 6.2 | 3.58 | 3.44 | 4.45 | -0.07 | -0.14 | 0.10 | 3.65 | 2.78 | 3.27 | -0.33 | 0.16 | -0.29 | 2.102 | 0.769 | 48.32 | 17.7 |
| 6.3 | 3.30 | 3.47 | 4.27 | 0.10 | -0.22 | 0.16 | 3.81 | 2.69 | 3.50 | -0.37 | 0.08 | -0.27 | 2.079 | 0.802 | 51.20 | 18.0 |
| 6.4 | 2.94 | 3.53 | 4.00 | 0.20 | -0.25 | 0.20 | 3.62 | 2.69 | 3.57 | -0.29 | 0.03 | -0.19 | 2.036 | 0.809 | 52.46 | 17.7 |
| 6.5 | 2.89 | 3.53 | 3.82 | 0.22 | -0.30 | 0.17 | 3.32 | 2.67 | 3.54 | -0.24 | -0.04 | -0.10 | 2.009 | 0.790 | 52.05 | 17.1 |
| 6.6 | 2.97 | 3.59 | 3.64 | 0.28 | -0.24 | 0.10 | 3.21 | 2.60 | 3.52 | -0.22 | -0.21 | -0.06 | 2.001 | 0.777 | 51.98 | 16.8 |
| 6.7 | 2.92 | 3.66 | 3.49 | 0.32 | -0.05 | 0.02 | 3.17 | 2.57 | 3.38 | -0.19 | -0.20 | -0.09 | 1.985 | 0.766 | 52.02 | 16.6 |
| 6.8 | 2.91 | 3.80 | 3.48 | 0.42 | 0.00 | 0.03 | 3.01 | 2.51 | 3.23 | -0.15 | -0.07 | -0.14 | 1.984 | 0.735 | 50.66 | 16.2 |
| 6.9 | 2.92 | 4.00 | 3.52 | 0.49 | -0.06 | 0.05 | 2.97 | 2.54 | 3.28 | -0.01 | 0.00 | -0.11 | 2.004 | 0.731 | 51.13 | 16.4 |
| 7.0 | 2.82 | 4.27 | 3.30 | 0.47 | -0.13 | 0.00 | 2.71 | 2.65 | 3.23 | 0.15 | 0.02 | -0.08 | 1.994 | 0.717 | 50.89 | 16.0 |
| 7.1 | 3.16 | 4.46 | 3.36 | 0.40 | -0.22 | -0.07 | 2.40 | 2.99 | 2.90 | 0.25 | -0.02 | -0.14 | 2.030 | 0.680 | 48.95 | 15.8 |
| 7.2 | 3.57 | 4.48 | 3.63 | 0.36 | -0.26 | -0.07 | 2.48 | 3.30 | 2.91 | 0.35 | -0.15 | -0.20 | 2.091 | 0.693 | 50.56 | 16.5 |
| 7.3 | 3.74 | 4.53 | 3.69 | 0.24 | -0.17 | -0.11 | 2.74 | 3.71 | 3.00 | 0.48 | -0.30 | -0.24 | 2.129 | 0.740 | 54.77 | 17.5 |
| 7.4 | 3.78 | 4.16 | 3.79 | 0.00 | -0.02 | -0.10 | 2.86 | 4.25 | 3.09 | 0.50 | -0.27 | -0.40 | 2.132 | 0.797 | 59.74 | 18.3 |
| 7.5 | 3.94 | 3.67 | 3.77 | -0.12 | 0.00 | 0.08 | 3.01 | 4.30 | 3.24 | 0.37 | -0.23 | -0.48 | 2.117 | 0.830 | 63.12 | 18.7 |
| 7.6 | 3.99 | 3.27 | 3.72 | -0.15 | 0.07 | 0.22 | 3.31 | 4.26 | 3.23 | 0.25 | -0.24 | -0.40 | 2.096 | 0.858 | 66.09 | 19.0 |
| 7.7 | 3.86 | 3.07 | 3.83 | -0.08 | 0.12 | 0.23 | 3.49 | 3.96 | 3.21 | 0.23 | -0.14 | -0.32 | 2.078 | 0.855 | 66.75 | 18.7 |
| 7.8 | 3.88 | 3.11 | 3.99 | -0.13 | 0.03 | 0.25 | 3.56 | 3.88 | 3.36 | 0.31 | -0.09 | -0.28 | 2.097 | 0.858 | 67.86 | 19.0 |
| 7.9 | 3.89 | 2.98 | 4.08 | -0.31 | 0.04 | 0.22 | 3.82 | 3.87 | 3.63 | 0.29 | -0.21 | -0.25 | 2.110 | 0.894 | 71.58 | 19.6 |
| 8.0 | 3.80 | 2.96 | 4.01 | -0.42 | 0.18 | 0.26 | 4.10 | 3.74 | 4.00 | 0.06 | -0.14 | -0.32 | 2.112 | 0.934 | 75.75 | 20.1 |
| 8.1 | 3.45 | 2.96 | 3.65 | -0.27 | 0.07 | 0.38 | 4.39 | 3.66 | 4.26 | -0.15 | -0.03 | -0.24 | 2.081 | 0.986 | 80.96 | 20.5 |
| 8.2 | 3.05 | 3.09 | 3.37 | -0.06 | 0.04 | 0.31 | 4.31 | 3.63 | 4.25 | -0.14 | -0.19 | -0.13 | 2.040 | 0.996 | 82.76 | 20.3 |
| 8.3 | 2.87 | 3.14 | 3.11 | 0.00 | 0.22 | 0.28 | 4.10 | 3.75 | 4.18 | 0.03 | -0.18 | -0.22 | 2.010 | 0.998 | 83.97 | 20.1 |
| 8.4 | 2.92 | 3.12 | 3.04 | -0.13 | 0.28 | 0.39 | 3.90 | 3.90 | 4.00 | 0.07 | -0.03 | -0.24 | 1.999 | 0.984 | 83.79 | 19.9 |
| 8.5 | 3.04 | 2.96 | 3.06 | -0.15 | 0.22 | 0.49 | 3.91 | 3.99 | 3.95 | -0.03 | 0.09 | -0.14 | 1.999 | 0.989 | 85.16 | 19.9 |
| 8.6 | 3.07 | 2.91 | 3.07 | -0.08 | 0.11 | 0.51 | 4.01 | 3.90 | 3.89 | -0.04 | 0.10 | 0.00 | 1.997 | 0.985 | 85.88 | 19.8 |
| 8.7 | 3.07 | 3.01 | 3.20 | -0.10 | 0.09 | 0.47 | 4.08 | 3.97 | 3.93 | 0.04 | 0.09 | 0.09 | 2.019 | 0.990 | 87.30 | 20.1 |
| 8.8 | 3.13 | 2.95 | 3.25 | -0.17 | 0.01 | 0.45 | 4.23 | 4.18 | 4.10 | -0.01 | 0.08 | 0.22 | 2.039 | 1.022 | 91.17 | 20.7 |
| 8.9 | 3.06 | 2.77 | 3.22 | -0.19 | 0.02 | 0.25 | 4.55 | 4.25 | 4.32 | -0.07 | -0.02 | 0.33 | 2.040 | 1.072 | 96.71 | 21.5 |
| 9.0 | 2.69 | 2.73 | 3.06 | -0.10 | 0.15 | 0.10 | 4.69 | 4.30 | 4.53 | -0.17 | 0.02 | 0.22 | 2.018 | 1.117 | 101.91 | 22.1 |
| 9.1 | 2.44 | 2.53 | 2.78 | -0.01 | 0.07 | 0.13 | 4.64 | 4.42 | 4.60 | -0.06 | 0.19 | 0.16 | 1.977 | 1.151 | 106.19 | 22.4 |
| 9.2 | 2.32 | 2.40 | 2.60 | -0.12 | -0.12 | 0.09 | 4.46 | 4.36 | 4.55 | 0.00 | 0.11 | 0.21 | 1.939 | 1.149 | 107.14 | 22.1 |
| 9.3 | 2.39 | 2.30 | 2.53 | -0.22 | -0.07 | -0.03 | 4.45 | 4.42 | 4.49 | -0.11 | -0.04 | 0.17 | 1.933 | 1.152 | 108.58 | 22.1 |
| 9.4 | 2.34 | 2.12 | 2.50 | -0.12 | -0.02 | -0.07 | 4.59 | 4.39 | 4.51 | -0.28 | -0.02 | 0.03 | 1.921 | 1.171 | 111.52 | 22.4 |
| 9.5 | 2.12 | 2.06 | 2.43 | 0.04 | -0.06 | 0.04 | 4.66 | 4.29 | 4.61 | -0.27 | -0.04 | -0.03 | 1.901 | 1.188 | 114.40 | 22.6 |
| 9.6 | 2.02 | 2.06 | 2.25 | 0.15 | 0.00 | 0.03 | 4.54 | 4.30 | 4.64 | -0.17 | -0.15 | 0.06 | 1.880 | 1.195 | 116.29 | 22.6 |
| 9.7 | 2.01 | 1.97 | 2.18 | 0.14 | 0.11 | -0.08 | 4.56 | 4.31 | 4.59 | -0.06 | -0.09 | -0.04 | 1.869 | 1.200 | 118.01 | 22.7 |
| 9.8 | 1.98 | 1.94 | 2.10 | 0.14 | 0.09 | 0.01 | 4.63 | 4.32 | 4.65 | -0.01 | -0.05 | -0.16 | 1.866 | 1.215 | 120.70 | 23.0 |
| 9.9 | 1.84 | 1.85 | 2.00 | 0.05 | 0.08 | 0.09 | 4.72 | 4.34 | 4.70 | 0.09 | -0.04 | -0.17 | 1.852 | 1.239 | 124.30 | 23.4 |
| 10.0 | 1.75 | 1.83 | 1.83 | -0.04 | 0.08 | 0.17 | 4.80 | 4.36 | 4.76 | 0.04 | -0.09 | -0.15 | 1.842 | 1.260 | 127.71 | 23.8 |
| 10.1 | 1.46 | 1.72 | 1.65 | -0.04 | 0.19 | 0.16 | 4.89 | 4.45 | 4.69 | 0.01 | -0.09 | -0.10 | 1.811 | 1.291 | 132.14 | 24.3 |
| 10.2 | 1.28 | 1.65 | 1.58 | -0.06 | 0.21 | 0.18 | 4.75 | 4.45 | 4.65 | -0.01 | -0.01 | -0.14 | 1.783 | 1.295 | 133.84 | 24.3 |
| 10.3 | 1.20 | 1.54 | 1.46 | -0.05 | 0.25 | 0.25 | 4.70 | 4.55 | 4.65 | -0.02 | 0.02 | -0.12 | 1.766 | 1.311 | 136.91 | 24.7 |
| 10.4 | 1.06 | 1.33 | 1.33 | -0.08 | 0.28 | 0.30 | 4.68 | 4.60 | 4.57 | -0.05 | 0.17 | -0.08 | 1.735 | 1.330 | 140.21 | 25.1 |
| 10.5 | 0.93 | 1.13 | 1.29 | -0.04 | 0.13 | 0.31 | 4.60 | 4.52 | 4.48 | -0.11 | 0.27 | -0.02 | 1.700 | 1.333 | 141.81 | 25.1 |
| 10.6 | 0.86 | 1.03 | 1.32 | 0.02 | 0.03 | 0.35 | 4.51 | 4.40 | 4.45 | -0.08 | 0.20 | 0.02 | 1.681 | 1.325 | 142.30 | 24.9 |
| 10.7 | 0.76 | 1.00 | 1.28 | -0.01 | 0.03 | 0.35 | 4.52 | 4.34 | 4.54 | -0.05 | 0.15 | 0.13 | 1.673 | 1.336 | 144.85 | 25.2 |
| 10.8 | 0.61 | 0.94 | 1.16 | 0.00 | 0.05 | 0.26 | 4.39 | 4.34 | 4.59 | -0.07 | 0.16 | 0.20 | 1.648 | 1.347 | 147.43 | 25.4 |
| 10.9 | 0.62 | 0.85 | 1.04 | 0.01 | 0.02 | 0.18 | 4.26 | 4.32 | 4.58 | -0.04 | 0.18 | 0.18 | 1.628 | 1.347 | 148.79 | 25.4 |
| 11.0 | 0.63 | 0.78 | 0.95 | 0.00 | 0.00 | 0.16 | 4.26 | 4.33 | 4.57 | -0.02 | 0.20 | 0.13 | 1.619 | 1.354 | 150.97 | 25.5 |
| 11.1 | 0.60 | 0.62 | 0.87 | -0.07 | -0.07 | 0.17 | 4.24 | 4.34 | 4.57 | -0.01 | 0.20 | 0.10 | 1.603 | 1.368 | 153.88 | 25.9 |
| 11.2 | 0.59 | 0.46 | 0.77 | -0.07 | -0.10 | 0.21 | 4.32 | 4.24 | 4.62 | -0.11 | 0.14 | 0.10 | 1.588 | 1.384 | 157.14 | 26.3 |
| 11.3 | 0.39 | 0.39 | 0.60 | 0.00 | -0.10 | 0.23 | 4.40 | 4.12 | 4.63 | -0.09 | 0.11 | 0.16 | 1.560 | 1.406 | 160.98 | 26.9 |
| 11.5 | 0.13 | 0.35 | 0.31 | -0.09 | -0.13 | 0.18 | 4.27 | 3.99 | 4.50 | -0.15 | 0.10 | 0.24 | 1.504 | 1.413 | 164.75 | 27.3 |
| 12.0 | -0.25 | -0.04 | -0.26 | 0.10 | -0.02 | -0.03 | 3.86 | 3.88 | 4.16 | -0.09 | 0.02 | 0.21 | 1.376 | 1.442 | 175.38 | 28.7 |
| 12.5 | -0.51 | -0.39 | -0.64 | 0.07 | -0.07 | -0.09 | 3.50 | 3.52 | 3.88 | -0.08 | 0.06 | 0.17 | 1.256 | 1.446 | 183.24 | 30.0 |
| 13.0 | -0.73 | -0.65 | -1.01 | 0.11 | -0.07 | -0.11 | 3.20 | 3.28 | 3.16 | -0.02 | 0.01 | 0.17 | 1.121 | 1.434 | 188.89 | 31.6 |
| 13.5 | -0.96 | -0.91 | -1.06 | 0.19 | -0.06 | -0.12 | 2.83 | 2.75 | 2.87 | 0.03 | 0.01 | 0.04 | 1.001 | 1.407 | 192.51 | 33.1 |
| 14.0 | -1.07 | -0.93 | -1.22 | 0.07 | -0.07 | -0.02 | 2.38 | 2.44 | 2.44 | 0.06 | -0.06 | -0.03 | 0.886 | 1.363 | 193.39 | 34.6 |
| 14.5 | -1.17 | -1.03 | -1.05 | 0.04 | 0.03 | -0.04 | 2.01 | 2.04 | 1.97 | 0.02 | -0.09 | -0.01 | 0.774 | 1.297 | 190.64 | 35.9 |
| 15.0 | -0.98 | -0.92 | -1.09 | 0.00 | 0.04 | -0.04 | 1.60 | 1.65 | 1.71 | 0.02 | -0.01 | -0.02 | 0.683 | 1.210 | 183.93 | 36.4 |
| 15.5 | -0.85 | -0.80 | -0.95 | 0.01 | 0.00 | 0.03 | 1.45 | 1.42 | 1.37 | -0.01 | 0.02 | -0.07 | 0.628 | 1.123 | 176.47 | 35.8 |
| 16.0 | -0.78 | -0.67 | -0.83 | 0.03 | -0.01 | 0.07 | 1.17 | 1.21 | 1.12 | 0.03 | -0.04 | -0.03 | 0.562 | 1.038 | 168.34 | 36.1 |
| 16.5 | -0.67 | -0.58 | -0.60 | 0.02 | 0.01 | 0.06 | 1.03 | 1.08 | 0.98 | 0.00 | -0.01 | 0.06 | 0.540 | 0.954 | 159.56 | 34.3 |
| 17.0 | -0.53 | -0.41 | -0.50 | 0.02 | 0.00 | 0.03 | 0.88 | 0.97 | 0.89 | 0.04 | 0.00 | 0.03 | 0.525 | 0.868 | 149.53 | 31.9 |
| 17.5 | -0.37 | -0.38 | -0.36 | 0.00 | 0.00 | -0.01 | 0.84 | 0.89 | 0.83 | 0.00 | 0.00 | 0.04 | 0.529 | 0.805 | 142.80 | 29.1 |
| 18.0 | -0.34 | -0.28 | -0.28 | 0.01 | -0.02 | -0.01 | 0.71 | 0.77 | 0.77 | 0.01 | 0.00 | 0.02 | 0.504 | 0.745 | 135.91 | 28.5 |
| 18.5 | -0.24 | -0.20 | -0.22 | 0.01 | 0.01 | 0.00 | 0.67 | 0.72 | 0.71 | 0.02 | 0.00 | 0.03 | 0.508 | 0.690 | 129.40 | 26.2 |
| 19.0 | -0.16 | -0.14 | -0.17 | 0.02 | 0.00 | -0.01 | 0.64 | 0.70 | 0.68 | 0.01 | -0.01 | 0.03 | 0.517 | 0.650 | 125.26 | 24.1 |
| 19.5 | -0.14 | -0.15 | -0.18 | 0.01 | 0.01 | -0.02 | 0.61 | 0.67 | 0.64 | 0.02 | -0.02 | 0.02 | 0.501 | 0.637 | 125.82 | 24.7 |
| 20.0 | -0.12 | -0.10 | -0.12 | 0.02 | 0.00 | -0.04 | 0.55 | 0.60 | 0.57 | 0.02 | 0.00 | 0.01 | 0.484 | 0.590 | 119.54 | 24.1 |
| 20.5 | -0.07 | -0.09 | -0.09 | 0.01 | 0.01 | -0.02 | 0.47 | 0.53 | 0.51 | 0.02 | 0.00 | -0.01 | 0.463 | 0.545 | 113.24 | 24.1 |
| 21.0 | -0.01 | -0.01 | -0.04 | 0.01 | -0.01 | -0.01 | 0.43 | 0.47 | 0.43 | 0.02 | -0.01 | -0.01 | 0.459 | 0.483 | 102.84 | 22.3 |
| 21.5 | 0.02 | 0.02 | 0.03 | 0.00 | 0.01 | 0.00 | 0.39 | 0.43 | 0.39 | 0.02 | -0.01 | -0.01 | 0.463 | 0.436 | 95.06 | 20.6 |
| 22.0 | 0.08 | 0.09 | 0.08 | -0.01 | 0.01 | 0.01 | 0.36 | 0.39 | 0.36 | 0.02 | -0.01 | -0.01 | 0.478 | 0.386 | 86.05 | 18.1 |
| 22.5 | 0.12 | 0.10 | 0.12 | -0.01 | 0.00 | 0.01 | 0.36 | 0.38 | 0.36 | 0.01 | 0.00 | 0.00 | 0.498 | 0.368 | 83.85 | 16.3 |
| 23.0 | 0.13 | 0.13 | 0.13 | 0.00 | 0.00 | 0.01 | 0.31 | 0.34 | 0.32 | 0.01 | 0.00 | 0.01 | 0.493 | 0.331 | 77.21 | 15.7 |
| 23.5 | 0.17 | 0.16 | 0.18 | -0.01 | 0.00 | 0.00 | 0.28 | 0.32 | 0.29 | 0.00 | 0.00 | 0.01 | 0.504 | 0.293 | 69.81 | 14.1 |
| 24.0 | 0.21 | 0.19 | 0.20 | -0.01 | 0.00 | 0.00 | 0.27 | 0.28 | 0.27 | 0.01 | 0.00 | 0.01 | 0.519 | 0.265 | 64.42 | 12.7 |
| 24.5 | 0.23 | 0.21 | 0.22 | 0.00 | 0.00 | -0.01 | 0.24 | 0.26 | 0.25 | 0.00 | 0.01 | 0.01 | 0.527 | 0.239 | 59.26 | 11.7 |
| 25.0 | 0.25 | 0.24 | 0.25 | 0.00 | 0.00 | -0.01 | 0.23 | 0.23 | 0.23 | 0.00 | 0.00 | 0.00 | 0.541 | 0.210 | 53.19 | 10.5 |

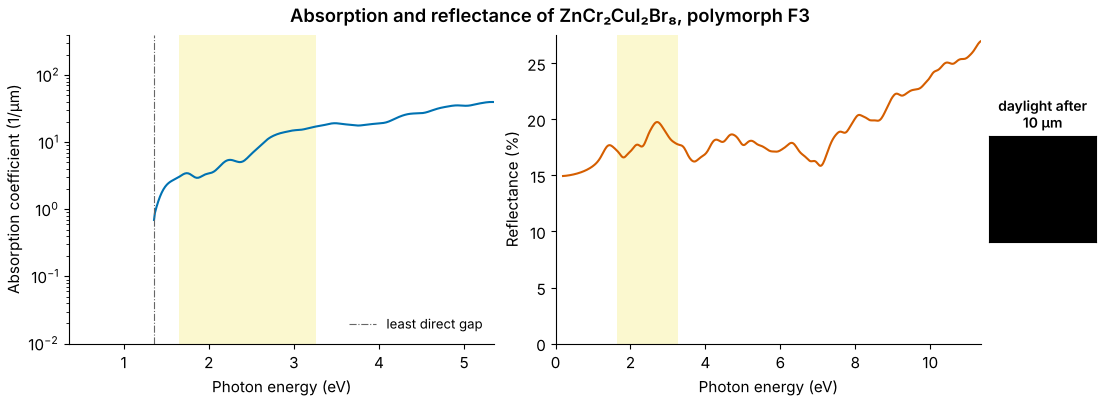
Ordering F3-15 (P1). The absorption coefficient of the mean permittivity (left), and the reflectance face on as a mean over polarisations, smoothed by 0.05 eV (middle), moved up by 0.83 eV to HSE06's gap. Yellow marks the visible range. The square is the colour of daylight after 10 µm of the crystal, with no loss to reflection.

Daylight that has passed 10 µm of the crystal has the CIELAB coordinates L* 0, a* 0, b* 0, which is black. With no shift it has L* 0, a* 0, b* 0, which is black. Daylight and the eye are the CIE's standards, D65 and the observer of 1931.

These are the most prominent peaks of the mean ε₂ between bands below 11 eV, after smoothing by 0.1 eV. The shares are those of the transitions within 0.25 eV of each, by the shells on which they start and end.

| Energy (eV) | ε₂ | Largest shares |
| --- | --- | --- |
| 6.32 | 3.28 | Br p → Cr d 31%, Cu d → Cr d 14% and Br p → Br p 8% |

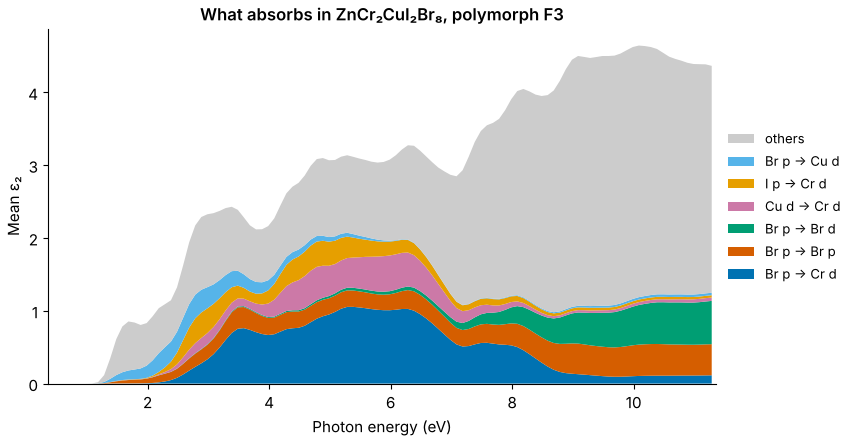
Ordering F3-15 (P1). The mean ε₂, moved up by 0.83 eV to HSE06's gap, smoothed by 0.1 eV and split by the shells on which its transitions start and end. The shares are those at the coarser mesh's points, by the states' weights in the atoms' spheres.

#### Energy loss and films

A fast electron loses energy in proportion to −Im(1/ε), which peaks at a plasmon, where ε₁ passes through zero. A peak at which ε₁ stays far from zero comes from transitions between bands, and the main plasmon can lie above the range shown. Local fields, which are left out, move such peaks, and transitions above 30 eV count here only by their static part. The curve is highest near the end of its range, and isn't reliable there, since local fields can damp such a rise strongly and the calculated bands are running out.

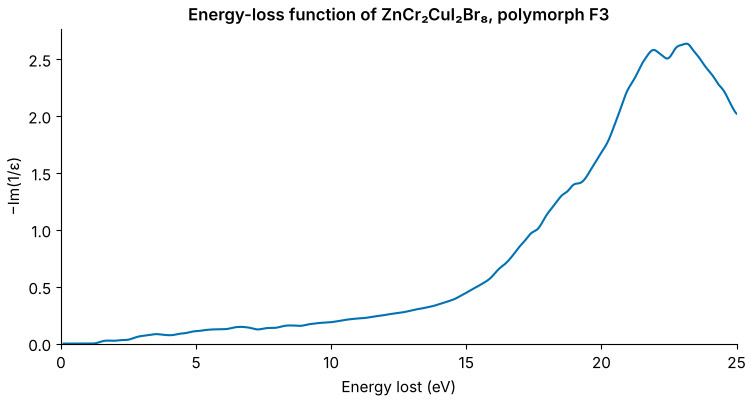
Ordering F3-15 (P1). The loss function of the mean permittivity, as fast electrons would see it at small angles, moved up by 0.83 eV to HSE06's gap, smoothed by 0.1 eV.

| Peak (eV) | −Im(1/ε) | ε₁ there | ε₂ there |
| --- | --- | --- | --- |
| 23.14 | 2.64 | 0.14 | 0.32 |

A free-standing film of thickness d passes the share |(1 − r²) e^(iδ) / (1 − r² e^(2iδ))|² of the light, with r = (√ε − 1)/(√ε + 1) and δ = 2π √ε d/λ. The table gives it in %, for the mean permittivity.

| Wavelength (nm) | 50 nm | 200 nm | 1000 nm |
| --- | --- | --- | --- |
| 193 | 5.8 | 0.0 | 0.0 |
| 248 | 13.8 | 0.1 | 0.0 |
| 355 | 26.9 | 1.6 | 0.0 |
| 405 | 29.5 | 3.3 | 0.0 |
| 486 | 35.8 | 15.4 | 0.0 |
| 589 | 43.3 | 28.1 | 1.2 |
| 656 | 48.4 | 32.1 | 3.5 |
| 1064 | 72.0 | 90.0 | 52.3 |
| 1550 | 85.1 | 55.7 | 98.9 |
| 2500 | 93.8 | 59.0 | 80.3 |

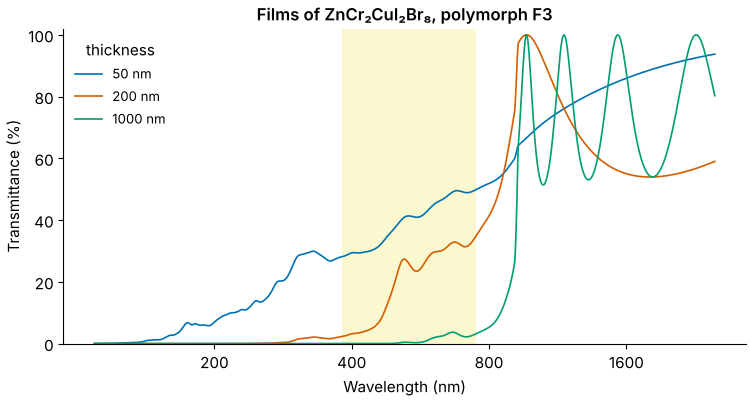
Ordering F3-15 (P1). The transmittance of free-standing films of fine grains, with their interference fringes, moved up by 0.83 eV to HSE06's gap. Yellow marks the visible range.

#### Refractive index

Under the gap the principal indices are the roots of the tensor's eigenvalues, and the birefringence is the greatest less the least. The lattice's part, which lowers the index in the infrared, is left out.

| Wavelength (nm) | Least | Middle | Greatest | Mean | Birefringence |
| --- | --- | --- | --- | --- | --- |
| 1064 | 2.236 | 2.377 | 2.471 | 2.361 | 0.236 |
| 1550 | 2.196 | 2.301 | 2.389 | 2.295 | 0.193 |
| 2500 | 2.180 | 2.275 | 2.359 | 2.271 | 0.179 |
| 5000 | 2.173 | 2.265 | 2.347 | 2.262 | 0.174 |

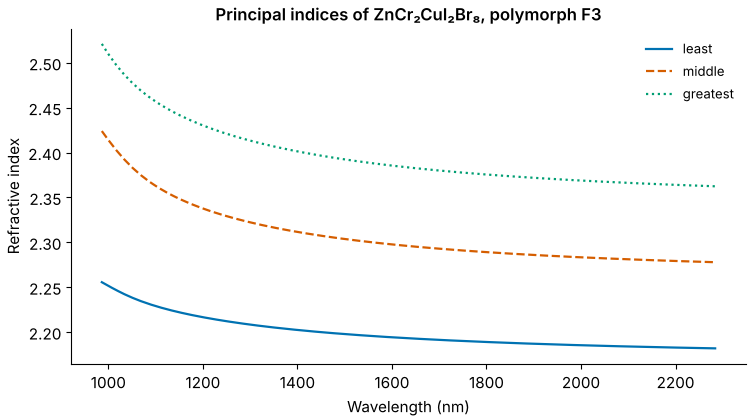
Ordering F3-15 (P1). The three principal refractive indices where the crystal doesn't absorb by direct transitions, moved up by 0.83 eV to HSE06's gap. The lattice's part is left out.

Up to 1.02 eV the mean permittivity fits Sellmeier's form n² = 4.2210 + 0.8856 λ²/(λ² − 0.38189), with λ in µm, and misses by 3.9e-04 as a root mean square. From it come the group index, n − λ dn/dλ, and the dispersion of the group velocity, λ³/(2πc²) d²n/dλ². The lattice's part, which turns the dispersion negative in the infrared, is left out.

| Wavelength (nm) | Index | Group index | Dispersion (fs²/mm) |
| --- | --- | --- | --- |
| 1550 | 2.296 | 2.383 | 884 |
| 2500 | 2.272 | 2.299 | 388 |

#### As a solar absorber

A film of thickness d with a mirror behind it absorbs the share 1 − exp(−2αd) of each energy in the standard spectrum AM1.5G (ASTM G173, 1000 W/m²), which gives its short-circuit current J. Its dark current is taken as the emission of a perfect absorber with its gap of 1.2494 eV, without spin–orbit coupling, at 300 K: J₀ = 2πq (kT)³ (x² + 2x + 2) exp(−x)/(h³c²) = 6.83e-16 mA/cm², with q the electron's charge and x the gap over kT. So a weak edge lowers the current, and isn't allowed to raise the open-circuit voltage, V = kT ln(J/J₀ + 1)/q. The efficiency is the greatest power on the diode's curve, J × V × the fill factor, over the sunlight's. All the sunlight above the gap would give 37.6 mA/cm² and 33.0%, which is Shockley and Queisser's limit. Defects, reflection and transport are left out.

| Thickness (nm) | J (mA/cm²) | Share of the light above the gap (%) | V (V) | Fill factor | Efficiency (%) |
| --- | --- | --- | --- | --- | --- |
| 50 | 12.08 | 32 | 0.967 | 0.879 | 10.3 |
| 100 | 18.68 | 50 | 0.978 | 0.880 | 16.1 |
| 200 | 25.75 | 68 | 0.987 | 0.881 | 22.4 |
| 500 | 32.32 | 86 | 0.993 | 0.881 | 28.3 |
| 1000 | 34.02 | 90 | 0.994 | 0.882 | 29.8 |
| 2000 | 34.37 | 91 | 0.994 | 0.882 | 30.1 |
| 5000 | 34.41 | 91 | 0.994 | 0.882 | 30.1 |

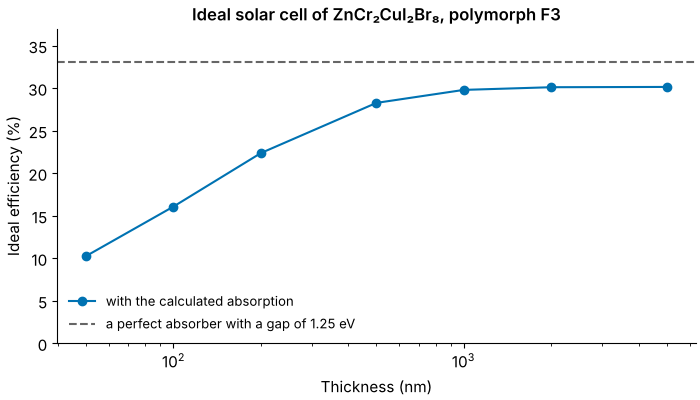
Ordering F3-15 (P1). An ideal solar cell's efficiency against the film's thickness, with two passes of the light and a perfect absorber's dark current.

#### Error bars

Each value was found again from the coarser mesh's spectrum, and with the gap raised by its own error bar. Its error bar is the root of the sum of the two changes' squares. That covers the sampling of the Brillouin zone alone. The last column has each value with r²SCAN+rVV10+U's own gap, and so shows how much it hangs on the functional. Neither covers excitons, local fields or the lattice's motion.

|  | Finer mesh | Coarser mesh | Gap raised by its error bar | ± | With no shift |
| --- | --- | --- | --- | --- | --- |
| Mean electronic permittivity after the shift | 5.106 | 5.122 | 5.105 | 0.016 | 6.006 |
| Least principal permittivity | 4.714 | 4.677 | 4.713 | 0.037 | 5.383 |
| Greatest principal permittivity | 5.490 | 5.504 | 5.489 | 0.014 | 6.591 |
| Mean index at 1064 nm | 2.3613 | 2.3631 | 2.3609 | 0.0019 | – |
| Birefringence at 1064 nm without local fields | 0.2358 | 0.2586 | 0.2356 | 0.0228 | – |
| Energy at which absorption first reaches 1 per µm (eV) | 1.379 | 1.388 | 1.379 | 0.010 | 0.673 |
| Absorption 0.5 eV above the least direct gap (1/µm) | 2.95 | 3.22 | 2.95 | 0.27 | 1.56 |
| Absorption 1 eV above the least direct gap (1/µm) | 5.06 | 5.54 | 5.06 | 0.48 | 3.17 |
| Ideal solar efficiency of a 500 nm film (%) | 28.27 | 28.41 | 28.29 | 0.14 | 8.76 |
| Ideal solar efficiency of a 2 µm film (%) | 30.11 | 30.09 | 30.14 | 0.03 | 10.12 |
| Solar limit of a perfect absorber with the same gap (%) | 33.04 | 33.04 | 33.03 | 0.01 | 10.42 |
| Reflectance at 589 nm (%) | 17.61 | 16.87 | 17.60 | 0.74 | 19.50 |

The error bar of HSE06's gaps is the 0.0008 eV between its two meshes, and covers the mesh alone.

### Ordering F3-262 (P1)

#### Set-up

The cell has 42 atoms, and these vectors in Å, which fix the axes x, y and z and all fractional coordinates: a₁ = (9.8009, -0.0010, 0.0102); a₂ = (-4.5594, 10.8866, -0.0172); a₃ = (-1.6589, -4.4741, 10.8039). The ground state is that of r²SCAN+rVV10 in VASP, at 600 eV on a 2×2×2 mesh, with 363 valence electrons. A Hubbard U − J of 2.2 eV on the d shell of Cr is added, as calculated in VASP for this composition, chosen within the range tried to match HSE06's moment, and the structure is kept as it was relaxed, without a U and with the relaxation's own spins. The spins are parallel, as in the relaxation, which need not be the lowest order.

```
       N       E                     dE             d eps       ncg     rms          rms(c)
DAV:   1     0.619493723013E+04    0.61949E+04   -0.14123E+05  8565   0.196E+03
DAV:   2     0.988881100986E+03   -0.52061E+04   -0.48939E+04 11085   0.828E+02
DAV:   3    -0.433067251199E+03   -0.14219E+04   -0.13282E+04 12885   0.438E+02
DAV:   4    -0.711338448942E+03   -0.27827E+03   -0.26650E+03 15360   0.267E+02
DAV:   5    -0.749744929732E+03   -0.38406E+02   -0.37260E+02 15360   0.134E+02
DAV:   6    -0.755321659306E+03   -0.55767E+01   -0.54223E+01 15360   0.548E+01    0.515E+01
DAV:   7    -0.635126867817E+03    0.12019E+03   -0.13515E+02 14355   0.102E+02    0.258E+01
DAV:   8    -0.639869915148E+03   -0.47430E+01   -0.22069E+01 15120   0.325E+01    0.235E+01
DAV:   9    -0.641417543791E+03   -0.15476E+01   -0.50897E+00 15300   0.151E+01    0.175E+01
DAV:  10    -0.642031105243E+03   -0.61356E+00   -0.25264E+00 14610   0.137E+01    0.838E+00
DAV:  11    -0.642256212891E+03   -0.22511E+00   -0.17987E+00 15195   0.753E+00    0.330E+00
DAV:  12    -0.642421198511E+03   -0.16499E+00   -0.24779E-01 13815   0.552E+00    0.175E+00
DAV:  13    -0.642424711511E+03   -0.35130E-02   -0.55586E-02 15150   0.180E+00    0.140E+00
DAV:  14    -0.642427039547E+03   -0.23280E-02   -0.31675E-02 14865   0.122E+00    0.494E-01
DAV:  15    -0.642427167674E+03   -0.12813E-03   -0.74587E-03 15075   0.701E-01    0.293E-01
DAV:  16    -0.642427839481E+03   -0.67181E-03   -0.33563E-03 15240   0.327E-01    0.990E-02
DAV:  17    -0.642427757132E+03    0.82349E-04   -0.51313E-04 14475   0.180E-01    0.942E-02
DAV:  18    -0.642427753598E+03    0.35337E-05   -0.17601E-04 12375   0.823E-02    0.457E-02
DAV:  19    -0.642427727262E+03    0.26337E-04   -0.32611E-05  7740   0.649E-02    0.179E-02
DAV:  20    -0.642427724301E+03    0.29604E-05   -0.16306E-05  6795   0.404E-02
   1 F= -.64242772E+03 E0= -.64242772E+03  d E =-.236637E-13  mag=    20.9997
```

Its density was then held while many empty bands were found on other meshes. ε₂ is the sum of the squared dipoles of all the vertical transitions at each energy, broadened by Gaussians of 0.1 eV, since tetrahedra need too much memory in so large a cell. This treats electrons and holes as independent, so it has no excitons, no local fields and no transitions that need a phonon. These are the optical run's main settings.

```
ENCUT = 600
NBANDS = 512
ISMEAR = 0
SIGMA = 0.1
ISPIN = 2
LDAU = True
LDAUL = 2 -1 -1 -1 -1
LDAUU = 2.2 0.0 0.0 0.0 0.0
METAGGA = R2SCAN
LUSE_VDW = True
BPARAM = 11.95
CPARAM = 0.0093
ICHARG = 11
LOPTICS = True
OMEGAMAX = 120
NEDOS = 12001
CSHIFT = 1e-06
```

#### Convergence

On the 2×1×1 mesh VASP's real part begins with the static tensor:

```
  frequency dependent      REAL DIELECTRIC FUNCTION (independent particle, no local field effects) density-density
     E(ev)        X           Y           Z
    0.000000    6.405144    5.574818    6.134197
```

On the 3×2×2 mesh VASP's real part begins with the static tensor:

```
  frequency dependent      REAL DIELECTRIC FUNCTION (independent particle, no local field effects) density-density
     E(ev)        X           Y           Z
    0.000000    6.415296    5.589020    6.043758
```

| Mesh | Distinct points | Bands | Complete to (eV) | Least direct gap (eV) | ε₁(0) along x | Along y | Along z | Mean |
| --- | --- | --- | --- | --- | --- | --- | --- | --- |
| 2×1×1 | 2 | 540 | 24.76 | 0.559 | 6.374 | 5.569 | 6.098 | 6.014 |
| 3×2×2 | 8 | 540 | 24.47 | 0.543 | 6.400 | 5.580 | 6.011 | 5.997 |

A run is complete up to its top band's lowest level, measured from the valence top. VASP rounds the number of bands up to suit its processors, so two meshes can have unlike numbers. The finer mesh is the one used from here on. As a check, the static limit was also summed directly from the dipoles at the mesh's points, as ε = 1 + (8π e²/V) Σ w r²/ΔE, where r² is the squared dipole as a mean over x, y and z, with e² = 14.400 eV Å, V = 1152.34 Å³ and w each point's weight with its spins. That gives 5.997, against 6.016 from VASP. Up to 22 eV, where both runs are complete, this sum is 5.972 on the coarser mesh and 5.956 on the finer. The table shows how this sum and the oscillator strengths build up with the transitions' energy.

| Up to (eV) | ε₁(0) so far | Electrons' worth of strength |
| --- | --- | --- |
| 1 | 1.325 | 0.17 |
| 2 | 1.795 | 1.12 |
| 3 | 2.416 | 4.28 |
| 4 | 2.900 | 9.32 |
| 5 | 3.347 | 16.84 |
| 6 | 3.706 | 25.86 |
| 7 | 4.011 | 36.68 |
| 8 | 4.354 | 52.83 |
| 10 | 5.000 | 96.40 |
| 12 | 5.471 | 143.54 |
| 14 | 5.724 | 178.56 |
| 16 | 5.833 | 198.83 |
| 18 | 5.893 | 213.09 |
| 20 | 5.932 | 224.93 |
| 22 | 5.956 | 233.66 |
| 24 | 5.972 | 240.59 |
| 26 | 5.982 | 245.68 |
| 28 | 5.986 | 248.46 |
| 30 | 5.987 | 249.24 |
| all | 5.997 | 266.30 |

A complete set of bands would give about the cell's 363 electrons, so 97 are missing, all in transitions above 24.47 eV. One electron's strength at the energy ΔE adds (4π e² ħ²/mV)/ΔE² = 1.20 eV²/ΔE² to the static permittivity. So the permittivity here is too low, by at most 97 × 1.20/24.47² = 0.19, and by less as far as those transitions lie higher.

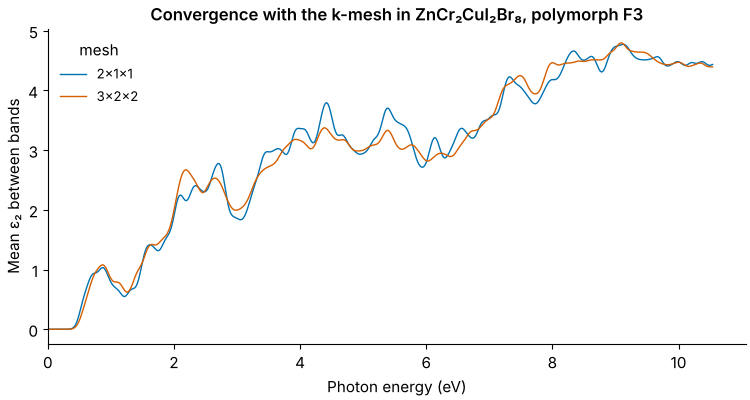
Ordering F3-262 (P1). The mean ε₂ of transitions between bands on each k-mesh, as calculated, with no shift and no further smoothing.

#### The gap

The band edges were sought on the finer mesh and in a further run at the held density, at Γ and at the points where the band edges lay without a U. These are VASP's levels in eV round the gap, where the edges and the least direct gap lie.

```
 spin component 1
 k-point     7 :       0.0000    0.5000    0.5000
  band No.  band energies     occupation
    191       1.6081      1.00000
    192       1.8079      0.99794
    193       3.3071      0.00000
    194       3.4149      0.00000
 spin component 2
 k-point     3 :      -0.3333    0.3333    0.5000
  band No.  band energies     occupation
    170       1.5532      1.00000
    171       1.6633      1.00000
    172       2.2172      0.00000
    173       2.2886      0.00000
 spin component 2
 k-point     1 :       0.3333    0.5000    0.5000
  band No.  band energies     occupation
    170       1.5598      1.00000
    171       1.6786      1.00000
    172       2.2219      0.00000
    173       2.2921      0.00000
```

So r²SCAN+rVV10+U has the valence top at (0, 0.5, 0.5), spin 1 and the conduction bottom at (-0.333, 0.333, 0.5), spin 2, and its gap is 2.2172 − 1.8079 = 0.409 eV. The least direct gap is 0.543 eV, at (0.333, 0.5, 0.5), spin 2.

A semilocal functional tends to make gaps too narrow, so the levels were calculated again in the hybrid HSE06, with no U. A gap needs fewer k-points than a spectrum does. It was run at 500 eV on a 2×2×1 mesh, with the points where the band edges lay without a U added at no weight where the mesh lacks them. r²SCAN+U was run first with the same settings and no rVV10, to give the starting orbitals and a gap to compare with.

```
 spin component 1
 k-point     1 :       0.0000    0.0000    0.0000
  band No.  band energies     occupation
    191       1.6429      1.00000
    192       1.8055      1.00000
    193       3.3316      0.00000
    194       3.3759      0.00000
 k-point     2 :       0.5000    0.0000    0.0000
  band No.  band energies     occupation
    191       1.6155      1.00000
    192       1.8055      1.00000
    193       3.3800      0.00000
    194       3.4160      0.00000
 k-point     3 :       0.0000    0.5000    0.0000
  band No.  band energies     occupation
    191       1.6277      1.00000
    192       1.7864      1.00000
    193       3.3923      0.00000
    194       3.4399      0.00000
 k-point     4 :       0.5000    0.5000    0.0000
  band No.  band energies     occupation
    191       1.5872      1.00000
    192       1.7676      1.00000
    193       3.3287      0.00000
    194       3.3907      0.00000
 k-point     5 :       0.0000    0.3333    0.5000
  band No.  band energies     occupation
    191       1.6023      1.00000
    192       1.8073      1.00000
    193       3.3350      0.00000
    194       3.4069      0.00000
 k-point     6 :      -0.3333    0.3333    0.5000
  band No.  band energies     occupation
    191       1.6044      1.00000
    192       1.7975      1.00000
    193       3.3191      0.00000
    194       3.3693      0.00000
 spin component 2
 k-point     1 :       0.0000    0.0000    0.0000
  band No.  band energies     occupation
    170       1.5646      1.00000
    171       1.6388      1.00000
    172       2.2631      0.00000
    173       2.3419      0.00000
 k-point     2 :       0.5000    0.0000    0.0000
  band No.  band energies     occupation
    170       1.5546      1.00000
    171       1.6779      1.00000
    172       2.2422      0.00000
    173       2.2833      0.00000
 k-point     3 :       0.0000    0.5000    0.0000
  band No.  band energies     occupation
    170       1.5646      1.00000
    171       1.6556      1.00000
    172       2.2704      0.00000
    173       2.3332      0.00000
 k-point     4 :       0.5000    0.5000    0.0000
  band No.  band energies     occupation
    170       1.5623      1.00000
    171       1.6266      1.00000
    172       2.2482      0.00000
    173       2.2880      0.00000
 k-point     5 :       0.0000    0.3333    0.5000
  band No.  band energies     occupation
    170       1.5527      1.00000
    171       1.6613      1.00000
    172       2.2550      0.00000
    173       2.3485      0.00000
 k-point     6 :      -0.3333    0.3333    0.5000
  band No.  band energies     occupation
    170       1.5635      1.00000
    171       1.6714      1.00000
    172       2.2311      0.00000
    173       2.3006      0.00000
```

Its gap is 2.2311 − 1.8073 = 0.424 eV, and its least direct gap among these few points 0.560 eV. The hybrid then took these settings and cycles.

```
ENCUT = 500
NBANDS = 208
ISPIN = 2
GGA = PE
LHFCALC = True
HFSCREEN = 0.20787
PRECFOCK = Fast
```

```
       N       E                     dE             d eps       ncg     rms          rms(c)
DAV:   1    -0.200072965381E+03   -0.20007E+03   -0.51708E+00  8992   0.320E+01    0.156E+00
DAV:   2    -0.200322203141E+03   -0.24924E+00   -0.22759E+00  9600   0.824E+00    0.144E+00
DAV:   3    -0.200330788596E+03   -0.85855E-02   -0.13265E-01  9680   0.299E+00    0.132E+00
DAV:   4    -0.200326396854E+03    0.43917E-02   -0.31786E-02  8928   0.134E+00    0.921E-01
DAV:   5    -0.200323895845E+03    0.25010E-02   -0.16366E-02  8496   0.101E+00    0.628E-01
DAV:   6    -0.200322712300E+03    0.11835E-02   -0.92581E-03  6960   0.750E-01    0.458E-01
DAV:   7    -0.200322264131E+03    0.44817E-03   -0.35149E-03  4800   0.498E-01    0.326E-01
DAV:   8    -0.200322055050E+03    0.20908E-03   -0.16933E-03  3568   0.379E-01
   1 F= -.20032206E+03 E0= -.20032206E+03  d E =-.718018E-34  mag=    21.0000
```

These are its levels at every point that was run.

```
 spin component 1
 k-point     1 :       0.0000    0.0000    0.0000
  band No.  band energies     occupation
    191       1.1960      1.00000
    192       1.3203      1.00000
    193       3.5547      0.00000
    194       3.6064      0.00000
 k-point     2 :       0.5000    0.0000    0.0000
  band No.  band energies     occupation
    191       1.1500      1.00000
    192       1.3202      1.00000
    193       3.6077      0.00000
    194       3.6621      0.00000
 k-point     3 :       0.0000    0.5000    0.0000
  band No.  band energies     occupation
    191       1.1953      1.00000
    192       1.2871      1.00000
    193       3.6262      0.00000
    194       3.6800      0.00000
 k-point     4 :       0.5000    0.5000    0.0000
  band No.  band energies     occupation
    191       1.1271      1.00000
    192       1.2773      1.00000
    193       3.5501      0.00000
    194       3.6245      0.00000
 k-point     5 :       0.0000    0.3333    0.5000
  band No.  band energies     occupation
    191       1.1812      1.00000
    192       1.3220      1.00000
    193       3.5629      0.00000
    194       3.6396      0.00000
 k-point     6 :      -0.3333    0.3333    0.5000
  band No.  band energies     occupation
    191       1.1771      1.00000
    192       1.3130      1.00000
    193       3.5275      0.00000
    194       3.5979      0.00000
 spin component 2
 k-point     1 :       0.0000    0.0000    0.0000
  band No.  band energies     occupation
    170       1.0690      1.00000
    171       1.2163      1.00000
    172       2.6801      0.00000
    173       2.7621      0.00000
 k-point     2 :       0.5000    0.0000    0.0000
  band No.  band energies     occupation
    170       1.0392      1.00000
    171       1.2009      1.00000
    172       2.6515      0.00000
    173       2.7024      0.00000
 k-point     3 :       0.0000    0.5000    0.0000
  band No.  band energies     occupation
    170       1.0124      1.00000
    171       1.2016      1.00000
    172       2.6999      0.00000
    173       2.7427      0.00000
 k-point     4 :       0.5000    0.5000    0.0000
  band No.  band energies     occupation
    170       1.0031      1.00000
    171       1.1927      1.00000
    172       2.6642      0.00000
    173       2.7049      0.00000
 k-point     5 :       0.0000    0.3333    0.5000
  band No.  band energies     occupation
    170       1.0619      1.00000
    171       1.2214      1.00000
    172       2.6817      0.00000
    173       2.7542      0.00000
 k-point     6 :      -0.3333    0.3333    0.5000
  band No.  band energies     occupation
    170       1.0584      1.00000
    171       1.2115      1.00000
    172       2.6387      0.00000
    173       2.7177      0.00000
```

The valence top lies at (0, 0.333, 0.5) in spin 1 and the conduction bottom at (-0.333, 0.333, 0.5) in spin 2, so the gap is 2.6387 − 1.3220 = 1.317 eV. Among these points the least direct gap is 1.427 eV, at (-0.333, 0.333, 0.5). At the same settings the hybrid thus changes the gap by +0.893 eV. Those settings, with no rVV10, a lower cutoff and fewer points, take the gap from r²SCAN+rVV10+U's 0.409 to 0.424 eV, which no error bar here covers. Against the gap of the spectrum's own bands, HSE06's lies 1.3167 − 0.4093 = 0.9074 eV higher. Moving all their empty levels up by that puts their least direct gap at 0.543 + 0.907 = 1.45 eV.

These are the gaps within each spin, from the levels of those two runs.

| Spin | r²SCAN+U (eV) | HSE06 (eV) | Change |
| --- | --- | --- | --- |
| 1 | 1.512 | 2.206 | +0.694 |
| 2 | 0.553 | 1.418 | +0.865 |

So one shift doesn't suit every transition. The table of error bars also has the values with all of them moved by 0.694 eV, which shows what that could do to the permittivity and index, and doesn't apply to the edge.

For an error bar both were run again on a 1×1×1 mesh. First r²SCAN+U, then HSE06:

```
 spin component 1
 k-point     2 :       0.0000    0.3333    0.5000
  band No.  band energies     occupation
    191       1.6037      1.00000
    192       1.8090      1.00000
    193       3.3391      0.00000
    194       3.4096      0.00000
 spin component 2
 k-point     3 :      -0.3333    0.3333    0.5000
  band No.  band energies     occupation
    170       1.5714      1.00000
    171       1.6725      1.00000
    172       2.2346      0.00000
    173       2.3042      0.00000
```

```
 spin component 1
 k-point     2 :       0.0000    0.3333    0.5000
  band No.  band energies     occupation
    191       1.1673      1.00000
    192       1.3147      1.00000
    193       3.5669      0.00000
    194       3.6451      0.00000
 spin component 2
 k-point     3 :      -0.3333    0.3333    0.5000
  band No.  band energies     occupation
    170       1.0618      1.00000
    171       1.2142      1.00000
    172       2.6335      0.00000
    173       2.7130      0.00000
```

Here the gaps are 2.2346 − 1.8090 = 0.426 eV and 2.6335 − 1.3147 = 1.319 eV, so the hybrid's change is +0.893 eV. HSE06's gaps on the two meshes differ by |1.3167 − 1.3188| = 0.0021 eV.

Heavy atoms' orbitals make up part of the band edges, so r²SCAN+U was also run with spinors and spin–orbit coupling, self-consistently on a 2×1×1 mesh with the points where the band edges lay without a U added, and with the spins along z. These are the edges without the coupling, and then with it, where each level holds one electron.

```
 spin component 1
 k-point     3 :       0.0000    0.3333    0.5000
  band No.  band energies     occupation
    191       1.6029      1.00000
    192       1.8073      1.00000
    193       3.3369      0.00000
    194       3.4093      0.00000
 spin component 2
 k-point     4 :      -0.3333    0.3333    0.5000
  band No.  band energies     occupation
    170       1.5639      1.00000
    171       1.6713      1.00000
    172       2.2321      0.00000
    173       2.3013      0.00000
```

```
 k-point     1 :       0.0000    0.0000    0.0000
  band No.  band energies     occupation
    360       1.6222      1.00000
    361       1.7060      1.00000
    362       1.7931      1.00000
    363       1.8327      1.00000
    364       2.3293      0.00000
    365       2.4105      0.00000
    366       2.5479      0.00000
    367       3.3431      0.00000
 k-point     4 :      -0.3333    0.3333    0.5000
  band No.  band energies     occupation
    360       1.6619      1.00000
    361       1.7128      1.00000
    362       1.7370      1.00000
    363       1.7715      1.00000
    364       2.3025      0.00000
    365       2.4050      0.00000
    366       2.5249      0.00000
    367       3.3299      0.00000
```

The gap goes from 2.2321 − 1.8073 = 0.425 eV to 2.3025 − 1.8327 = 0.470 eV, a change of +0.045 eV. Added to HSE06's gap, that gives 1.36 eV. The spectrum below leaves the coupling out.

#### Which transitions are allowed

A transition's oscillator strength along an axis is f = ΔE |r|² / (ħ²/2m), with r the dipole between its two states, read from VASP's file WAVEDER. It is added up over degenerate levels, for one spin. ħ²/2m is 3.810 eV Å². Here and below, physical constants are CODATA's. V1 is the highest filled band and C1 the lowest empty one. Here a transition counts as allowed if f reaches 0.05 along some axis, as forbidden if it stays under 0.001, and as weak in between. These are the lowest at the points of the further run, among those from at most the 11 highest filled bands to at most the 7 lowest empty ones, with r²SCAN+rVV10+U's own energies.

At (0.333, 0.5, 0.5):

| ΔE (eV) | Spin | From | To | r² along x, y, z (Å²) | f along x | f along y | f along z | Kind |
| --- | --- | --- | --- | --- | --- | --- | --- | --- |
| 0.543 | 2 | V1 (I p 40%, Br p 33% and Cu d 25%) | C1 (Cu d 56%, Br p 24% and I p 17%) | 0.1623, 0.0520, 0.1352 | 0.0232 | 0.0074 | 0.0193 | weak |
| 0.613 | 2 | V1 (I p 40%, Br p 33% and Cu d 25%) | C2 (Cu d 54%, Br p 26% and I p 18%) | 0.2209, 0.0013, 0.0441 | 0.0356 | 0.0002 | 0.0071 | weak |
| 0.662 | 2 | V2 (Cu d 34%, Br p 33% and I p 31%) | C1 (Cu d 56%, Br p 24% and I p 17%) | 0.0043, 0.1848, 0.0275 | 0.0008 | 0.0321 | 0.0048 | weak |
| 0.732 | 2 | V2 (Cu d 34%, Br p 33% and I p 31%) | C2 (Cu d 54%, Br p 26% and I p 18%) | 0.3171, 0.0997, 0.0026 | 0.0610 | 0.0192 | 0.0005 | allowed |
| 0.806 | 2 | V3 (I p 48%, Br p 31% and Cu d 18%) | C1 (Cu d 56%, Br p 24% and I p 17%) | 0.0294, 0.1128, 0.0380 | 0.0062 | 0.0239 | 0.0080 | weak |
| 0.839 | 2 | V1 (I p 40%, Br p 33% and Cu d 25%) | C3 (Cu d 48%, I p 34% and Br p 15%) | 0.0419, 0.0630, 0.1582 | 0.0092 | 0.0139 | 0.0348 | weak |
| 0.844 | 2 | V4 (Br p 36%, I p 35% and Cu d 26%) | C1 (Cu d 56%, Br p 24% and I p 17%) | 0.0795, 0.0017, 0.1032 | 0.0176 | 0.0004 | 0.0228 | weak |
| 0.864 | 2 | V5 (Cu d 39%, Br p 39% and I p 18%) | C1 (Cu d 56%, Br p 24% and I p 17%) | 0.0491, 0.0090, 0.0407 | 0.0111 | 0.0020 | 0.0092 | weak |
| 0.876 | 2 | V3 (I p 48%, Br p 31% and Cu d 18%) | C2 (Cu d 54%, Br p 26% and I p 18%) | 0.1871, 0.0860, 0.0151 | 0.0430 | 0.0198 | 0.0035 | weak |
| 0.914 | 2 | V4 (Br p 36%, I p 35% and Cu d 26%) | C2 (Cu d 54%, Br p 26% and I p 18%) | 0.0111, 0.0219, 0.0103 | 0.0027 | 0.0053 | 0.0025 | weak |
| 0.934 | 2 | V5 (Cu d 39%, Br p 39% and I p 18%) | C2 (Cu d 54%, Br p 26% and I p 18%) | 0.0001, 0.0357, 0.0524 | 0.0000 | 0.0088 | 0.0128 | weak |
| 0.958 | 2 | V2 (Cu d 34%, Br p 33% and I p 31%) | C3 (Cu d 48%, I p 34% and Br p 15%) | 0.0070, 0.0288, 0.0317 | 0.0018 | 0.0072 | 0.0080 | weak |

At (0, 0.333, 0.5):

| ΔE (eV) | Spin | From | To | r² along x, y, z (Å²) | f along x | f along y | f along z | Kind |
| --- | --- | --- | --- | --- | --- | --- | --- | --- |
| 0.589 | 2 | V1 (I p 41%, Br p 31% and Cu d 25%) | C1 (Cu d 55%, Br p 26% and I p 15%) | 0.0365, 0.0342, 0.0799 | 0.0056 | 0.0053 | 0.0123 | weak |
| 0.685 | 2 | V1 (I p 41%, Br p 31% and Cu d 25%) | C2 (Cu d 53%, Br p 26% and I p 18%) | 0.0124, 0.0074, 0.1012 | 0.0022 | 0.0013 | 0.0182 | weak |
| 0.700 | 2 | V2 (Cu d 34%, Br p 32% and I p 32%) | C1 (Cu d 55%, Br p 26% and I p 15%) | 0.1339, 0.0009, 0.0852 | 0.0246 | 0.0002 | 0.0157 | weak |
| 0.795 | 2 | V2 (Cu d 34%, Br p 32% and I p 32%) | C2 (Cu d 53%, Br p 26% and I p 18%) | 0.1830, 0.2005, 0.0324 | 0.0382 | 0.0418 | 0.0068 | weak |
| 0.805 | 2 | V3 (Br p 39%, Cu d 29% and I p 28%) | C1 (Cu d 55%, Br p 26% and I p 15%) | 0.0874, 0.0021, 0.1535 | 0.0185 | 0.0004 | 0.0324 | weak |
| 0.842 | 2 | V4 (I p 48%, Br p 30% and Cu d 19%) | C1 (Cu d 55%, Br p 26% and I p 15%) | 0.0269, 0.0223, 0.0046 | 0.0059 | 0.0049 | 0.0010 | weak |
| 0.856 | 2 | V1 (I p 41%, Br p 31% and Cu d 25%) | C3 (Cu d 48%, I p 35% and Br p 14%) | 0.0120, 0.0765, 0.1637 | 0.0027 | 0.0172 | 0.0368 | weak |
| 0.878 | 2 | V5 (Br p 37%, Cu d 34% and I p 26%) | C1 (Cu d 55%, Br p 26% and I p 15%) | 0.0517, 0.0243, 0.0231 | 0.0119 | 0.0056 | 0.0053 | weak |
| 0.901 | 2 | V3 (Br p 39%, Cu d 29% and I p 28%) | C2 (Cu d 53%, Br p 26% and I p 18%) | 0.0095, 0.0052, 0.0378 | 0.0022 | 0.0012 | 0.0089 | weak |
| 0.919 | 2 | V6 (I p 51%, Br p 35% and Cu d 10%) | C1 (Cu d 55%, Br p 26% and I p 15%) | 0.0231, 0.0131, 0.0201 | 0.0056 | 0.0032 | 0.0049 | weak |
| 0.937 | 2 | V4 (I p 48%, Br p 30% and Cu d 19%) | C2 (Cu d 53%, Br p 26% and I p 18%) | 0.0392, 0.0672, 0.0600 | 0.0096 | 0.0165 | 0.0147 | weak |
| 0.967 | 2 | V2 (Cu d 34%, Br p 32% and I p 32%) | C3 (Cu d 48%, I p 35% and Br p 14%) | 0.0141, 0.0127, 0.0257 | 0.0036 | 0.0032 | 0.0065 | weak |

At (-0.333, 0.333, 0.5):

| ΔE (eV) | Spin | From | To | r² along x, y, z (Å²) | f along x | f along y | f along z | Kind |
| --- | --- | --- | --- | --- | --- | --- | --- | --- |
| 0.554 | 2 | V1 (I p 40%, Br p 32% and Cu d 25%) | C1 (Cu d 56%, Br p 24% and I p 17%) | 0.1823, 0.0776, 0.1755 | 0.0265 | 0.0113 | 0.0255 | weak |
| 0.625 | 2 | V1 (I p 40%, Br p 32% and Cu d 25%) | C2 (Cu d 54%, Br p 26% and I p 17%) | 0.1439, 0.0034, 0.0119 | 0.0236 | 0.0006 | 0.0020 | weak |
| 0.664 | 2 | V2 (Cu d 35%, Br p 33% and I p 30%) | C1 (Cu d 56%, Br p 24% and I p 17%) | 0.0194, 0.2036, 0.0169 | 0.0034 | 0.0355 | 0.0029 | weak |
| 0.735 | 2 | V2 (Cu d 35%, Br p 33% and I p 30%) | C2 (Cu d 54%, Br p 26% and I p 17%) | 0.1746, 0.0459, 0.0026 | 0.0337 | 0.0089 | 0.0005 | weak |
| 0.804 | 2 | V3 (I p 48%, Br p 30% and Cu d 19%) | C1 (Cu d 56%, Br p 24% and I p 17%) | 0.0424, 0.1524, 0.0203 | 0.0090 | 0.0322 | 0.0043 | weak |
| 0.838 | 2 | V4 (Br p 37%, Cu d 36% and I p 24%) | C1 (Cu d 56%, Br p 24% and I p 17%) | 0.0359, 0.0080, 0.0416 | 0.0079 | 0.0018 | 0.0092 | weak |
| 0.856 | 2 | V1 (I p 40%, Br p 32% and Cu d 25%) | C3 (Cu d 48%, I p 34% and Br p 15%) | 0.0419, 0.0401, 0.2343 | 0.0094 | 0.0090 | 0.0526 | allowed |
| 0.867 | 2 | V5 (Br p 37%, Cu d 31% and I p 28%) | C1 (Cu d 56%, Br p 24% and I p 17%) | 0.0418, 0.0255, 0.1019 | 0.0095 | 0.0058 | 0.0232 | weak |
| 0.876 | 2 | V3 (I p 48%, Br p 30% and Cu d 19%) | C2 (Cu d 54%, Br p 26% and I p 17%) | 0.2261, 0.0446, 0.0028 | 0.0520 | 0.0102 | 0.0006 | allowed |
| 0.910 | 2 | V4 (Br p 37%, Cu d 36% and I p 24%) | C2 (Cu d 54%, Br p 26% and I p 17%) | 0.0119, 0.0126, 0.0116 | 0.0028 | 0.0030 | 0.0028 | weak |
| 0.938 | 2 | V5 (Br p 37%, Cu d 31% and I p 28%) | C2 (Cu d 54%, Br p 26% and I p 17%) | 0.0045, 0.0568, 0.0720 | 0.0011 | 0.0140 | 0.0177 | weak |
| 0.966 | 2 | V2 (Cu d 35%, Br p 33% and I p 30%) | C3 (Cu d 48%, I p 34% and Br p 15%) | 0.0057, 0.0418, 0.0443 | 0.0014 | 0.0106 | 0.0112 | weak |

At Γ:

| ΔE (eV) | Spin | From | To | r² along x, y, z (Å²) | f along x | f along y | f along z | Kind |
| --- | --- | --- | --- | --- | --- | --- | --- | --- |
| 0.620 | 2 | V1 (I p 44%, Br p 30% and Cu d 23%) | C1 (Cu d 54%, Br p 27% and I p 16%) | 0.0003, 0.1034, 0.0959 | 0.0001 | 0.0168 | 0.0156 | weak |
| 0.696 | 2 | V2 (Cu d 34%, I p 33% and Br p 30%) | C1 (Cu d 54%, Br p 27% and I p 16%) | 0.0494, 0.0076, 0.0497 | 0.0090 | 0.0014 | 0.0091 | weak |
| 0.701 | 2 | V1 (I p 44%, Br p 30% and Cu d 23%) | C2 (Cu d 54%, Br p 26% and I p 17%) | 0.0358, 0.0329, 0.1672 | 0.0066 | 0.0061 | 0.0308 | weak |
| 0.746 | 2 | V3 (I p 43%, Br p 32% and Cu d 22%) | C1 (Cu d 54%, Br p 27% and I p 16%) | 0.0310, 0.0109, 0.0723 | 0.0061 | 0.0021 | 0.0141 | weak |
| 0.777 | 2 | V2 (Cu d 34%, I p 33% and Br p 30%) | C2 (Cu d 54%, Br p 26% and I p 17%) | 0.0359, 0.0273, 0.0968 | 0.0073 | 0.0056 | 0.0197 | weak |
| 0.827 | 2 | V3 (I p 43%, Br p 32% and Cu d 22%) | C2 (Cu d 54%, Br p 26% and I p 17%) | 0.0318, 0.0871, 0.1732 | 0.0069 | 0.0189 | 0.0376 | weak |
| 0.859 | 2 | V4 (Br p 38%, I p 34% and Cu d 24%) | C1 (Cu d 54%, Br p 27% and I p 16%) | 0.0058, 0.0000, 0.0059 | 0.0013 | 0.0000 | 0.0013 | weak |
| 0.882 | 2 | V1 (I p 44%, Br p 30% and Cu d 23%) | C3 (Cu d 48%, I p 36% and Br p 13%) | 0.0002, 0.0669, 0.1066 | 0.0000 | 0.0155 | 0.0247 | weak |
| 0.895 | 2 | V5 (Br p 39%, I p 30% and Cu d 29%) | C1 (Cu d 54%, Br p 27% and I p 16%) | 0.1512, 0.0009, 0.0038 | 0.0355 | 0.0002 | 0.0009 | weak |
| 0.933 | 2 | V6 (Br p 36%, I p 35% and Cu d 27%) | C1 (Cu d 54%, Br p 27% and I p 16%) | 0.0002, 0.1191, 0.0077 | 0.0001 | 0.0291 | 0.0019 | weak |
| 0.940 | 2 | V4 (Br p 38%, I p 34% and Cu d 24%) | C2 (Cu d 54%, Br p 26% and I p 17%) | 0.0372, 0.1073, 0.2400 | 0.0092 | 0.0265 | 0.0592 | allowed |
| 0.958 | 2 | V2 (Cu d 34%, I p 33% and Br p 30%) | C3 (Cu d 48%, I p 36% and Br p 13%) | 0.0034, 0.0101, 0.0249 | 0.0009 | 0.0026 | 0.0063 | weak |

The lowest transition, at (0.333, 0.5, 0.5), goes from I p 40%, Br p 33% and Cu d 25% to Cu d 56%, Br p 24% and I p 17%. It is weak, with f = 0.023 along x. The lowest allowed one at the points listed lies 0.189 eV higher, at (0.333, 0.5, 0.5).

#### The spectrum

These are rows of VASP's imaginary part, every 0.1 eV and then every 0.5, on the 3×2×2 mesh, from just under the gap, before any shift.

```
  frequency dependent IMAGINARY DIELECTRIC FUNCTION (independent particle, no local field effects) density-density
     E(ev)      X         Y         Z
    0.300000    0.004845    0.001744    0.010198
    0.400000    0.015362    0.009049    0.025763
    0.500000    0.128374    0.103770    0.225000
    0.600000    0.425264    0.351552    0.633461
    0.700000    0.911631    0.541842    0.975273
    0.800000    1.161612    0.720635    1.185773
    0.900000    1.095964    0.771265    1.315147
    1.000000    0.821999    0.613583    1.118914
    1.100000    0.740261    0.505541    1.124887
    1.200000    0.663530    0.517143    0.891733
    1.300000    0.802619    0.419542    0.808972
    1.400000    1.250659    0.321549    1.153338
    1.500000    1.714414    0.303038    1.333048
    1.600000    2.046671    0.488012    1.636190
    1.700000    1.893099    0.672898    1.665841
    1.800000    2.108375    0.753114    1.627792
    1.900000    2.333038    0.791579    1.720489
    2.000000    2.993870    1.100871    1.871938
    2.100000    3.793097    1.581075    2.135699
    2.200000    3.464644    2.004099    2.538296
    2.300000    2.763767    2.336445    2.480634
    2.400000    2.431245    2.594193    2.006718
    2.500000    2.429970    2.713011    1.854258
    2.600000    2.602901    2.849613    2.101268
    2.700000    2.751634    2.497100    2.238596
    2.800000    2.650822    2.106757    2.084796
    2.900000    2.373740    1.925792    1.878331
    3.000000    2.185386    1.903470    1.920351
    3.100000    2.220913    1.918860    2.051743
    3.200000    2.563195    2.023239    2.141966
    3.300000    2.970392    2.244655    2.273835
    3.400000    3.272076    2.346193    2.332192
    3.500000    3.518289    2.232347    2.431068
    3.600000    3.563295    2.411343    2.382773
    3.700000    3.587485    2.744557    2.506687
    3.800000    3.417844    3.040202    2.761314
    3.900000    3.504873    3.252924    2.788753
    4.000000    3.457143    3.374861    2.652178
    4.100000    3.377167    3.336597    2.493557
    4.200000    3.406057    3.284541    2.426143
    4.300000    3.658054    3.760856    2.356427
    4.400000    3.735707    4.055719    2.312922
    4.500000    3.647844    3.779668    2.320097
    4.600000    3.527862    3.544787    2.479962
    4.700000    3.370717    3.400040    2.756862
    4.800000    3.161014    3.231877    2.736280
    4.900000    3.148114    3.009711    2.776725
    5.000000    3.321523    2.855371    2.835321
    5.100000    3.535867    2.689395    2.957753
    5.200000    3.584385    2.702201    2.973972
    5.300000    3.684853    2.826369    3.140465
    5.400000    3.753605    2.812002    3.443746
    5.500000    3.340311    2.690476    3.414427
    5.600000    3.078988    2.592068    3.379016
    5.700000    3.071458    2.704523    3.396288
    5.800000    3.145354    2.752779    3.307430
    5.900000    3.032941    2.566193    3.220813
    6.000000    2.831516    2.562667    3.102930
    6.100000    2.858510    2.648085    3.093936
    6.200000    2.706254    2.811925    3.323180
    6.300000    2.480122    3.111757    3.210035
    6.400000    2.481270    3.297159    2.894825
    6.500000    2.694556    3.428565    2.894229
    6.600000    2.900779    3.527117    3.081555
    6.700000    3.009232    3.723973    3.203389
    6.800000    2.979920    3.818573    3.177914
    6.900000    3.173594    3.895939    3.242353
    7.000000    3.428491    3.737203    3.410588
    7.100000    3.615486    3.760430    3.668717
    7.200000    4.077330    3.917885    3.984728
    7.300000    4.295137    3.949758    4.027775
    7.400000    4.170038    4.246072    4.140736
    7.500000    4.129794    4.396757    4.176297
    7.600000    4.062452    4.109054    4.121806
    7.700000    4.031575    3.892461    3.934792
    7.800000    4.121936    3.859653    4.015559
    7.900000    4.275021    4.237419    4.403155
    8.000000    4.347126    4.581772    4.440312
    8.100000    4.271378    4.434731    4.574887
    8.200000    4.408252    4.378111    4.562738
    8.300000    4.605796    4.375944    4.438202
    8.400000    4.632870    4.375485    4.454352
    8.500000    4.614746    4.402898    4.438604
    8.600000    4.723243    4.309232    4.496348
    8.700000    4.785393    4.194767    4.544980
    8.800000    4.776741    4.247240    4.558119
    8.900000    4.671397    4.482355    4.710766
    9.000000    4.609361    4.619056    4.888115
    9.100000    4.785010    4.601478    4.979737
    9.200000    4.733733    4.492503    4.818549
    9.300000    4.728689    4.499338    4.731535
    9.400000    4.809124    4.459527    4.671995
    9.500000    4.775045    4.466296    4.640073
    9.600000    4.647497    4.504943    4.453695
    9.700000    4.553597    4.457407    4.372756
    9.800000    4.523473    4.372174    4.416270
    9.900000    4.459136    4.349301    4.529392
   10.000000    4.396254    4.383985    4.639102
   10.100000    4.353130    4.327472    4.601798
   10.200000    4.373023    4.324143    4.532111
   10.300000    4.430327    4.310050    4.609427
   10.400000    4.391472    4.274887    4.635094
   10.500000    4.376457    4.197660    4.626292
   11.000000    3.947271    3.950418    4.315267
   11.500000    3.727016    3.709620    3.929644
   12.000000    3.369942    3.248495    3.408323
   12.500000    3.030644    3.040861    3.065564
   13.000000    2.483424    2.570376    2.527270
   13.500000    2.088595    2.212080    2.102423
   14.000000    1.699230    1.804884    1.776976
   14.500000    1.455765    1.505029    1.455876
   15.000000    1.291542    1.295170    1.189772
   15.500000    1.071192    1.130833    1.035678
   16.000000    0.915142    0.973509    0.917754
   16.500000    0.825360    0.933965    0.851511
   17.000000    0.748788    0.803318    0.762940
   17.500000    0.689798    0.732926    0.729455
   18.000000    0.654053    0.709607    0.708138
   18.500000    0.632216    0.682598    0.671674
   19.000000    0.560445    0.592715    0.579550
   19.500000    0.500975    0.565349    0.508228
   20.000000    0.457999    0.497710    0.449610
   20.500000    0.410775    0.430096    0.410604
   21.000000    0.363205    0.389737    0.375967
   21.500000    0.353055    0.393676    0.350944
   22.000000    0.333982    0.359921    0.338478
   22.500000    0.287456    0.326782    0.303149
   23.000000    0.270083    0.294057    0.274684
   23.500000    0.255016    0.267808    0.257466
   24.000000    0.237498    0.240158    0.239397
```

Every transition under 30 eV was moved up by the 0.907 eV that brings the gap to HSE06's, with its dipole kept, and ε₁ was found again. That takes the mean static permittivity from 6.00 to 5.05, with principal values from 4.63 to 5.38.

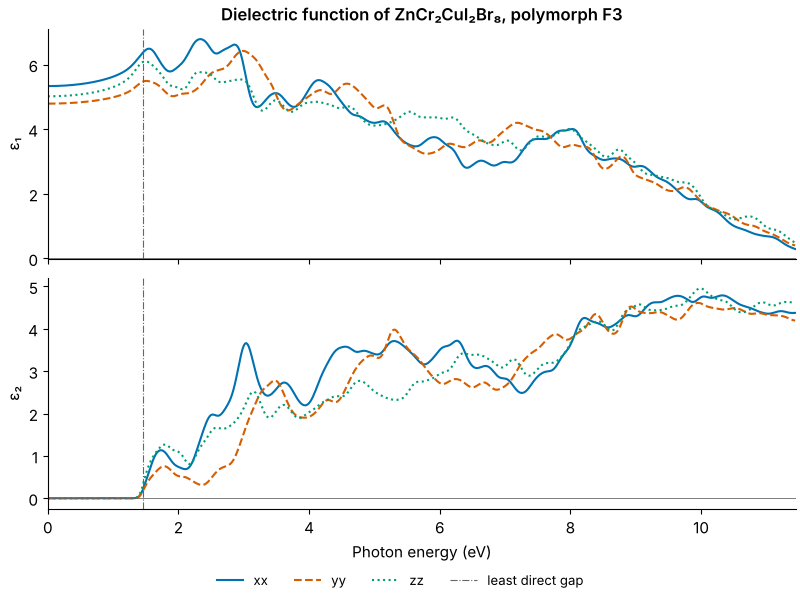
Ordering F3-262 (P1). The real (top) and imaginary (bottom) diagonal parts of the dielectric tensor from independent transitions in r²SCAN+rVV10+U, moved up by 0.91 eV to HSE06's gap, smoothed by 0.05 eV.

The table gives the tensor that results, in the axes above, each value as a mean over 0.02 eV. The complex index is n + ik = √ε, the absorption coefficient is α = 4πk/λ, and the reflectance face on is |(√ε − 1)/(√ε + 1)|². In the table n, k and α are those of the mean of the tensor's diagonal, and R is the mean over its three principal polarisations.

| Energy (eV) | ε₁ xx | ε₁ yy | ε₁ zz | ε₁ xy | ε₁ xz | ε₁ yz | ε₂ xx | ε₂ yy | ε₂ zz | ε₂ xy | ε₂ xz | ε₂ yz | n | k | α (1/µm) | R (%) |
| --- | --- | --- | --- | --- | --- | --- | --- | --- | --- | --- | --- | --- | --- | --- | --- | --- |
| 0.0 | 5.33 | 4.79 | 5.02 | -0.16 | -0.01 | -0.22 | 0.00 | 0.00 | 0.00 | 0.00 | 0.00 | 0.00 | 2.247 | 0.000 | 0.00 | 14.7 |
| 0.5 | 5.40 | 4.83 | 5.08 | -0.16 | -0.02 | -0.23 | 0.00 | 0.00 | 0.00 | 0.00 | 0.00 | 0.00 | 2.259 | 0.000 | 0.00 | 14.9 |
| 0.6 | 5.43 | 4.85 | 5.10 | -0.17 | -0.02 | -0.23 | 0.00 | 0.00 | 0.00 | 0.00 | 0.00 | 0.00 | 2.264 | 0.000 | 0.00 | 15.0 |
| 0.7 | 5.46 | 4.88 | 5.14 | -0.17 | -0.02 | -0.24 | 0.00 | 0.00 | 0.00 | 0.00 | 0.00 | 0.00 | 2.271 | 0.000 | 0.00 | 15.1 |
| 0.8 | 5.50 | 4.91 | 5.18 | -0.18 | -0.03 | -0.25 | 0.00 | 0.00 | 0.00 | 0.00 | 0.00 | 0.00 | 2.280 | 0.000 | 0.00 | 15.2 |
| 0.9 | 5.56 | 4.94 | 5.24 | -0.18 | -0.03 | -0.25 | 0.00 | 0.00 | 0.00 | 0.00 | 0.00 | 0.00 | 2.290 | 0.000 | 0.00 | 15.4 |
| 1.0 | 5.62 | 4.99 | 5.30 | -0.19 | -0.04 | -0.27 | 0.00 | 0.00 | 0.00 | 0.00 | 0.00 | 0.00 | 2.303 | 0.000 | 0.00 | 15.5 |
| 1.1 | 5.71 | 5.04 | 5.39 | -0.20 | -0.05 | -0.28 | 0.00 | 0.00 | 0.00 | 0.00 | 0.00 | 0.00 | 2.319 | 0.000 | 0.00 | 15.8 |
| 1.2 | 5.82 | 5.12 | 5.51 | -0.22 | -0.07 | -0.31 | 0.00 | 0.00 | 0.00 | 0.00 | 0.00 | 0.00 | 2.341 | 0.000 | 0.00 | 16.1 |
| 1.3 | 5.99 | 5.23 | 5.70 | -0.24 | -0.11 | -0.35 | 0.00 | 0.00 | 0.00 | 0.00 | 0.00 | 0.00 | 2.375 | 0.000 | 0.00 | 16.6 |
| 1.4 | 6.24 | 5.42 | 6.01 | -0.29 | -0.17 | -0.42 | 0.00 | 0.00 | 0.00 | 0.00 | 0.00 | 0.00 | 2.427 | 0.000 | 0.00 | 17.3 |
| 1.5 | 6.48 | 5.52 | 6.14 | -0.39 | -0.24 | -0.29 | 0.39 | 0.34 | 0.62 | -0.05 | -0.16 | -0.21 | 2.460 | 0.091 | 1.39 | 17.8 |
| 1.6 | 6.50 | 5.46 | 5.99 | -0.39 | -0.18 | -0.25 | 0.89 | 0.53 | 0.97 | -0.24 | -0.47 | -0.02 | 2.451 | 0.163 | 2.64 | 17.8 |
| 1.7 | 6.14 | 5.37 | 5.80 | -0.18 | 0.26 | -0.51 | 1.16 | 0.71 | 1.17 | -0.29 | -0.51 | -0.07 | 2.411 | 0.210 | 3.62 | 17.5 |
| 1.8 | 5.83 | 5.15 | 5.50 | -0.13 | 0.40 | -0.46 | 1.11 | 0.78 | 1.31 | -0.15 | -0.23 | -0.35 | 2.354 | 0.227 | 4.13 | 16.7 |
| 1.9 | 5.77 | 4.99 | 5.31 | -0.19 | 0.42 | -0.28 | 0.84 | 0.63 | 1.13 | -0.09 | -0.08 | -0.41 | 2.322 | 0.187 | 3.59 | 16.1 |
| 2.0 | 5.94 | 5.08 | 5.30 | -0.27 | 0.39 | -0.14 | 0.74 | 0.50 | 1.13 | -0.15 | 0.11 | -0.38 | 2.338 | 0.169 | 3.43 | 16.3 |
| 2.1 | 6.14 | 5.11 | 5.19 | -0.21 | 0.21 | -0.05 | 0.66 | 0.52 | 0.89 | -0.21 | 0.15 | -0.25 | 2.345 | 0.147 | 3.14 | 16.3 |
| 2.2 | 6.55 | 5.13 | 5.61 | -0.22 | 0.25 | -0.12 | 0.76 | 0.42 | 0.77 | -0.16 | 0.10 | -0.16 | 2.405 | 0.135 | 3.01 | 17.1 |
| 2.3 | 6.81 | 5.27 | 5.80 | -0.29 | 0.27 | -0.16 | 1.23 | 0.33 | 1.14 | -0.17 | 0.21 | -0.18 | 2.448 | 0.184 | 4.29 | 17.8 |
| 2.4 | 6.77 | 5.51 | 5.75 | -0.37 | 0.28 | -0.15 | 1.69 | 0.30 | 1.33 | -0.27 | 0.37 | -0.16 | 2.462 | 0.225 | 5.47 | 18.2 |
| 2.5 | 6.45 | 5.75 | 5.71 | -0.31 | -0.05 | -0.23 | 2.04 | 0.47 | 1.61 | -0.45 | 0.60 | -0.16 | 2.459 | 0.279 | 7.07 | 18.5 |
| 2.6 | 6.31 | 5.83 | 5.45 | -0.18 | -0.32 | -0.25 | 1.90 | 0.66 | 1.68 | -0.48 | 0.28 | -0.25 | 2.438 | 0.290 | 7.63 | 18.2 |
| 2.7 | 6.48 | 5.87 | 5.46 | -0.10 | -0.21 | -0.18 | 2.07 | 0.75 | 1.62 | -0.53 | 0.16 | -0.31 | 2.455 | 0.302 | 8.27 | 18.4 |
| 2.8 | 6.56 | 6.07 | 5.50 | -0.01 | -0.26 | -0.10 | 2.31 | 0.79 | 1.71 | -0.52 | 0.19 | -0.31 | 2.479 | 0.323 | 9.18 | 18.9 |
| 2.9 | 6.68 | 6.36 | 5.54 | 0.07 | -0.40 | -0.07 | 2.93 | 1.08 | 1.86 | -0.57 | 0.09 | -0.25 | 2.519 | 0.388 | 11.40 | 19.7 |
| 3.0 | 6.00 | 6.45 | 5.55 | 0.29 | -0.40 | -0.11 | 3.74 | 1.54 | 2.11 | -0.59 | -0.17 | -0.20 | 2.499 | 0.493 | 14.99 | 20.2 |
| 3.1 | 4.90 | 6.32 | 5.31 | 0.47 | -0.20 | -0.17 | 3.53 | 1.96 | 2.51 | -0.40 | -0.26 | -0.28 | 2.412 | 0.553 | 17.39 | 19.6 |
| 3.2 | 4.63 | 6.15 | 4.71 | 0.52 | -0.11 | -0.07 | 2.82 | 2.32 | 2.51 | -0.18 | -0.24 | -0.37 | 2.337 | 0.545 | 17.68 | 18.3 |
| 3.3 | 4.81 | 5.76 | 4.52 | 0.47 | -0.08 | 0.05 | 2.44 | 2.60 | 2.04 | 0.06 | -0.22 | -0.31 | 2.301 | 0.514 | 17.18 | 17.5 |
| 3.4 | 5.06 | 5.50 | 4.80 | 0.27 | -0.06 | 0.08 | 2.41 | 2.70 | 1.85 | 0.23 | -0.26 | -0.25 | 2.318 | 0.500 | 17.23 | 17.6 |
| 3.5 | 5.15 | 5.03 | 4.93 | 0.02 | 0.00 | 0.13 | 2.58 | 2.83 | 2.07 | 0.19 | -0.32 | -0.16 | 2.308 | 0.540 | 19.17 | 17.9 |
| 3.6 | 4.99 | 4.61 | 4.74 | -0.08 | 0.16 | 0.08 | 2.76 | 2.52 | 2.24 | 0.04 | -0.34 | 0.00 | 2.256 | 0.556 | 20.28 | 17.3 |
| 3.7 | 4.72 | 4.56 | 4.52 | -0.03 | 0.23 | -0.09 | 2.68 | 2.14 | 2.11 | -0.09 | -0.23 | 0.03 | 2.208 | 0.523 | 19.60 | 16.4 |
| 3.8 | 4.67 | 4.73 | 4.58 | 0.06 | 0.30 | -0.20 | 2.39 | 1.94 | 1.89 | -0.06 | -0.23 | -0.05 | 2.209 | 0.469 | 18.05 | 16.0 |
| 3.9 | 4.90 | 4.88 | 4.79 | 0.03 | 0.42 | -0.22 | 2.18 | 1.90 | 1.90 | -0.02 | -0.06 | -0.17 | 2.248 | 0.444 | 17.54 | 16.3 |
| 4.0 | 5.25 | 5.03 | 4.82 | 0.04 | 0.39 | -0.17 | 2.21 | 1.91 | 2.04 | -0.01 | 0.11 | -0.23 | 2.288 | 0.449 | 18.20 | 16.9 |
| 4.1 | 5.53 | 5.17 | 4.86 | -0.06 | 0.25 | -0.13 | 2.54 | 2.02 | 2.13 | 0.09 | 0.29 | -0.24 | 2.327 | 0.478 | 19.88 | 17.6 |
| 4.2 | 5.50 | 5.24 | 4.82 | -0.23 | 0.01 | -0.13 | 2.95 | 2.23 | 2.27 | -0.06 | 0.21 | -0.25 | 2.339 | 0.531 | 22.61 | 18.1 |
| 4.3 | 5.37 | 5.08 | 4.77 | -0.18 | 0.07 | -0.13 | 3.24 | 2.35 | 2.33 | -0.29 | 0.10 | -0.28 | 2.323 | 0.569 | 24.79 | 18.2 |
| 4.4 | 5.11 | 5.13 | 4.69 | 0.05 | 0.03 | -0.10 | 3.50 | 2.23 | 2.43 | -0.36 | 0.13 | -0.33 | 2.307 | 0.589 | 26.28 | 18.3 |
| 4.5 | 4.82 | 5.38 | 4.63 | 0.16 | 0.01 | -0.07 | 3.57 | 2.39 | 2.39 | -0.21 | 0.07 | -0.37 | 2.304 | 0.603 | 27.51 | 18.4 |
| 4.6 | 4.56 | 5.43 | 4.74 | 0.11 | -0.01 | 0.05 | 3.59 | 2.73 | 2.49 | -0.17 | 0.03 | -0.43 | 2.306 | 0.637 | 29.70 | 18.8 |
| 4.7 | 4.42 | 5.30 | 4.60 | 0.15 | 0.10 | 0.17 | 3.43 | 3.03 | 2.75 | -0.21 | -0.05 | -0.35 | 2.286 | 0.672 | 32.01 | 18.8 |
| 4.8 | 4.40 | 5.09 | 4.33 | 0.26 | 0.18 | 0.23 | 3.49 | 3.23 | 2.79 | -0.15 | 0.06 | -0.24 | 2.258 | 0.702 | 34.13 | 18.7 |
| 4.9 | 4.24 | 4.89 | 4.15 | 0.29 | 0.16 | 0.20 | 3.46 | 3.36 | 2.67 | 0.01 | 0.09 | -0.12 | 2.221 | 0.713 | 35.40 | 18.4 |
| 5.0 | 4.18 | 4.63 | 4.11 | 0.14 | 0.19 | 0.11 | 3.40 | 3.36 | 2.51 | 0.13 | 0.19 | -0.11 | 2.191 | 0.705 | 35.75 | 17.9 |
| 5.1 | 4.25 | 4.70 | 4.13 | 0.04 | 0.07 | 0.15 | 3.39 | 3.27 | 2.43 | 0.05 | 0.28 | -0.11 | 2.199 | 0.689 | 35.63 | 17.9 |
| 5.2 | 4.21 | 4.76 | 4.17 | 0.05 | -0.03 | 0.15 | 3.64 | 3.71 | 2.35 | -0.01 | 0.23 | -0.01 | 2.217 | 0.729 | 38.44 | 18.5 |
| 5.3 | 3.93 | 4.17 | 4.26 | 0.10 | -0.04 | 0.07 | 3.73 | 4.07 | 2.32 | 0.00 | 0.20 | 0.05 | 2.173 | 0.776 | 41.68 | 18.7 |
| 5.4 | 3.69 | 3.67 | 4.38 | 0.08 | -0.08 | -0.05 | 3.66 | 3.80 | 2.32 | 0.09 | 0.16 | 0.09 | 2.122 | 0.768 | 42.06 | 18.2 |
| 5.5 | 3.55 | 3.51 | 4.56 | -0.04 | -0.04 | -0.17 | 3.52 | 3.54 | 2.45 | 0.09 | 0.13 | 0.00 | 2.107 | 0.753 | 41.95 | 17.8 |
| 5.6 | 3.47 | 3.42 | 4.51 | -0.06 | -0.05 | -0.16 | 3.38 | 3.41 | 2.73 | -0.01 | 0.19 | -0.12 | 2.092 | 0.759 | 43.05 | 17.6 |
| 5.7 | 3.48 | 3.29 | 4.36 | 0.00 | -0.14 | -0.14 | 3.18 | 3.25 | 2.75 | 0.03 | 0.22 | -0.14 | 2.064 | 0.742 | 42.86 | 17.1 |
| 5.8 | 3.69 | 3.22 | 4.37 | -0.15 | -0.24 | -0.14 | 3.15 | 3.03 | 2.78 | 0.07 | 0.15 | -0.16 | 2.069 | 0.722 | 42.44 | 16.9 |
| 5.9 | 3.77 | 3.27 | 4.37 | -0.23 | -0.26 | -0.16 | 3.31 | 2.86 | 2.83 | -0.11 | -0.01 | -0.19 | 2.079 | 0.721 | 43.10 | 16.9 |
| 6.0 | 3.72 | 3.36 | 4.36 | -0.13 | -0.13 | -0.17 | 3.52 | 2.70 | 2.95 | -0.26 | -0.09 | -0.28 | 2.085 | 0.733 | 44.57 | 17.0 |
| 6.1 | 3.50 | 3.55 | 4.30 | 0.00 | -0.04 | -0.08 | 3.59 | 2.71 | 2.98 | -0.29 | -0.05 | -0.36 | 2.082 | 0.743 | 45.91 | 17.2 |
| 6.2 | 3.42 | 3.55 | 4.40 | 0.08 | -0.02 | -0.01 | 3.66 | 2.82 | 3.12 | -0.26 | 0.04 | -0.34 | 2.092 | 0.765 | 48.06 | 17.6 |
| 6.3 | 3.04 | 3.47 | 4.23 | 0.15 | -0.11 | 0.03 | 3.76 | 2.81 | 3.42 | -0.23 | 0.06 | -0.35 | 2.057 | 0.809 | 51.68 | 17.9 |
| 6.4 | 2.76 | 3.43 | 3.95 | 0.19 | -0.12 | 0.13 | 3.37 | 2.70 | 3.41 | -0.15 | -0.01 | -0.36 | 2.001 | 0.790 | 51.25 | 17.1 |
| 6.5 | 2.88 | 3.56 | 3.86 | 0.12 | -0.10 | 0.22 | 3.09 | 2.59 | 3.38 | -0.09 | 0.00 | -0.23 | 2.001 | 0.755 | 49.72 | 16.5 |
| 6.6 | 3.04 | 3.68 | 3.73 | 0.08 | -0.12 | 0.14 | 3.07 | 2.69 | 3.40 | -0.17 | -0.06 | -0.12 | 2.014 | 0.758 | 50.69 | 16.7 |
| 6.7 | 3.00 | 3.59 | 3.58 | 0.18 | 0.00 | 0.08 | 3.15 | 2.76 | 3.33 | -0.24 | -0.09 | -0.11 | 1.996 | 0.771 | 52.38 | 16.7 |
| 6.8 | 2.86 | 3.59 | 3.52 | 0.29 | 0.03 | 0.02 | 3.05 | 2.59 | 3.24 | -0.19 | 0.06 | -0.14 | 1.971 | 0.750 | 51.72 | 16.2 |
| 6.9 | 2.92 | 3.81 | 3.50 | 0.34 | -0.10 | 0.03 | 2.83 | 2.55 | 3.10 | -0.08 | 0.10 | -0.17 | 1.980 | 0.714 | 49.97 | 15.8 |
| 7.0 | 3.01 | 3.98 | 3.66 | 0.30 | -0.17 | 0.02 | 2.85 | 2.64 | 3.08 | -0.03 | 0.02 | -0.17 | 2.013 | 0.710 | 50.36 | 16.1 |
| 7.1 | 2.94 | 4.15 | 3.62 | 0.34 | -0.16 | 0.02 | 2.72 | 2.79 | 3.31 | -0.06 | -0.05 | -0.14 | 2.024 | 0.726 | 52.25 | 16.4 |
| 7.2 | 3.12 | 4.22 | 3.33 | 0.50 | -0.17 | -0.08 | 2.49 | 3.08 | 3.23 | 0.02 | -0.05 | -0.17 | 2.021 | 0.726 | 52.96 | 16.3 |
| 7.3 | 3.44 | 4.13 | 3.38 | 0.50 | -0.18 | -0.06 | 2.48 | 3.29 | 2.92 | 0.32 | -0.19 | -0.26 | 2.038 | 0.710 | 52.53 | 16.1 |
| 7.4 | 3.68 | 4.04 | 3.65 | 0.26 | -0.03 | -0.08 | 2.68 | 3.44 | 2.88 | 0.45 | -0.22 | -0.30 | 2.077 | 0.722 | 54.19 | 16.8 |
| 7.5 | 3.70 | 3.97 | 3.80 | 0.11 | 0.03 | -0.05 | 2.89 | 3.51 | 3.05 | 0.39 | -0.17 | -0.45 | 2.095 | 0.751 | 57.12 | 17.4 |
| 7.6 | 3.69 | 3.93 | 3.76 | 0.06 | 0.06 | 0.16 | 2.99 | 3.70 | 3.20 | 0.37 | -0.13 | -0.54 | 2.100 | 0.785 | 60.48 | 17.9 |
| 7.7 | 3.74 | 3.77 | 3.75 | 0.02 | 0.06 | 0.31 | 2.99 | 3.83 | 3.19 | 0.38 | -0.08 | -0.36 | 2.094 | 0.796 | 62.13 | 18.0 |
| 7.8 | 3.96 | 3.53 | 3.87 | -0.10 | 0.03 | 0.24 | 3.15 | 3.90 | 3.23 | 0.45 | -0.08 | -0.27 | 2.109 | 0.813 | 64.24 | 18.4 |
| 7.9 | 3.94 | 3.42 | 3.97 | -0.30 | 0.08 | 0.25 | 3.42 | 3.74 | 3.40 | 0.33 | -0.11 | -0.31 | 2.115 | 0.833 | 66.67 | 18.8 |
| 8.0 | 4.01 | 3.52 | 4.04 | -0.30 | 0.12 | 0.29 | 3.59 | 3.75 | 3.64 | 0.15 | -0.04 | -0.26 | 2.142 | 0.854 | 69.27 | 19.3 |
| 8.1 | 3.98 | 3.50 | 3.87 | -0.26 | 0.07 | 0.25 | 4.03 | 3.91 | 3.97 | 0.05 | 0.02 | -0.25 | 2.152 | 0.921 | 75.64 | 20.3 |
| 8.2 | 3.54 | 3.45 | 3.68 | -0.19 | 0.01 | 0.29 | 4.31 | 3.96 | 4.03 | -0.02 | 0.00 | -0.33 | 2.119 | 0.967 | 80.37 | 20.6 |
| 8.3 | 3.25 | 3.44 | 3.53 | -0.10 | 0.02 | 0.46 | 4.19 | 4.21 | 4.13 | 0.00 | -0.04 | -0.30 | 2.097 | 0.995 | 83.71 | 20.9 |
| 8.4 | 3.14 | 3.04 | 3.37 | -0.10 | 0.05 | 0.51 | 4.15 | 4.41 | 4.18 | 0.08 | -0.01 | -0.15 | 2.060 | 1.031 | 87.75 | 21.1 |
| 8.5 | 3.03 | 2.73 | 3.15 | -0.18 | -0.02 | 0.51 | 4.07 | 4.13 | 4.14 | 0.06 | -0.03 | -0.06 | 2.005 | 1.026 | 88.39 | 20.6 |
| 8.6 | 3.09 | 2.82 | 3.14 | -0.18 | 0.08 | 0.48 | 4.02 | 3.90 | 3.95 | 0.03 | -0.11 | 0.09 | 1.999 | 0.990 | 86.25 | 19.9 |
| 8.7 | 3.10 | 3.04 | 3.38 | -0.23 | 0.14 | 0.37 | 4.12 | 3.86 | 3.99 | 0.02 | 0.03 | 0.14 | 2.034 | 0.981 | 86.51 | 20.0 |
| 8.8 | 3.06 | 3.23 | 3.34 | -0.27 | -0.01 | 0.29 | 4.26 | 4.20 | 4.37 | -0.09 | 0.04 | 0.14 | 2.068 | 1.034 | 92.18 | 21.1 |
| 8.9 | 2.88 | 2.89 | 3.10 | -0.20 | 0.03 | 0.28 | 4.35 | 4.58 | 4.46 | -0.22 | -0.11 | 0.14 | 2.038 | 1.095 | 98.77 | 21.8 |
| 9.0 | 2.83 | 2.55 | 2.97 | -0.06 | 0.20 | 0.22 | 4.27 | 4.45 | 4.56 | -0.23 | -0.04 | 0.23 | 2.001 | 1.106 | 100.91 | 21.8 |
| 9.1 | 2.88 | 2.49 | 2.68 | 0.00 | 0.14 | 0.04 | 4.40 | 4.38 | 4.58 | -0.18 | 0.14 | 0.18 | 1.985 | 1.121 | 103.41 | 21.9 |
| 9.2 | 2.75 | 2.40 | 2.59 | 0.01 | 0.02 | 0.04 | 4.59 | 4.37 | 4.43 | -0.16 | 0.11 | 0.01 | 1.967 | 1.134 | 105.79 | 22.0 |
| 9.3 | 2.54 | 2.34 | 2.57 | 0.07 | 0.01 | 0.16 | 4.64 | 4.39 | 4.44 | -0.16 | 0.09 | 0.00 | 1.951 | 1.150 | 108.41 | 22.2 |
| 9.4 | 2.45 | 2.19 | 2.51 | 0.13 | -0.02 | 0.15 | 4.62 | 4.40 | 4.44 | -0.05 | 0.06 | 0.09 | 1.932 | 1.161 | 110.61 | 22.3 |
| 9.5 | 2.35 | 2.09 | 2.49 | 0.03 | -0.01 | 0.07 | 4.72 | 4.31 | 4.50 | 0.00 | 0.04 | 0.11 | 1.920 | 1.174 | 113.00 | 22.5 |
| 9.6 | 2.18 | 2.09 | 2.40 | 0.03 | -0.02 | 0.00 | 4.78 | 4.21 | 4.55 | -0.05 | 0.05 | 0.05 | 1.904 | 1.185 | 115.31 | 22.6 |
| 9.7 | 1.98 | 2.20 | 2.35 | 0.07 | -0.07 | -0.02 | 4.77 | 4.23 | 4.54 | -0.01 | 0.00 | -0.03 | 1.896 | 1.191 | 117.12 | 22.7 |
| 9.8 | 1.82 | 2.20 | 2.36 | 0.01 | -0.01 | 0.00 | 4.68 | 4.45 | 4.69 | 0.03 | -0.06 | -0.14 | 1.898 | 1.214 | 120.62 | 23.1 |
| 9.9 | 1.86 | 1.99 | 2.20 | -0.01 | 0.05 | 0.11 | 4.60 | 4.61 | 4.88 | -0.03 | -0.02 | -0.21 | 1.888 | 1.244 | 124.85 | 23.6 |
| 10.0 | 1.78 | 1.75 | 1.87 | 0.03 | 0.03 | 0.24 | 4.78 | 4.62 | 4.99 | 0.00 | 0.02 | -0.19 | 1.860 | 1.289 | 130.66 | 24.4 |
| 10.1 | 1.57 | 1.62 | 1.61 | -0.01 | 0.01 | 0.29 | 4.74 | 4.51 | 4.84 | 0.02 | -0.02 | -0.07 | 1.811 | 1.297 | 132.77 | 24.4 |
| 10.2 | 1.51 | 1.54 | 1.51 | -0.02 | 0.09 | 0.23 | 4.73 | 4.49 | 4.73 | 0.00 | -0.03 | -0.04 | 1.790 | 1.299 | 134.30 | 24.4 |
| 10.3 | 1.37 | 1.46 | 1.43 | -0.02 | 0.10 | 0.25 | 4.80 | 4.46 | 4.67 | 0.00 | 0.06 | -0.06 | 1.771 | 1.311 | 136.82 | 24.6 |
| 10.4 | 1.15 | 1.40 | 1.29 | -0.02 | 0.04 | 0.29 | 4.77 | 4.45 | 4.65 | 0.01 | 0.09 | -0.05 | 1.743 | 1.326 | 139.80 | 24.9 |
| 10.5 | 1.00 | 1.29 | 1.19 | -0.05 | 0.00 | 0.35 | 4.66 | 4.50 | 4.47 | 0.00 | 0.06 | -0.01 | 1.710 | 1.329 | 141.39 | 25.0 |
| 10.6 | 0.93 | 1.13 | 1.25 | -0.04 | 0.02 | 0.33 | 4.56 | 4.47 | 4.38 | 0.00 | 0.01 | 0.10 | 1.689 | 1.323 | 142.12 | 24.9 |
| 10.7 | 0.86 | 1.04 | 1.31 | -0.08 | 0.08 | 0.28 | 4.52 | 4.37 | 4.41 | 0.00 | 0.07 | 0.09 | 1.678 | 1.321 | 143.30 | 24.8 |
| 10.8 | 0.77 | 1.03 | 1.30 | -0.09 | 0.02 | 0.33 | 4.46 | 4.35 | 4.52 | -0.05 | 0.12 | 0.10 | 1.672 | 1.329 | 145.44 | 25.0 |
| 10.9 | 0.72 | 0.92 | 1.15 | -0.06 | -0.01 | 0.31 | 4.40 | 4.38 | 4.63 | -0.06 | 0.10 | 0.20 | 1.659 | 1.348 | 148.94 | 25.4 |
| 11.0 | 0.68 | 0.82 | 0.95 | -0.06 | -0.01 | 0.23 | 4.35 | 4.33 | 4.61 | -0.06 | 0.11 | 0.23 | 1.631 | 1.358 | 151.38 | 25.6 |
| 11.1 | 0.67 | 0.75 | 0.91 | -0.06 | -0.07 | 0.18 | 4.37 | 4.33 | 4.53 | -0.06 | 0.17 | 0.21 | 1.621 | 1.360 | 153.01 | 25.7 |
| 11.2 | 0.57 | 0.65 | 0.85 | -0.08 | -0.18 | 0.17 | 4.43 | 4.31 | 4.60 | -0.08 | 0.08 | 0.17 | 1.611 | 1.380 | 156.70 | 26.2 |
| 11.3 | 0.41 | 0.51 | 0.68 | -0.06 | -0.13 | 0.23 | 4.40 | 4.28 | 4.64 | -0.13 | -0.03 | 0.19 | 1.582 | 1.404 | 160.79 | 26.8 |
| 11.4 | 0.33 | 0.42 | 0.53 | -0.02 | -0.06 | 0.20 | 4.37 | 4.20 | 4.62 | -0.13 | -0.01 | 0.25 | 1.556 | 1.412 | 163.19 | 27.1 |
| 11.5 | 0.15 | 0.33 | 0.34 | 0.00 | -0.09 | 0.17 | 4.36 | 4.15 | 4.58 | -0.13 | 0.00 | 0.27 | 1.524 | 1.431 | 166.82 | 27.6 |
| 12.0 | -0.17 | 0.03 | -0.12 | 0.09 | 0.07 | -0.02 | 3.90 | 3.96 | 4.28 | -0.12 | -0.11 | 0.21 | 1.407 | 1.437 | 174.80 | 28.4 |
| 12.5 | -0.56 | -0.41 | -0.55 | 0.13 | -0.02 | -0.10 | 3.63 | 3.62 | 3.91 | -0.12 | 0.07 | 0.14 | 1.274 | 1.459 | 184.89 | 30.2 |
| 13.0 | -0.80 | -0.57 | -0.95 | 0.09 | -0.01 | -0.13 | 3.29 | 3.20 | 3.30 | -0.01 | 0.04 | 0.11 | 1.136 | 1.437 | 189.35 | 31.4 |
| 13.5 | -1.07 | -0.83 | -1.03 | 0.10 | -0.02 | -0.11 | 2.93 | 3.02 | 3.02 | 0.00 | 0.01 | -0.01 | 1.042 | 1.435 | 196.38 | 33.1 |
| 14.0 | -1.15 | -0.98 | -1.19 | 0.06 | 0.00 | -0.05 | 2.41 | 2.52 | 2.45 | 0.05 | -0.04 | -0.05 | 0.892 | 1.379 | 195.68 | 35.0 |
| 14.5 | -1.09 | -1.02 | -1.11 | 0.04 | -0.05 | -0.01 | 2.06 | 2.13 | 2.04 | 0.05 | -0.03 | -0.04 | 0.795 | 1.305 | 191.81 | 35.5 |
| 15.0 | -1.00 | -1.00 | -1.06 | 0.00 | 0.05 | 0.00 | 1.67 | 1.74 | 1.72 | 0.04 | -0.01 | -0.03 | 0.696 | 1.227 | 186.53 | 36.4 |
| 15.5 | -0.89 | -0.84 | -0.96 | 0.00 | 0.00 | 0.01 | 1.42 | 1.45 | 1.41 | -0.01 | 0.01 | -0.05 | 0.628 | 1.137 | 178.55 | 36.3 |
| 16.0 | -0.80 | -0.74 | -0.81 | 0.01 | 0.00 | 0.05 | 1.23 | 1.24 | 1.14 | 0.05 | -0.01 | -0.07 | 0.572 | 1.054 | 170.84 | 36.2 |
| 16.5 | -0.67 | -0.61 | -0.65 | 0.02 | 0.00 | 0.09 | 1.02 | 1.10 | 1.01 | 0.00 | -0.01 | 0.05 | 0.539 | 0.968 | 161.87 | 34.8 |
| 17.0 | -0.54 | -0.47 | -0.51 | 0.01 | 0.00 | 0.01 | 0.89 | 0.96 | 0.91 | 0.02 | 0.00 | 0.04 | 0.522 | 0.881 | 151.85 | 32.6 |
| 17.5 | -0.40 | -0.42 | -0.40 | 0.00 | 0.01 | 0.00 | 0.82 | 0.90 | 0.84 | 0.01 | 0.01 | 0.03 | 0.519 | 0.822 | 145.74 | 30.4 |
| 18.0 | -0.35 | -0.33 | -0.30 | 0.00 | -0.03 | 0.00 | 0.73 | 0.77 | 0.76 | 0.00 | 0.02 | 0.02 | 0.497 | 0.759 | 138.46 | 29.4 |
| 18.5 | -0.25 | -0.21 | -0.22 | 0.02 | -0.01 | 0.00 | 0.68 | 0.73 | 0.72 | 0.02 | 0.00 | 0.03 | 0.510 | 0.697 | 130.71 | 26.4 |
| 19.0 | -0.18 | -0.16 | -0.18 | 0.00 | -0.02 | -0.01 | 0.65 | 0.71 | 0.71 | 0.01 | -0.01 | 0.02 | 0.518 | 0.665 | 127.98 | 24.6 |
| 19.5 | -0.16 | -0.16 | -0.19 | 0.01 | -0.01 | -0.03 | 0.61 | 0.67 | 0.65 | 0.01 | -0.03 | 0.03 | 0.497 | 0.646 | 127.63 | 25.2 |
| 20.0 | -0.12 | -0.09 | -0.15 | 0.01 | 0.00 | -0.03 | 0.55 | 0.60 | 0.57 | 0.01 | -0.01 | 0.00 | 0.482 | 0.592 | 119.98 | 24.4 |
| 20.5 | -0.07 | -0.09 | -0.09 | 0.00 | -0.01 | -0.02 | 0.49 | 0.54 | 0.50 | 0.01 | 0.00 | 0.00 | 0.467 | 0.547 | 113.75 | 23.9 |
| 21.0 | -0.03 | -0.05 | -0.04 | 0.00 | -0.01 | -0.01 | 0.44 | 0.48 | 0.45 | 0.01 | 0.00 | -0.01 | 0.458 | 0.500 | 106.42 | 22.9 |
| 21.5 | 0.02 | 0.02 | 0.01 | 0.00 | 0.00 | 0.00 | 0.41 | 0.42 | 0.41 | 0.01 | -0.01 | -0.01 | 0.462 | 0.444 | 96.83 | 20.9 |
| 22.0 | 0.07 | 0.08 | 0.07 | 0.00 | 0.00 | 0.00 | 0.36 | 0.39 | 0.37 | 0.01 | -0.01 | -0.01 | 0.478 | 0.392 | 87.39 | 18.3 |
| 22.5 | 0.11 | 0.10 | 0.11 | -0.01 | 0.00 | 0.01 | 0.34 | 0.38 | 0.35 | 0.01 | 0.00 | 0.00 | 0.490 | 0.367 | 83.58 | 16.8 |
| 23.0 | 0.12 | 0.12 | 0.13 | -0.01 | 0.01 | 0.01 | 0.33 | 0.35 | 0.33 | 0.01 | 0.00 | 0.01 | 0.491 | 0.341 | 79.54 | 16.1 |
| 23.5 | 0.17 | 0.15 | 0.16 | -0.01 | 0.00 | 0.01 | 0.28 | 0.32 | 0.30 | 0.01 | 0.00 | 0.01 | 0.499 | 0.300 | 71.52 | 14.6 |
| 24.0 | 0.20 | 0.18 | 0.20 | -0.01 | 0.00 | 0.00 | 0.27 | 0.29 | 0.27 | 0.01 | 0.01 | 0.02 | 0.515 | 0.269 | 65.41 | 13.0 |
| 24.5 | 0.23 | 0.21 | 0.23 | 0.00 | 0.00 | -0.01 | 0.26 | 0.26 | 0.26 | 0.00 | 0.00 | 0.01 | 0.529 | 0.243 | 60.38 | 11.7 |
| 25.0 | 0.24 | 0.23 | 0.24 | 0.00 | 0.00 | -0.01 | 0.23 | 0.23 | 0.24 | 0.00 | 0.00 | 0.01 | 0.535 | 0.219 | 55.55 | 11.0 |

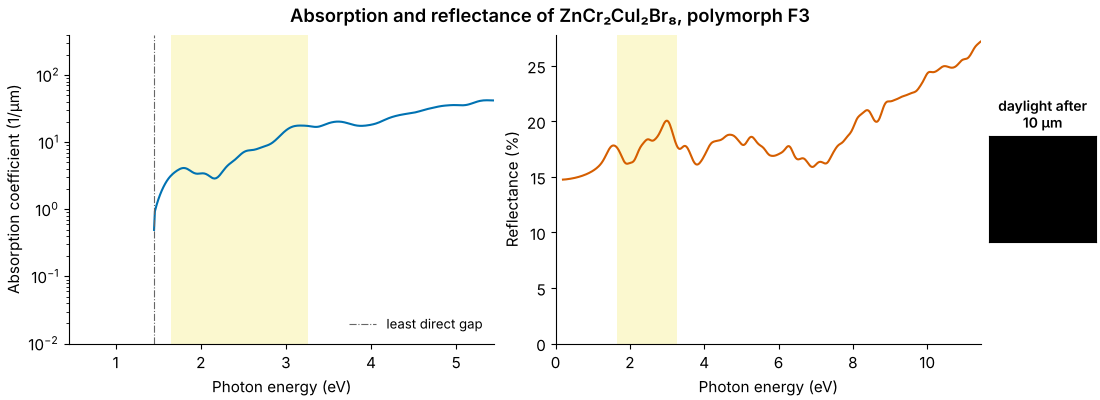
Ordering F3-262 (P1). The absorption coefficient of the mean permittivity (left), and the reflectance face on as a mean over polarisations, smoothed by 0.05 eV (middle), moved up by 0.91 eV to HSE06's gap. Yellow marks the visible range. The square is the colour of daylight after 10 µm of the crystal, with no loss to reflection.

Daylight that has passed 10 µm of the crystal has the CIELAB coordinates L* 0, a* 0, b* 0, which is black. With no shift it has L* 0, a* 0, b* 0, which is black. Daylight and the eye are the CIE's standards, D65 and the observer of 1931.

These are the most prominent peaks of the mean ε₂ between bands below 11 eV, after smoothing by 0.1 eV. The shares are those of the transitions within 0.25 eV of each, by the shells on which they start and end.

| Energy (eV) | ε₂ | Largest shares |
| --- | --- | --- |
| 1.78 | 0.97 | I p → Cu d 20%, Br p → Cu d 18% and Cu d → Cu d 14% |
| 3.14 | 2.54 | Br p → Cr d 18%, I p → Cr d 15% and Br p → Cu d 11% |
| 5.32 | 3.28 | Br p → Cr d 33%, Cu d → Cr d 12% and I p → Cr d 9% |

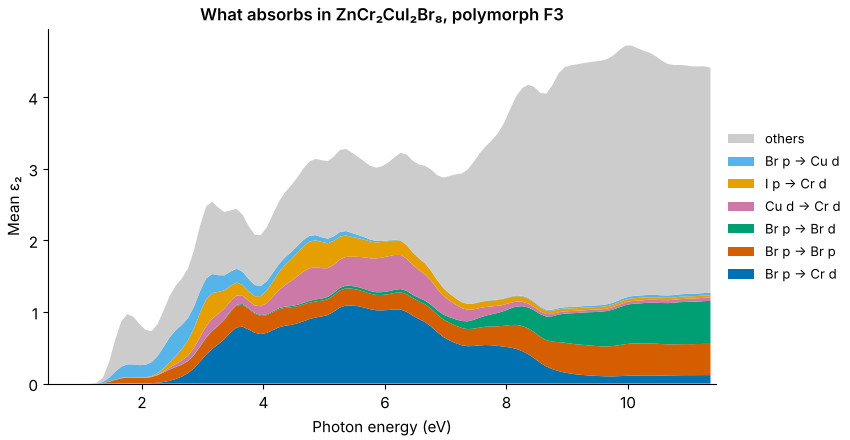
Ordering F3-262 (P1). The mean ε₂, moved up by 0.91 eV to HSE06's gap, smoothed by 0.1 eV and split by the shells on which its transitions start and end. The shares are those at the coarser mesh's points, by the states' weights in the atoms' spheres.

#### Energy loss and films

A fast electron loses energy in proportion to −Im(1/ε), which peaks at a plasmon, where ε₁ passes through zero. A peak at which ε₁ stays far from zero comes from transitions between bands, and the main plasmon can lie above the range shown. Local fields, which are left out, move such peaks, and transitions above 30 eV count here only by their static part. The curve is highest near the end of its range, and isn't reliable there, since local fields can damp such a rise strongly and the calculated bands are running out.

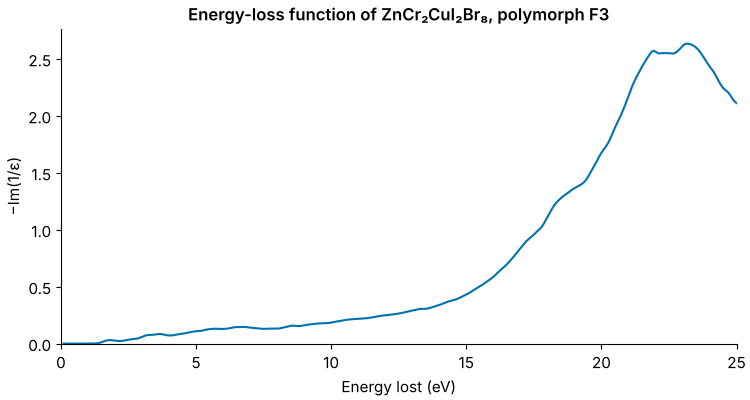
Ordering F3-262 (P1). The loss function of the mean permittivity, as fast electrons would see it at small angles, moved up by 0.91 eV to HSE06's gap, smoothed by 0.1 eV.

| Peak (eV) | −Im(1/ε) | ε₁ there | ε₂ there |
| --- | --- | --- | --- |
| 23.18 | 2.63 | 0.14 | 0.32 |

A free-standing film of thickness d passes the share |(1 − r²) e^(iδ) / (1 − r² e^(2iδ))|² of the light, with r = (√ε − 1)/(√ε + 1) and δ = 2π √ε d/λ. The table gives it in %, for the mean permittivity.

| Wavelength (nm) | 50 nm | 200 nm | 1000 nm |
| --- | --- | --- | --- |
| 193 | 6.4 | 0.0 | 0.0 |
| 248 | 13.2 | 0.1 | 0.0 |
| 355 | 26.7 | 1.6 | 0.0 |
| 405 | 26.9 | 2.3 | 0.0 |
| 486 | 37.1 | 16.4 | 0.0 |
| 589 | 47.6 | 33.1 | 3.2 |
| 656 | 48.5 | 29.6 | 1.8 |
| 1064 | 73.2 | 88.6 | 55.8 |
| 1550 | 85.6 | 56.1 | 97.3 |
| 2500 | 93.9 | 59.6 | 78.9 |

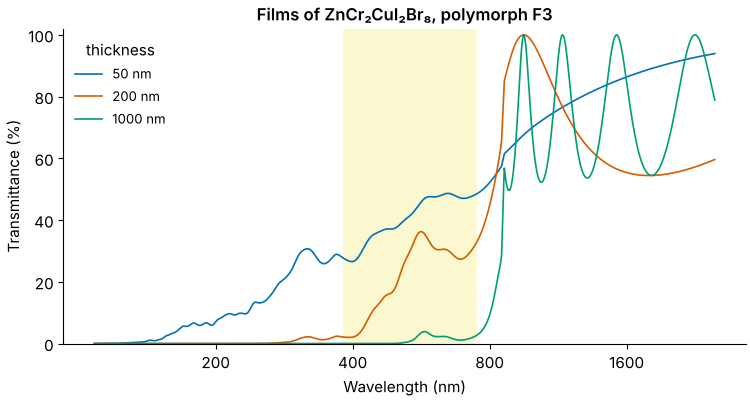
Ordering F3-262 (P1). The transmittance of free-standing films of fine grains, with their interference fringes, moved up by 0.91 eV to HSE06's gap. Yellow marks the visible range.

#### Refractive index

Under the gap the principal indices are the roots of the tensor's eigenvalues, and the birefringence is the greatest less the least. The lattice's part, which lowers the index in the infrared, is left out.

| Wavelength (nm) | Least | Middle | Greatest | Mean | Birefringence |
| --- | --- | --- | --- | --- | --- |
| 1064 | 2.208 | 2.370 | 2.416 | 2.331 | 0.209 |
| 1550 | 2.174 | 2.304 | 2.358 | 2.279 | 0.183 |
| 2500 | 2.160 | 2.279 | 2.334 | 2.257 | 0.174 |
| 5000 | 2.154 | 2.269 | 2.323 | 2.249 | 0.170 |

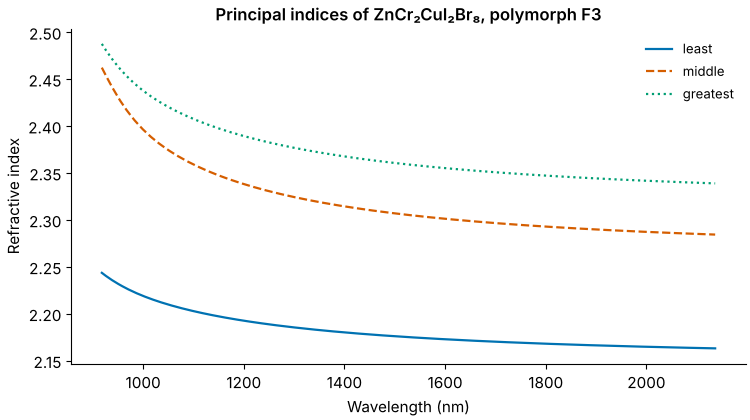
Ordering F3-262 (P1). The three principal refractive indices where the crystal doesn't absorb by direct transitions, moved up by 0.91 eV to HSE06's gap. The lattice's part is left out.

Up to 1.09 eV the mean permittivity fits Sellmeier's form n² = 4.1319 + 0.9172 λ²/(λ² − 0.33547), with λ in µm, and misses by 3.9e-04 as a root mean square. From it come the group index, n − λ dn/dλ, and the dispersion of the group velocity, λ³/(2πc²) d²n/dλ². The lattice's part, which turns the dispersion negative in the infrared, is left out.

| Wavelength (nm) | Index | Group index | Dispersion (fs²/mm) |
| --- | --- | --- | --- |
| 1550 | 2.280 | 2.356 | 753 |
| 2500 | 2.259 | 2.283 | 347 |

#### As a solar absorber

A film of thickness d with a mirror behind it absorbs the share 1 − exp(−2αd) of each energy in the standard spectrum AM1.5G (ASTM G173, 1000 W/m²), which gives its short-circuit current J. Its dark current is taken as the emission of a perfect absorber with its gap of 1.3167 eV, without spin–orbit coupling, at 300 K: J₀ = 2πq (kT)³ (x² + 2x + 2) exp(−x)/(h³c²) = 5.60e-17 mA/cm², with q the electron's charge and x the gap over kT. So a weak edge lowers the current, and isn't allowed to raise the open-circuit voltage, V = kT ln(J/J₀ + 1)/q. The efficiency is the greatest power on the diode's curve, J × V × the fill factor, over the sunlight's. All the sunlight above the gap would give 35.5 mA/cm² and 33.4%, which is Shockley and Queisser's limit. Defects, reflection and transport are left out.

| Thickness (nm) | J (mA/cm²) | Share of the light above the gap (%) | V (V) | Fill factor | Efficiency (%) |
| --- | --- | --- | --- | --- | --- |
| 50 | 10.94 | 31 | 1.029 | 0.885 | 10.0 |
| 100 | 17.02 | 48 | 1.041 | 0.886 | 15.7 |
| 200 | 23.46 | 66 | 1.049 | 0.886 | 21.8 |
| 500 | 29.13 | 82 | 1.055 | 0.887 | 27.2 |
| 1000 | 30.50 | 86 | 1.056 | 0.887 | 28.5 |
| 2000 | 30.80 | 87 | 1.056 | 0.887 | 28.8 |
| 5000 | 30.85 | 87 | 1.056 | 0.887 | 28.9 |

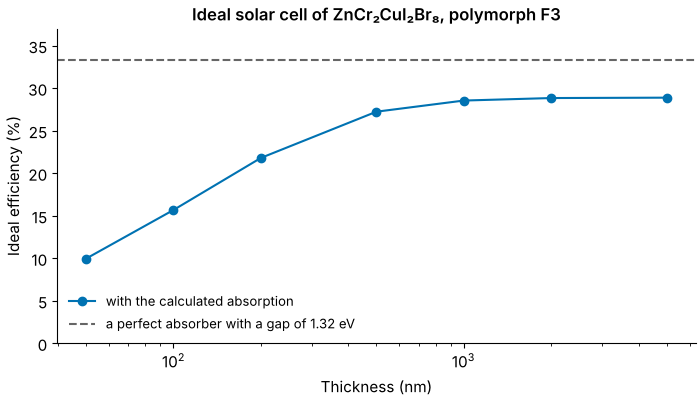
Ordering F3-262 (P1). An ideal solar cell's efficiency against the film's thickness, with two passes of the light and a perfect absorber's dark current.

#### Error bars

Each value was found again from the coarser mesh's spectrum, and with the gap raised by its own error bar. Its error bar is the root of the sum of the two changes' squares. That covers the sampling of the Brillouin zone alone. The last column has each value with r²SCAN+rVV10+U's own gap, and so shows how much it hangs on the functional. Neither covers excitons, local fields or the lattice's motion.

|  | Finer mesh | Coarser mesh | Gap raised by its error bar | ± | Shifted by 0.69 eV | With no shift |
| --- | --- | --- | --- | --- | --- | --- |
| Mean electronic permittivity after the shift | 5.048 | 5.058 | 5.047 | 0.009 | 5.219 | 5.997 |
| Least principal permittivity | 4.630 | 4.599 | 4.628 | 0.031 | 4.763 | 5.333 |
| Greatest principal permittivity | 5.383 | 5.361 | 5.382 | 0.022 | 5.579 | 6.476 |
| Mean index at 1064 nm | 2.3312 | 2.3361 | 2.3305 | 0.0050 | – | – |
| Birefringence at 1064 nm without local fields | 0.2089 | 0.2186 | 0.2086 | 0.0097 | – | – |
| Energy at which absorption first reaches 1 per µm (eV) | 1.466 | 1.454 | 1.468 | 0.013 | 1.269 | 0.676 |
| Absorption 0.5 eV above the least direct gap (1/µm) | 3.40 | 3.11 | 3.41 | 0.30 | 3.00 | 1.75 |
| Absorption 1 eV above the least direct gap (1/µm) | 6.27 | 6.52 | 6.28 | 0.25 | 5.69 | 3.83 |
| Ideal solar efficiency of a 500 nm film (%) | 27.24 | 27.51 | 27.24 | 0.27 | 26.56 | 8.43 |
| Ideal solar efficiency of a 2 µm film (%) | 28.84 | 28.88 | 28.83 | 0.04 | 28.31 | 9.68 |
| Solar limit of a perfect absorber with the same gap (%) | 33.37 | 33.37 | 33.40 | 0.03 | 32.98 | 10.13 |
| Reflectance at 589 nm (%) | 16.33 | 16.34 | 16.32 | 0.02 | 18.08 | 20.86 |

The error bar of HSE06's gaps is the 0.0021 eV between its two meshes, and covers the mesh alone.

### Ordering F3-566 (P1)

#### Set-up

The cell has 42 atoms, and these vectors in Å, which fix the axes x, y and z and all fractional coordinates: a₁ = (9.8689, -0.0105, -0.0037); a₂ = (-4.6036, 10.7958, 0.0217); a₃ = (-1.6046, -4.3294, 10.8530). The ground state is that of r²SCAN+rVV10 in VASP, at 600 eV on a 2×2×2 mesh, with 363 valence electrons. A Hubbard U − J of 2.2 eV on the d shell of Cr is added, as calculated in VASP for this composition, chosen within the range tried to match HSE06's moment, and the structure is kept as it was relaxed, without a U and with the relaxation's own spins. The spins are parallel, as in the relaxation, which need not be the lowest order.

```
       N       E                     dE             d eps       ncg     rms          rms(c)
DAV:   1     0.616117534060E+04    0.61612E+04   -0.14173E+05  8640   0.196E+03
DAV:   2     0.983015843515E+03   -0.51782E+04   -0.48634E+04 11085   0.827E+02
DAV:   3    -0.428422695866E+03   -0.14114E+04   -0.13176E+04 12720   0.437E+02
DAV:   4    -0.710366878414E+03   -0.28194E+03   -0.27005E+03 15360   0.271E+02
DAV:   5    -0.749587769971E+03   -0.39221E+02   -0.38040E+02 15360   0.136E+02
DAV:   6    -0.755365534383E+03   -0.57778E+01   -0.56160E+01 15360   0.556E+01    0.517E+01
DAV:   7    -0.635033637494E+03    0.12033E+03   -0.13669E+02 14385   0.102E+02    0.257E+01
DAV:   8    -0.639835727526E+03   -0.48021E+01   -0.22109E+01 15135   0.322E+01    0.235E+01
DAV:   9    -0.641346906129E+03   -0.15112E+01   -0.51529E+00 15270   0.152E+01    0.174E+01
DAV:  10    -0.641906417127E+03   -0.55951E+00   -0.26152E+00 14655   0.142E+01    0.850E+00
DAV:  11    -0.642155572524E+03   -0.24916E+00   -0.20336E+00 15105   0.786E+00    0.345E+00
DAV:  12    -0.642316283282E+03   -0.16071E+00   -0.29189E-01 13590   0.589E+00    0.181E+00
DAV:  13    -0.642321791780E+03   -0.55085E-02   -0.68594E-02 15150   0.183E+00    0.140E+00
DAV:  14    -0.642323117558E+03   -0.13258E-02   -0.35342E-02 14835   0.124E+00    0.553E-01
DAV:  15    -0.642323202985E+03   -0.85428E-04   -0.82585E-03 15090   0.796E-01    0.304E-01
DAV:  16    -0.642324090768E+03   -0.88778E-03   -0.40110E-03 15120   0.365E-01    0.126E-01
DAV:  17    -0.642324045770E+03    0.44998E-04   -0.54716E-04 13455   0.195E-01    0.900E-02
DAV:  18    -0.642324052866E+03   -0.70953E-05   -0.27596E-04 13245   0.747E-02    0.589E-02
DAV:  19    -0.642324027658E+03    0.25208E-04   -0.42420E-05  8295   0.725E-02    0.267E-02
DAV:  20    -0.642324013098E+03    0.14560E-04   -0.38118E-05  7035   0.540E-02    0.169E-02
DAV:  21    -0.642324013726E+03   -0.62821E-06   -0.20645E-05  6525   0.474E-02
   1 F= -.64232401E+03 E0= -.64232401E+03  d E =-.411312E-13  mag=    20.9996
```

Its density was then held while many empty bands were found on other meshes. ε₂ is the sum of the squared dipoles of all the vertical transitions at each energy, broadened by Gaussians of 0.1 eV, since tetrahedra need too much memory in so large a cell. This treats electrons and holes as independent, so it has no excitons, no local fields and no transitions that need a phonon. These are the optical run's main settings.

```
ENCUT = 600
NBANDS = 513
ISMEAR = 0
SIGMA = 0.1
ISPIN = 2
LDAU = True
LDAUL = 2 -1 -1 -1 -1
LDAUU = 2.2 0.0 0.0 0.0 0.0
METAGGA = R2SCAN
LUSE_VDW = True
BPARAM = 11.95
CPARAM = 0.0093
ICHARG = 11
LOPTICS = True
OMEGAMAX = 120
NEDOS = 12001
CSHIFT = 1e-06
```

#### Convergence

On the 2×1×1 mesh VASP's real part begins with the static tensor:

```
  frequency dependent      REAL DIELECTRIC FUNCTION (independent particle, no local field effects) density-density
     E(ev)        X           Y           Z
    0.000000    7.095711    6.257711    7.212007
```

On the 3×2×2 mesh VASP's real part begins with the static tensor:

```
  frequency dependent      REAL DIELECTRIC FUNCTION (independent particle, no local field effects) density-density
     E(ev)        X           Y           Z
    0.000000    7.039441    6.272843    6.619270
```

| Mesh | Distinct points | Bands | Complete to (eV) | Least direct gap (eV) | ε₁(0) along x | Along y | Along z | Mean |
| --- | --- | --- | --- | --- | --- | --- | --- | --- |
| 2×1×1 | 2 | 540 | 24.77 | 0.326 | 6.930 | 6.181 | 7.127 | 6.746 |
| 3×2×2 | 8 | 540 | 24.4 | 0.334 | 6.931 | 6.211 | 6.481 | 6.541 |

A run is complete up to its top band's lowest level, measured from the valence top. VASP rounds the number of bands up to suit its processors, so two meshes can have unlike numbers. The finer mesh is the one used from here on. As a check, the static limit was also summed directly from the dipoles at the mesh's points, as ε = 1 + (8π e²/V) Σ w r²/ΔE, where r² is the squared dipole as a mean over x, y and z, with e² = 14.400 eV Å, V = 1156.57 Å³ and w each point's weight with its spins. That gives 6.546, against 6.644 from VASP. Up to 22 eV, where both runs are complete, this sum is 6.703 on the coarser mesh and 6.505 on the finer. The table shows how this sum and the oscillator strengths build up with the transitions' energy.

| Up to (eV) | ε₁(0) so far | Electrons' worth of strength |
| --- | --- | --- |
| 1 | 1.888 | 0.27 |
| 2 | 2.394 | 1.24 |
| 3 | 2.962 | 4.23 |
| 4 | 3.434 | 9.17 |
| 5 | 3.897 | 16.99 |
| 6 | 4.280 | 26.65 |
| 7 | 4.570 | 37.02 |
| 8 | 4.928 | 53.91 |
| 10 | 5.556 | 96.40 |
| 12 | 6.018 | 142.87 |
| 14 | 6.272 | 178.15 |
| 16 | 6.382 | 198.71 |
| 18 | 6.442 | 213.16 |
| 20 | 6.482 | 224.98 |
| 22 | 6.505 | 233.74 |
| 24 | 6.521 | 240.68 |
| 26 | 6.531 | 245.74 |
| 28 | 6.535 | 248.45 |
| 30 | 6.536 | 249.20 |
| all | 6.546 | 266.25 |

A complete set of bands would give about the cell's 363 electrons, so 97 are missing, all in transitions above 24.4 eV. One electron's strength at the energy ΔE adds (4π e² ħ²/mV)/ΔE² = 1.19 eV²/ΔE² to the static permittivity. So the permittivity here is too low, by at most 97 × 1.19/24.4² = 0.19, and by less as far as those transitions lie higher.

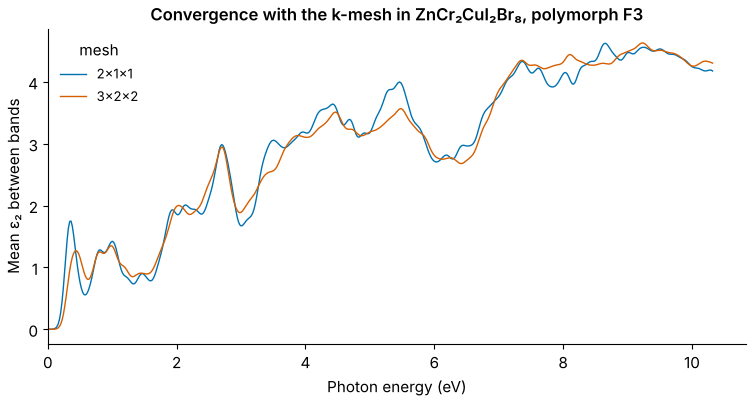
Ordering F3-566 (P1). The mean ε₂ of transitions between bands on each k-mesh, as calculated, with no shift and no further smoothing.

#### The gap

The band edges were sought on the finer mesh and in a further run at the held density, at Γ and at the points where the band edges lay without a U. These are VASP's levels in eV round the gap, where the edges and the least direct gap lie.

```
 spin component 2
 k-point     2 :       0.5000    0.0000    0.0000
  band No.  band energies     occupation
    170       1.6645      1.00000
    171       1.8082      1.00000
    172       2.1338      0.00000
    173       2.2536      0.00000
 spin component 2
 k-point     3 :       0.0000    0.0000    0.0000
  band No.  band energies     occupation
    170       1.6267      1.00000
    171       1.7551      1.00000
    172       2.1068      0.00000
    173       2.2737      0.00000
```

So r²SCAN+rVV10+U has the valence top at (0.5, 0, 0), spin 2 and the conduction bottom at Γ, spin 2, and its gap is 2.1068 − 1.8082 = 0.299 eV. The least direct gap is 0.326 eV, at (0.5, 0, 0), spin 2.

A semilocal functional tends to make gaps too narrow, so the levels were calculated again in the hybrid HSE06, with no U. A gap needs fewer k-points than a spectrum does. It was run at 500 eV on a 2×2×1 mesh, with the points where the band edges lay without a U added at no weight where the mesh lacks them. r²SCAN+U was run first with the same settings and no rVV10, to give the starting orbitals and a gap to compare with.

```
 spin component 1
 k-point     1 :       0.0000    0.0000    0.0000
  band No.  band energies     occupation
    191       1.6207      1.00000
    192       1.6817      1.00000
    193       3.3547      0.00000
    194       3.3788      0.00000
 k-point     2 :       0.5000    0.0000    0.0000
  band No.  band energies     occupation
    191       1.6137      1.00000
    192       1.7049      1.00000
    193       3.3662      0.00000
    194       3.4153      0.00000
 k-point     3 :       0.0000    0.5000    0.0000
  band No.  band energies     occupation
    191       1.6030      1.00000
    192       1.6945      1.00000
    193       3.3847      0.00000
    194       3.4321      0.00000
 k-point     4 :       0.5000    0.5000    0.0000
  band No.  band energies     occupation
    191       1.5400      1.00000
    192       1.6359      1.00000
    193       3.3476      0.00000
    194       3.3921      0.00000
 spin component 2
 k-point     1 :       0.0000    0.0000    0.0000
  band No.  band energies     occupation
    170       1.6340      1.00000
    171       1.7618      1.00000
    172       2.1150      0.00000
    173       2.2886      0.00000
 k-point     2 :       0.5000    0.0000    0.0000
  band No.  band energies     occupation
    170       1.6687      1.00000
    171       1.8176      1.00000
    172       2.1417      0.00000
    173       2.2696      0.00000
 k-point     3 :       0.0000    0.5000    0.0000
  band No.  band energies     occupation
    170       1.6416      1.00000
    171       1.7841      1.00000
    172       2.1333      0.00000
    173       2.2905      0.00000
 k-point     4 :       0.5000    0.5000    0.0000
  band No.  band energies     occupation
    170       1.6512      1.00000
    171       1.6775      1.00000
    172       2.1567      0.00000
    173       2.2583      0.00000
```

Its gap is 2.1150 − 1.8176 = 0.297 eV, and its least direct gap among these few points 0.324 eV. The hybrid then took these settings and cycles.

```
ENCUT = 500
NBANDS = 208
ISPIN = 2
GGA = PE
LHFCALC = True
HFSCREEN = 0.20787
PRECFOCK = Fast
```

```
       N       E                     dE             d eps       ncg     rms          rms(c)
DAV:   1    -0.200000789459E+03   -0.20000E+03   -0.54055E+00  6128   0.316E+01    0.157E+00
DAV:   2    -0.200249661433E+03   -0.24887E+00   -0.22415E+00  6384   0.795E+00    0.140E+00
DAV:   3    -0.200258796526E+03   -0.91351E-02   -0.12852E-01  6496   0.285E+00    0.131E+00
DAV:   4    -0.200254558637E+03    0.42379E-02   -0.30949E-02  6048   0.135E+00    0.895E-01
DAV:   5    -0.200251748989E+03    0.28096E-02   -0.17052E-02  5808   0.104E+00    0.629E-01
DAV:   6    -0.200250425013E+03    0.13240E-02   -0.97822E-03  4592   0.791E-01    0.473E-01
DAV:   7    -0.200250038730E+03    0.38628E-03   -0.44129E-03  3488   0.523E-01    0.335E-01
DAV:   8    -0.200249819040E+03    0.21969E-03   -0.15902E-03  2320   0.410E-01
   1 F= -.20024982E+03 E0= -.20024982E+03  d E =-.152459E-60  mag=    21.0000
```

These are its levels at every point that was run.

```
 spin component 1
 k-point     1 :       0.0000    0.0000    0.0000
  band No.  band energies     occupation
    191       1.1179      1.00000
    192       1.1676      1.00000
    193       3.5945      0.00000
    194       3.6124      0.00000
 k-point     2 :       0.5000    0.0000    0.0000
  band No.  band energies     occupation
    191       1.0580      1.00000
    192       1.1767      1.00000
    193       3.6091      0.00000
    194       3.6597      0.00000
 k-point     3 :       0.0000    0.5000    0.0000
  band No.  band energies     occupation
    191       1.1133      1.00000
    192       1.1607      1.00000
    193       3.6329      0.00000
    194       3.6767      0.00000
 k-point     4 :       0.5000    0.5000    0.0000
  band No.  band energies     occupation
    191       0.9981      1.00000
    192       1.1140      1.00000
    193       3.5900      0.00000
    194       3.6307      0.00000
 spin component 2
 k-point     1 :       0.0000    0.0000    0.0000
  band No.  band energies     occupation
    170       1.0321      1.00000
    171       1.1367      1.00000
    172       2.4753      0.00000
    173       2.7222      0.00000
 k-point     2 :       0.5000    0.0000    0.0000
  band No.  band energies     occupation
    170       1.0153      1.00000
    171       1.1660      1.00000
    172       2.4967      0.00000
    173       2.7116      0.00000
 k-point     3 :       0.0000    0.5000    0.0000
  band No.  band energies     occupation
    170       1.0001      1.00000
    171       1.1531      1.00000
    172       2.4901      0.00000
    173       2.7190      0.00000
 k-point     4 :       0.5000    0.5000    0.0000
  band No.  band energies     occupation
    170       0.9583      1.00000
    171       1.0098      1.00000
    172       2.5094      0.00000
    173       2.6930      0.00000
```

The valence top lies at (0.5, 0, 0) in spin 1 and the conduction bottom at Γ in spin 2, so the gap is 2.4753 − 1.1767 = 1.299 eV. Among these points the least direct gap is 1.331 eV, at (0.5, 0, 0). At the same settings the hybrid thus changes the gap by +1.001 eV. Those settings, with no rVV10, a lower cutoff and fewer points, take the gap from r²SCAN+rVV10+U's 0.299 to 0.297 eV, which no error bar here covers. Against the gap of the spectrum's own bands, HSE06's lies 1.2986 − 0.2986 = 1.0000 eV higher. Moving all their empty levels up by that puts their least direct gap at 0.326 + 1.000 = 1.33 eV.

These are the gaps within each spin, from the levels of those two runs.

| Spin | r²SCAN+U (eV) | HSE06 (eV) | Change |
| --- | --- | --- | --- |
| 1 | 1.643 | 2.413 | +0.770 |
| 2 | 0.297 | 1.310 | +1.013 |

So one shift doesn't suit every transition. The table of error bars also has the values with all of them moved by 0.770 eV, which shows what that could do to the permittivity and index, and doesn't apply to the edge.

For an error bar both were run again on a 1×1×1 mesh. First r²SCAN+U, then HSE06:

```
 spin component 2
 k-point     2 :       0.5000    0.0000    0.0000
  band No.  band energies     occupation
    170       1.6691      1.00000
    171       1.8234      0.99997
    172       2.1395      0.00000
    173       2.2752      0.00000
 spin component 2
 k-point     1 :       0.0000    0.0000    0.0000
  band No.  band energies     occupation
    170       1.6358      1.00000
    171       1.7635      1.00000
    172       2.1140      0.00000
    173       2.2942      0.00000
```

```
 spin component 1
 k-point     2 :       0.5000    0.0000    0.0000
  band No.  band energies     occupation
    191       1.0701      1.00000
    192       1.1789      1.00000
    193       3.6078      0.00000
    194       3.6580      0.00000
 spin component 2
 k-point     1 :       0.0000    0.0000    0.0000
  band No.  band energies     occupation
    170       1.0226      1.00000
    171       1.1294      1.00000
    172       2.4870      0.00000
    173       2.7332      0.00000
```

Here the gaps are 2.1140 − 1.8234 = 0.291 eV and 2.4870 − 1.1789 = 1.308 eV, so the hybrid's change is +1.018 eV. HSE06's gaps on the two meshes differ by |1.2986 − 1.3081| = 0.0095 eV.

Heavy atoms' orbitals make up part of the band edges, so r²SCAN+U was also run with spinors and spin–orbit coupling, self-consistently on a 2×1×1 mesh with the points where the band edges lay without a U added, and with the spins along z. These are the edges without the coupling, and then with it, where each level holds one electron.

```
 spin component 2
 k-point     2 :       0.5000    0.0000    0.0000
  band No.  band energies     occupation
    170       1.6616      1.00000
    171       1.8219      1.00000
    172       2.1372      0.00000
    173       2.2710      0.00000
 spin component 2
 k-point     1 :       0.0000    0.0000    0.0000
  band No.  band energies     occupation
    170       1.6315      1.00000
    171       1.7619      1.00000
    172       2.1108      0.00000
    173       2.2892      0.00000
```

```
 k-point     2 :       0.5000    0.0000    0.0000
  band No.  band energies     occupation
    360       1.5942      1.00000
    361       1.7662      1.00000
    362       1.8126      1.00000
    363       1.8596      1.00000
    364       2.2509      0.00000
    365       2.3161      0.00000
    366       2.4045      0.00000
    367       3.3806      0.00000
```

The gap goes from 2.1108 − 1.8219 = 0.289 eV to 2.2509 − 1.8596 = 0.391 eV, a change of +0.102 eV. Added to HSE06's gap, that gives 1.40 eV. The spectrum below leaves the coupling out.

#### Which transitions are allowed

A transition's oscillator strength along an axis is f = ΔE |r|² / (ħ²/2m), with r the dipole between its two states, read from VASP's file WAVEDER. It is added up over degenerate levels, for one spin. ħ²/2m is 3.810 eV Å². Here and below, physical constants are CODATA's. V1 is the highest filled band and C1 the lowest empty one. Here a transition counts as allowed if f reaches 0.05 along some axis, as forbidden if it stays under 0.001, and as weak in between. These are the lowest at the points of the further run, among those from at most the 11 highest filled bands to at most the 7 lowest empty ones, with r²SCAN+rVV10+U's own energies.

At (0.333, 0, 0):

| ΔE (eV) | Spin | From | To | r² along x, y, z (Å²) | f along x | f along y | f along z | Kind |
| --- | --- | --- | --- | --- | --- | --- | --- | --- |
| 0.334 | 2 | V1 (Cu d 40%, Br p 29% and I p 28%) | C1 (Cu d 55%, I p 25% and Br p 18%) | 0.6405, 0.0582, 1.2424 | 0.0562 | 0.0051 | 0.1090 | allowed |
| 0.462 | 2 | V1 (Cu d 40%, Br p 29% and I p 28%) | C2 (Cu d 54%, Br p 26% and I p 17%) | 0.1598, 0.1846, 0.0069 | 0.0194 | 0.0224 | 0.0008 | weak |
| 0.462 | 2 | V2 (Cu d 48%, Br p 37% and I p 13%) | C1 (Cu d 55%, I p 25% and Br p 18%) | 0.1358, 0.0240, 0.5215 | 0.0165 | 0.0029 | 0.0633 | allowed |
| 0.590 | 2 | V2 (Cu d 48%, Br p 37% and I p 13%) | C2 (Cu d 54%, Br p 26% and I p 17%) | 0.0526, 0.0004, 0.2021 | 0.0081 | 0.0001 | 0.0313 | weak |
| 0.612 | 2 | V1 (Cu d 40%, Br p 29% and I p 28%) | C3 (Cu d 49%, I p 30% and Br p 17%) | 0.0056, 0.1521, 0.0620 | 0.0009 | 0.0244 | 0.0100 | weak |
| 0.740 | 2 | V2 (Cu d 48%, Br p 37% and I p 13%) | C3 (Cu d 49%, I p 30% and Br p 17%) | 0.1140, 0.0765, 0.2518 | 0.0221 | 0.0149 | 0.0489 | weak |
| 0.754 | 2 | V3 (Cu d 51%, Br p 34% and I p 12%) | C1 (Cu d 55%, I p 25% and Br p 18%) | 0.0641, 0.0424, 0.0421 | 0.0127 | 0.0084 | 0.0083 | weak |
| 0.802 | 2 | V4 (I p 55% and Br p 34%) | C1 (Cu d 55%, I p 25% and Br p 18%) | 0.0281, 0.2861, 0.1431 | 0.0059 | 0.0603 | 0.0301 | allowed |
| 0.882 | 2 | V3 (Cu d 51%, Br p 34% and I p 12%) | C2 (Cu d 54%, Br p 26% and I p 17%) | 0.0160, 0.0008, 0.0914 | 0.0037 | 0.0002 | 0.0212 | weak |
| 0.914 | 2 | V5 (I p 49%, Br p 31% and Cu d 16%) | C1 (Cu d 55%, I p 25% and Br p 18%) | 0.0042, 0.4603, 0.0439 | 0.0010 | 0.1104 | 0.0105 | allowed |
| 0.930 | 2 | V4 (I p 55% and Br p 34%) | C2 (Cu d 54%, Br p 26% and I p 17%) | 0.0050, 0.0040, 0.0421 | 0.0012 | 0.0010 | 0.0103 | weak |
| 0.951 | 2 | V6 (I p 59%, Br p 26% and Cu d 12%) | C1 (Cu d 55%, I p 25% and Br p 18%) | 0.0025, 0.3853, 0.2305 | 0.0006 | 0.0962 | 0.0575 | allowed |

At (0.5, 0, 0):

| ΔE (eV) | Spin | From | To | r² along x, y, z (Å²) | f along x | f along y | f along z | Kind |
| --- | --- | --- | --- | --- | --- | --- | --- | --- |
| 0.326 | 2 | V1 (Cu d 40%, Br p 31% and I p 28%) | C1 (Cu d 55%, I p 25% and Br p 18%) | 0.4011, 0.1332, 1.3723 | 0.0343 | 0.0114 | 0.1173 | allowed |
| 0.445 | 2 | V1 (Cu d 40%, Br p 31% and I p 28%) | C2 (Cu d 54%, Br p 26% and I p 17%) | 0.0117, 0.1428, 0.0607 | 0.0014 | 0.0167 | 0.0071 | weak |
| 0.469 | 2 | V2 (Cu d 48%, Br p 36% and I p 13%) | C1 (Cu d 55%, I p 25% and Br p 18%) | 0.0825, 0.0013, 0.7446 | 0.0102 | 0.0002 | 0.0917 | allowed |
| 0.589 | 2 | V2 (Cu d 48%, Br p 36% and I p 13%) | C2 (Cu d 54%, Br p 26% and I p 17%) | 0.0501, 0.0016, 0.1227 | 0.0077 | 0.0002 | 0.0190 | weak |
| 0.594 | 2 | V1 (Cu d 40%, Br p 31% and I p 28%) | C3 (Cu d 49%, I p 30% and Br p 18%) | 0.0002, 0.1428, 0.0357 | 0.0000 | 0.0223 | 0.0056 | weak |
| 0.738 | 2 | V2 (Cu d 48%, Br p 36% and I p 13%) | C3 (Cu d 49%, I p 30% and Br p 18%) | 0.0944, 0.0990, 0.3146 | 0.0183 | 0.0192 | 0.0609 | allowed |
| 0.767 | 2 | V3 (Cu d 49%, Br p 33% and I p 15%) | C1 (Cu d 55%, I p 25% and Br p 18%) | 0.0722, 0.0481, 0.0665 | 0.0145 | 0.0097 | 0.0134 | weak |
| 0.813 | 2 | V4 (I p 54% and Br p 34%) | C1 (Cu d 55%, I p 25% and Br p 18%) | 0.0415, 0.2824, 0.0978 | 0.0089 | 0.0603 | 0.0209 | allowed |
| 0.886 | 2 | V3 (Cu d 49%, Br p 33% and I p 15%) | C2 (Cu d 54%, Br p 26% and I p 17%) | 0.0073, 0.0037, 0.1059 | 0.0017 | 0.0009 | 0.0246 | weak |
| 0.922 | 2 | V5 (I p 43%, Br p 32% and Cu d 21%) | C1 (Cu d 55%, I p 25% and Br p 18%) | 0.0024, 0.3390, 0.0073 | 0.0006 | 0.0821 | 0.0018 | allowed |
| 0.933 | 2 | V4 (I p 54% and Br p 34%) | C2 (Cu d 54%, Br p 26% and I p 17%) | 0.0182, 0.0030, 0.0485 | 0.0044 | 0.0007 | 0.0119 | weak |
| 0.968 | 2 | V6 (I p 63%, Br p 22% and Cu d 12%) | C1 (Cu d 55%, I p 25% and Br p 18%) | 0.0001, 0.4745, 0.1518 | 0.0000 | 0.1206 | 0.0386 | allowed |

At Γ:

| ΔE (eV) | Spin | From | To | r² along x, y, z (Å²) | f along x | f along y | f along z | Kind |
| --- | --- | --- | --- | --- | --- | --- | --- | --- |
| 0.352 | 2 | V1 (Cu d 43%, Br p 27% and I p 27%) | C1 (Cu d 55%, I p 25% and Br p 18%) | 0.7800, 0.0339, 0.9040 | 0.0720 | 0.0031 | 0.0834 | allowed |
| 0.480 | 2 | V2 (Cu d 48%, Br p 31% and I p 19%) | C1 (Cu d 55%, I p 25% and Br p 18%) | 0.0043, 0.0003, 0.0196 | 0.0006 | 0.0000 | 0.0025 | weak |
| 0.519 | 2 | V1 (Cu d 43%, Br p 27% and I p 27%) | C2 (Cu d 53%, Br p 26% and I p 19%) | 0.0923, 0.1088, 0.0340 | 0.0126 | 0.0148 | 0.0046 | weak |
| 0.647 | 2 | V2 (Cu d 48%, Br p 31% and I p 19%) | C2 (Cu d 53%, Br p 26% and I p 19%) | 0.0144, 0.0400, 0.2537 | 0.0024 | 0.0068 | 0.0431 | weak |
| 0.654 | 2 | V3 (Cu d 45%, Br p 40% and I p 12%) | C1 (Cu d 55%, I p 25% and Br p 18%) | 0.0660, 0.0204, 0.0035 | 0.0113 | 0.0035 | 0.0006 | weak |
| 0.671 | 2 | V1 (Cu d 43%, Br p 27% and I p 27%) | C3 (Cu d 50%, I p 30% and Br p 17%) | 0.0007, 0.0517, 0.0525 | 0.0001 | 0.0091 | 0.0092 | weak |
| 0.707 | 2 | V4 (I p 46%, Br p 38% and Cu d 13%) | C1 (Cu d 55%, I p 25% and Br p 18%) | 0.1584, 0.1066, 0.0677 | 0.0294 | 0.0198 | 0.0126 | weak |
| 0.797 | 2 | V5 (I p 48% and Br p 39%) | C1 (Cu d 55%, I p 25% and Br p 18%) | 0.1244, 0.5608, 0.3212 | 0.0260 | 0.1173 | 0.0672 | allowed |
| 0.799 | 2 | V2 (Cu d 48%, Br p 31% and I p 19%) | C3 (Cu d 50%, I p 30% and Br p 17%) | 0.0820, 0.1125, 0.0006 | 0.0172 | 0.0236 | 0.0001 | weak |
| 0.821 | 2 | V3 (Cu d 45%, Br p 40% and I p 12%) | C2 (Cu d 53%, Br p 26% and I p 19%) | 0.0119, 0.0186, 0.0320 | 0.0026 | 0.0040 | 0.0069 | weak |
| 0.874 | 2 | V4 (I p 46%, Br p 38% and Cu d 13%) | C2 (Cu d 53%, Br p 26% and I p 19%) | 0.0476, 0.0055, 0.0156 | 0.0109 | 0.0013 | 0.0036 | weak |
| 0.906 | 2 | V6 (I p 52% and Br p 35%) | C1 (Cu d 55%, I p 25% and Br p 18%) | 0.0463, 0.1204, 0.1879 | 0.0110 | 0.0286 | 0.0447 | weak |

The lowest transition, at (0.5, 0, 0), goes from Cu d 40%, Br p 31% and I p 28% to Cu d 55%, I p 25% and Br p 18%. It is allowed, with f = 0.117 along z.

#### The spectrum

These are rows of VASP's imaginary part, every 0.1 eV and then every 0.5, on the 3×2×2 mesh, from just under the gap, before any shift.

```
  frequency dependent IMAGINARY DIELECTRIC FUNCTION (independent particle, no local field effects) density-density
     E(ev)      X         Y         Z
    0.100000    0.053469    0.030113    0.080717
    0.200000    0.170155    0.037741    0.220290
    0.300000    0.910062    0.135918    1.073754
    0.400000    1.641856    0.513006    1.536937
    0.500000    1.166935    0.890221    1.352469
    0.600000    0.463926    0.796042    1.232081
    0.700000    0.652048    0.959016    1.291382
    0.800000    0.856161    1.529976    1.331007
    0.900000    0.855266    1.797259    1.115832
    1.000000    1.357451    1.390803    1.215495
    1.100000    1.313268    0.963692    1.044015
    1.200000    0.982647    1.250382    0.758884
    1.300000    0.979700    1.039341    0.560451
    1.400000    1.337605    0.770393    0.600685
    1.500000    1.418279    0.689716    0.557577
    1.600000    1.544049    0.629732    0.594973
    1.700000    1.851034    0.611357    0.954354
    1.800000    2.020431    0.758429    1.371893
    1.900000    2.518807    0.949512    1.660096
    2.000000    2.955696    1.123081    1.919629
    2.100000    2.915265    1.118329    1.860323
    2.200000    2.636648    1.202665    1.733660
    2.300000    2.477288    1.462669    1.828580
    2.400000    2.412854    1.963225    1.824102
    2.500000    2.603287    2.599018    1.865279
    2.600000    2.939109    3.093080    1.877329
    2.700000    3.159673    3.617291    2.083054
    2.800000    2.866190    2.878918    1.950584
    2.900000    2.235431    2.114951    1.706583
    3.000000    2.025724    1.967269    1.695454
    3.100000    2.156210    2.111685    1.819292
    3.200000    2.367260    2.208407    1.954332
    3.300000    2.782360    2.364371    1.990542
    3.400000    3.113336    2.477880    1.964398
    3.500000    3.232771    2.433132    2.013594
    3.600000    3.400256    2.608116    2.150176
    3.700000    3.575588    2.905852    2.418086
    3.800000    3.664600    2.983801    2.650176
    3.900000    3.607322    3.066774    2.713964
    4.000000    3.340073    3.180031    2.776176
    4.100000    3.311509    3.357984    2.725970
    4.200000    3.650032    3.493114    2.575717
    4.300000    3.914945    3.611042    2.452544
    4.400000    3.910194    3.961808    2.483548
    4.500000    3.752831    4.212146    2.512901
    4.600000    3.449525    3.870164    2.530590
    4.700000    3.340066    3.668571    2.698504
    4.800000    3.231874    3.527319    2.765421
    4.900000    3.155575    3.405017    2.830337
    5.000000    3.216337    3.358732    2.983365
    5.100000    3.446854    3.123378    3.121949
    5.200000    3.741552    2.969735    3.193944
    5.300000    3.847217    3.005596    3.347281
    5.400000    3.801910    3.041637    3.638813
    5.500000    3.787534    2.993876    3.885246
    5.600000    3.546453    2.884583    3.786647
    5.700000    3.243341    2.866269    3.675707
    5.800000    3.124616    2.861768    3.483264
    5.900000    2.983125    2.792322    3.277544
    6.000000    2.711018    2.692551    3.045519
    6.100000    2.526385    2.730516    3.017091
    6.200000    2.334880    2.876332    3.078761
    6.300000    2.307714    3.041059    2.923142
    6.400000    2.303066    3.037773    2.697252
    6.500000    2.394548    3.040538    2.738193
    6.600000    2.572996    3.027568    2.882062
    6.700000    2.940076    3.316218    3.017808
    6.800000    3.276800    3.546626    3.172906
    6.900000    3.489579    3.885693    3.376784
    7.000000    3.771377    4.150677    3.663912
    7.100000    4.089876    4.032496    3.839435
    7.200000    4.337230    4.122494    3.974138
    7.300000    4.403910    4.220967    4.291194
    7.400000    4.287468    4.313989    4.403324
    7.500000    4.234193    4.287827    4.305157
    7.600000    4.213709    4.276065    4.326803
    7.700000    4.155142    4.304337    4.179506
    7.800000    4.166686    4.387810    4.144809
    7.900000    4.216208    4.399696    4.199139
    8.000000    4.300243    4.264659    4.414511
    8.100000    4.477772    4.368821    4.470706
    8.200000    4.400850    4.405426    4.276362
    8.300000    4.399682    4.293105    4.255640
    8.400000    4.384688    4.275573    4.165578
    8.500000    4.435969    4.259187    4.131876
    8.600000    4.490489    4.236718    4.163111
    8.700000    4.441763    4.231632    4.199047
    8.800000    4.458539    4.246455    4.342288
    8.900000    4.607792    4.257070    4.453274
    9.000000    4.593891    4.288084    4.626911
    9.100000    4.545943    4.329085    4.732230
    9.200000    4.710584    4.397868    4.748964
    9.300000    4.700847    4.387256    4.674557
    9.400000    4.526461    4.384551    4.593826
    9.500000    4.514210    4.453017    4.571041
    9.600000    4.475102    4.430043    4.551469
    9.700000    4.418848    4.456770    4.529553
    9.800000    4.324856    4.470440    4.460742
    9.900000    4.238480    4.309392    4.430593
   10.000000    4.161468    4.189549    4.418235
   10.100000    4.114890    4.312220    4.447565
   10.200000    4.233070    4.305764    4.463099
   10.300000    4.267127    4.164737    4.497885
   10.500000    4.238984    4.013781    4.388784
   11.000000    3.817786    3.972147    4.362972
   11.500000    3.597803    3.696912    3.890847
   12.000000    3.379558    3.332987    3.553566
   12.500000    3.095651    3.008868    2.992504
   13.000000    2.528514    2.495801    2.557092
   13.500000    2.100532    2.176446    2.026471
   14.000000    1.674341    1.827338    1.857441
   14.500000    1.498463    1.471711    1.479407
   15.000000    1.289424    1.266264    1.255264
   15.500000    1.107448    1.128581    1.033858
   16.000000    0.929569    0.955252    0.956593
   16.500000    0.836293    0.913388    0.851219
   17.000000    0.778535    0.794742    0.785452
   17.500000    0.703904    0.726148    0.747171
   18.000000    0.639455    0.704559    0.731021
   18.500000    0.624743    0.672817    0.652594
   19.000000    0.564375    0.579104    0.595542
   19.500000    0.502199    0.546768    0.508931
   20.000000    0.454327    0.462126    0.448376
   20.500000    0.428796    0.438292    0.420083
   21.000000    0.374092    0.382929    0.373076
   21.500000    0.357709    0.371639    0.366330
   22.000000    0.330315    0.346751    0.340541
   22.500000    0.293852    0.323572    0.309136
   23.000000    0.274708    0.284343    0.282381
   23.500000    0.256949    0.258001    0.259139
   24.000000    0.234528    0.230605    0.235391
```

Every transition under 30 eV was moved up by the 1.000 eV that brings the gap to HSE06's, with its dipole kept, and ε₁ was found again. That takes the mean static permittivity from 6.54 to 5.14, with principal values from 4.75 to 5.53.

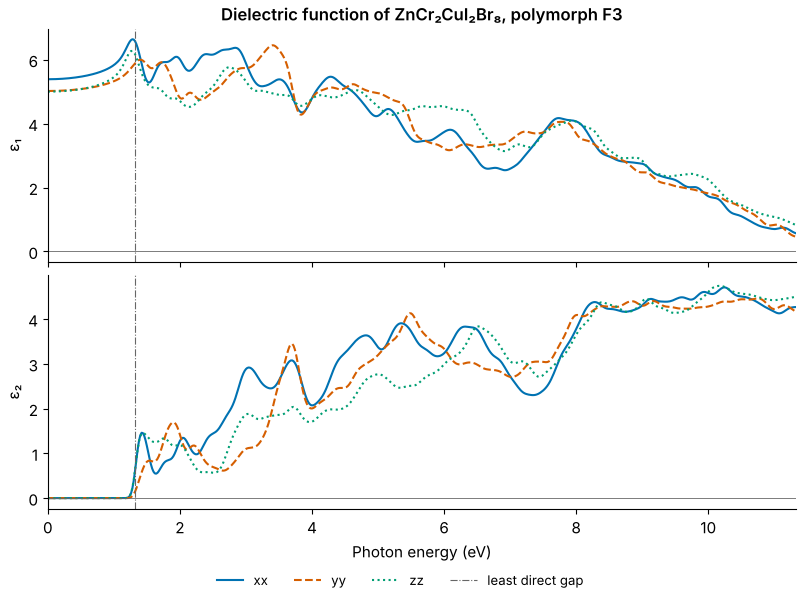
Ordering F3-566 (P1). The real (top) and imaginary (bottom) diagonal parts of the dielectric tensor from independent transitions in r²SCAN+rVV10+U, moved up by 1.00 eV to HSE06's gap, smoothed by 0.05 eV.

The table gives the tensor that results, in the axes above, each value as a mean over 0.02 eV. The complex index is n + ik = √ε, the absorption coefficient is α = 4πk/λ, and the reflectance face on is |(√ε − 1)/(√ε + 1)|². In the table n, k and α are those of the mean of the tensor's diagonal, and R is the mean over its three principal polarisations.

| Energy (eV) | ε₁ xx | ε₁ yy | ε₁ zz | ε₁ xy | ε₁ xz | ε₁ yz | ε₂ xx | ε₂ yy | ε₂ zz | ε₂ xy | ε₂ xz | ε₂ yz | n | k | α (1/µm) | R (%) |
| --- | --- | --- | --- | --- | --- | --- | --- | --- | --- | --- | --- | --- | --- | --- | --- | --- |
| 0.0 | 5.39 | 5.02 | 5.00 | -0.08 | -0.27 | -0.15 | 0.00 | 0.00 | 0.00 | 0.00 | 0.00 | 0.00 | 2.266 | 0.000 | 0.00 | 15.0 |
| 0.4 | 5.44 | 5.06 | 5.05 | -0.08 | -0.29 | -0.15 | 0.00 | 0.00 | 0.00 | 0.00 | 0.00 | 0.00 | 2.276 | 0.000 | 0.00 | 15.2 |
| 0.5 | 5.47 | 5.08 | 5.08 | -0.08 | -0.30 | -0.15 | 0.00 | 0.00 | 0.00 | 0.00 | 0.00 | 0.00 | 2.282 | 0.000 | 0.00 | 15.2 |
| 0.6 | 5.51 | 5.11 | 5.11 | -0.08 | -0.31 | -0.15 | 0.00 | 0.00 | 0.00 | 0.00 | 0.00 | 0.00 | 2.290 | 0.000 | 0.00 | 15.3 |
| 0.7 | 5.56 | 5.14 | 5.16 | -0.09 | -0.33 | -0.15 | 0.00 | 0.00 | 0.00 | 0.00 | 0.00 | 0.00 | 2.300 | 0.000 | 0.00 | 15.5 |
| 0.8 | 5.62 | 5.19 | 5.23 | -0.09 | -0.35 | -0.15 | 0.00 | 0.00 | 0.00 | 0.00 | 0.00 | 0.00 | 2.312 | 0.000 | 0.00 | 15.7 |
| 0.9 | 5.70 | 5.25 | 5.32 | -0.10 | -0.39 | -0.15 | 0.00 | 0.00 | 0.00 | 0.00 | 0.00 | 0.00 | 2.329 | 0.000 | 0.00 | 15.9 |
| 1.0 | 5.82 | 5.32 | 5.44 | -0.10 | -0.45 | -0.15 | 0.00 | 0.00 | 0.00 | 0.00 | 0.00 | 0.00 | 2.351 | 0.000 | 0.00 | 16.2 |
| 1.1 | 6.01 | 5.42 | 5.65 | -0.12 | -0.57 | -0.14 | 0.00 | 0.00 | 0.00 | 0.00 | 0.00 | 0.00 | 2.387 | 0.000 | 0.00 | 16.7 |
| 1.2 | 6.40 | 5.58 | 6.10 | -0.15 | -0.85 | -0.10 | 0.00 | 0.00 | 0.00 | 0.00 | 0.00 | 0.00 | 2.455 | 0.000 | 0.00 | 17.6 |
| 1.3 | 6.77 | 5.84 | 6.39 | -0.17 | -0.97 | -0.08 | 0.00 | 0.00 | 0.00 | 0.00 | 0.00 | 0.00 | 2.517 | 0.000 | 0.00 | 18.5 |
| 1.4 | 6.08 | 6.06 | 5.65 | 0.07 | -0.07 | -0.25 | 1.63 | 0.49 | 1.55 | -0.16 | -1.20 | 0.21 | 2.448 | 0.250 | 3.55 | 18.5 |
| 1.5 | 5.18 | 5.83 | 5.21 | 0.06 | 0.44 | -0.30 | 1.21 | 0.88 | 1.39 | 0.14 | -0.57 | 0.11 | 2.338 | 0.248 | 3.77 | 16.7 |
| 1.6 | 5.45 | 5.68 | 5.11 | -0.18 | 0.16 | -0.38 | 0.47 | 0.78 | 1.23 | 0.13 | -0.07 | 0.25 | 2.334 | 0.177 | 2.87 | 16.3 |
| 1.7 | 5.94 | 5.98 | 5.12 | -0.22 | -0.20 | -0.74 | 0.65 | 0.95 | 1.29 | -0.06 | -0.25 | 0.09 | 2.392 | 0.201 | 3.47 | 17.1 |
| 1.8 | 5.89 | 5.79 | 4.82 | -0.04 | 0.07 | -0.75 | 0.87 | 1.53 | 1.36 | -0.07 | -0.48 | -0.42 | 2.360 | 0.265 | 4.84 | 16.9 |
| 1.9 | 6.06 | 5.30 | 4.80 | -0.08 | 0.25 | -0.33 | 0.86 | 1.76 | 1.12 | 0.15 | -0.17 | -0.67 | 2.336 | 0.267 | 5.13 | 16.7 |
| 2.0 | 6.09 | 4.68 | 4.73 | -0.38 | 0.08 | 0.03 | 1.36 | 1.44 | 1.24 | 0.11 | -0.01 | -0.47 | 2.291 | 0.293 | 5.95 | 16.1 |
| 2.1 | 5.60 | 4.94 | 4.51 | -0.41 | 0.00 | 0.04 | 1.30 | 0.99 | 1.03 | -0.20 | 0.06 | -0.29 | 2.253 | 0.245 | 5.22 | 15.3 |
| 2.2 | 5.70 | 4.95 | 4.53 | -0.18 | -0.26 | 0.09 | 0.99 | 1.25 | 0.76 | -0.33 | 0.08 | -0.16 | 2.261 | 0.220 | 4.92 | 15.3 |
| 2.3 | 6.06 | 4.70 | 4.77 | -0.08 | -0.36 | -0.02 | 0.98 | 1.03 | 0.56 | -0.21 | -0.18 | -0.04 | 2.283 | 0.187 | 4.36 | 15.5 |
| 2.4 | 6.20 | 4.82 | 4.98 | -0.10 | -0.22 | -0.10 | 1.33 | 0.77 | 0.59 | -0.21 | -0.29 | -0.03 | 2.318 | 0.193 | 4.70 | 16.0 |
| 2.5 | 6.13 | 5.00 | 5.14 | -0.07 | -0.18 | -0.15 | 1.44 | 0.69 | 0.56 | -0.22 | -0.24 | -0.05 | 2.336 | 0.192 | 4.87 | 16.3 |
| 2.6 | 6.28 | 5.13 | 5.47 | 0.00 | -0.20 | -0.22 | 1.55 | 0.63 | 0.59 | -0.18 | -0.31 | -0.07 | 2.380 | 0.194 | 5.12 | 16.9 |
| 2.7 | 6.32 | 5.40 | 5.78 | -0.09 | -0.08 | -0.24 | 1.84 | 0.61 | 0.96 | -0.11 | -0.31 | -0.18 | 2.426 | 0.234 | 6.40 | 17.7 |
| 2.8 | 6.36 | 5.60 | 5.75 | -0.09 | -0.19 | -0.15 | 2.04 | 0.76 | 1.39 | -0.22 | -0.16 | -0.23 | 2.446 | 0.285 | 8.09 | 18.2 |
| 2.9 | 6.37 | 5.74 | 5.60 | -0.05 | -0.40 | -0.10 | 2.54 | 0.95 | 1.68 | -0.22 | -0.40 | -0.21 | 2.455 | 0.351 | 10.32 | 18.6 |
| 3.0 | 5.88 | 5.73 | 5.32 | -0.04 | -0.14 | -0.10 | 2.94 | 1.12 | 1.90 | -0.25 | -0.69 | -0.20 | 2.411 | 0.412 | 12.54 | 18.5 |
| 3.1 | 5.40 | 5.78 | 5.03 | 0.03 | 0.14 | -0.04 | 2.90 | 1.12 | 1.85 | -0.29 | -0.54 | -0.22 | 2.361 | 0.415 | 13.03 | 18.0 |
| 3.2 | 5.15 | 6.04 | 5.03 | 0.14 | 0.09 | 0.00 | 2.64 | 1.20 | 1.73 | -0.23 | -0.37 | -0.17 | 2.358 | 0.394 | 12.76 | 17.7 |
| 3.3 | 5.18 | 6.29 | 5.00 | 0.09 | 0.02 | 0.03 | 2.48 | 1.46 | 1.82 | -0.15 | -0.45 | -0.13 | 2.378 | 0.404 | 13.52 | 18.0 |
| 3.4 | 5.28 | 6.51 | 4.95 | 0.11 | 0.10 | 0.01 | 2.43 | 1.98 | 1.83 | -0.25 | -0.52 | -0.05 | 2.401 | 0.433 | 14.91 | 18.4 |
| 3.5 | 5.42 | 6.31 | 4.88 | 0.29 | 0.20 | -0.01 | 2.61 | 2.60 | 1.86 | -0.17 | -0.56 | -0.05 | 2.404 | 0.490 | 17.40 | 18.7 |
| 3.6 | 5.29 | 6.04 | 4.91 | 0.26 | 0.36 | 0.04 | 2.95 | 3.08 | 1.88 | 0.04 | -0.54 | 0.04 | 2.391 | 0.551 | 20.09 | 19.0 |
| 3.7 | 4.85 | 5.12 | 4.80 | 0.07 | 0.49 | -0.14 | 3.14 | 3.63 | 2.08 | 0.11 | -0.43 | 0.22 | 2.310 | 0.638 | 23.94 | 18.9 |
| 3.8 | 4.35 | 4.17 | 4.52 | 0.00 | 0.59 | -0.39 | 2.85 | 2.87 | 1.94 | 0.00 | -0.29 | 0.10 | 2.168 | 0.590 | 22.71 | 16.7 |
| 3.9 | 4.35 | 4.39 | 4.60 | 0.02 | 0.62 | -0.43 | 2.25 | 2.12 | 1.71 | -0.02 | -0.06 | -0.12 | 2.160 | 0.469 | 18.53 | 15.4 |
| 4.0 | 4.82 | 4.82 | 4.78 | 0.01 | 0.49 | -0.36 | 2.03 | 1.96 | 1.69 | -0.03 | 0.12 | -0.25 | 2.233 | 0.424 | 17.17 | 15.9 |
| 4.1 | 5.13 | 5.02 | 4.90 | 0.01 | 0.33 | -0.29 | 2.16 | 2.12 | 1.82 | -0.06 | 0.21 | -0.30 | 2.284 | 0.446 | 18.52 | 16.8 |
| 4.2 | 5.40 | 5.08 | 4.87 | 0.05 | 0.14 | -0.24 | 2.37 | 2.20 | 1.96 | -0.05 | 0.18 | -0.34 | 2.310 | 0.471 | 20.04 | 17.3 |
| 4.3 | 5.50 | 5.15 | 4.81 | 0.00 | 0.05 | -0.15 | 2.78 | 2.36 | 1.99 | -0.01 | 0.06 | -0.37 | 2.327 | 0.511 | 22.28 | 17.8 |
| 4.4 | 5.31 | 5.07 | 4.84 | -0.03 | 0.06 | -0.10 | 3.12 | 2.48 | 1.97 | -0.07 | -0.08 | -0.30 | 2.317 | 0.544 | 24.25 | 18.0 |
| 4.5 | 5.15 | 5.08 | 4.93 | 0.00 | 0.18 | -0.15 | 3.23 | 2.44 | 2.02 | -0.09 | -0.15 | -0.30 | 2.315 | 0.553 | 25.24 | 18.1 |
| 4.6 | 5.04 | 5.27 | 5.04 | -0.02 | 0.31 | -0.15 | 3.42 | 2.61 | 2.16 | -0.10 | -0.09 | -0.40 | 2.336 | 0.584 | 27.23 | 18.6 |
| 4.7 | 4.82 | 5.17 | 5.05 | 0.02 | 0.35 | -0.06 | 3.57 | 2.89 | 2.40 | -0.18 | 0.07 | -0.49 | 2.328 | 0.635 | 30.24 | 18.9 |
| 4.8 | 4.58 | 5.05 | 4.91 | 0.16 | 0.25 | 0.14 | 3.65 | 2.98 | 2.64 | -0.15 | 0.18 | -0.53 | 2.302 | 0.671 | 32.66 | 19.0 |
| 4.9 | 4.29 | 4.98 | 4.72 | 0.14 | 0.14 | 0.33 | 3.60 | 3.07 | 2.72 | -0.01 | 0.21 | -0.35 | 2.267 | 0.691 | 34.31 | 18.8 |
| 5.0 | 4.20 | 4.96 | 4.54 | 0.03 | 0.04 | 0.26 | 3.34 | 3.19 | 2.78 | 0.01 | 0.16 | -0.11 | 2.246 | 0.691 | 35.02 | 18.5 |
| 5.1 | 4.44 | 4.88 | 4.34 | 0.01 | 0.02 | 0.14 | 3.32 | 3.36 | 2.72 | -0.07 | 0.05 | -0.11 | 2.245 | 0.698 | 36.08 | 18.5 |
| 5.2 | 4.46 | 4.75 | 4.25 | 0.05 | 0.13 | 0.16 | 3.66 | 3.50 | 2.57 | -0.12 | 0.01 | -0.09 | 2.239 | 0.725 | 38.19 | 18.7 |
| 5.3 | 4.16 | 4.69 | 4.32 | 0.14 | 0.17 | 0.11 | 3.91 | 3.61 | 2.45 | -0.11 | 0.13 | -0.03 | 2.225 | 0.747 | 40.13 | 18.8 |
| 5.4 | 3.80 | 4.58 | 4.42 | 0.16 | 0.07 | 0.05 | 3.90 | 3.97 | 2.49 | -0.02 | 0.21 | -0.03 | 2.208 | 0.782 | 42.78 | 19.1 |
| 5.5 | 3.50 | 3.99 | 4.41 | 0.11 | -0.05 | 0.04 | 3.75 | 4.21 | 2.51 | 0.06 | 0.15 | -0.03 | 2.151 | 0.811 | 45.20 | 19.0 |
| 5.6 | 3.41 | 3.55 | 4.53 | -0.02 | -0.04 | 0.03 | 3.45 | 3.87 | 2.53 | 0.03 | 0.05 | 0.03 | 2.106 | 0.780 | 44.26 | 18.2 |
| 5.7 | 3.47 | 3.48 | 4.55 | -0.01 | 0.01 | -0.10 | 3.35 | 3.66 | 2.70 | -0.09 | 0.04 | 0.10 | 2.104 | 0.769 | 44.42 | 18.0 |
| 5.8 | 3.45 | 3.38 | 4.51 | 0.12 | 0.03 | -0.29 | 3.23 | 3.51 | 2.77 | -0.10 | 0.06 | 0.02 | 2.087 | 0.759 | 44.64 | 17.6 |
| 5.9 | 3.60 | 3.36 | 4.54 | 0.11 | 0.01 | -0.36 | 3.15 | 3.42 | 2.83 | 0.04 | 0.10 | -0.22 | 2.096 | 0.748 | 44.73 | 17.5 |
| 6.0 | 3.74 | 3.21 | 4.55 | -0.01 | -0.06 | -0.22 | 3.22 | 3.37 | 2.99 | 0.00 | 0.09 | -0.40 | 2.101 | 0.759 | 46.19 | 17.6 |
| 6.1 | 3.84 | 3.15 | 4.47 | 0.03 | -0.07 | -0.04 | 3.44 | 3.11 | 3.13 | -0.07 | 0.02 | -0.41 | 2.100 | 0.768 | 47.51 | 17.7 |
| 6.2 | 3.70 | 3.27 | 4.43 | 0.02 | -0.01 | 0.01 | 3.73 | 2.97 | 3.19 | -0.03 | 0.00 | -0.34 | 2.101 | 0.785 | 49.35 | 17.9 |
| 6.3 | 3.38 | 3.37 | 4.43 | -0.06 | 0.01 | 0.02 | 3.85 | 3.01 | 3.35 | -0.11 | 0.06 | -0.36 | 2.094 | 0.812 | 51.86 | 18.2 |
| 6.4 | 3.15 | 3.33 | 4.37 | 0.00 | -0.07 | 0.09 | 3.81 | 3.04 | 3.63 | -0.28 | 0.13 | -0.36 | 2.079 | 0.840 | 54.51 | 18.4 |
| 6.5 | 2.87 | 3.26 | 3.97 | 0.25 | -0.21 | 0.17 | 3.80 | 2.99 | 3.88 | -0.35 | 0.03 | -0.33 | 2.033 | 0.876 | 57.69 | 18.6 |
| 6.6 | 2.59 | 3.28 | 3.64 | 0.40 | -0.13 | 0.19 | 3.53 | 2.88 | 3.77 | -0.15 | -0.15 | -0.26 | 1.977 | 0.859 | 57.43 | 17.8 |
| 6.7 | 2.59 | 3.33 | 3.40 | 0.38 | -0.01 | 0.21 | 3.24 | 2.87 | 3.68 | -0.02 | -0.10 | -0.23 | 1.951 | 0.836 | 56.80 | 17.2 |
| 6.8 | 2.64 | 3.34 | 3.23 | 0.38 | 0.02 | 0.25 | 3.14 | 2.86 | 3.50 | 0.06 | -0.10 | -0.16 | 1.934 | 0.818 | 56.40 | 16.8 |
| 6.9 | 2.52 | 3.34 | 3.11 | 0.34 | 0.04 | 0.24 | 2.99 | 2.79 | 3.27 | 0.17 | -0.02 | -0.07 | 1.902 | 0.793 | 55.42 | 16.0 |
| 7.0 | 2.59 | 3.47 | 3.20 | 0.27 | 0.01 | 0.17 | 2.71 | 2.69 | 3.03 | 0.22 | -0.02 | 0.02 | 1.905 | 0.738 | 52.36 | 15.2 |
| 7.1 | 2.70 | 3.63 | 3.37 | 0.19 | 0.01 | 0.04 | 2.52 | 2.73 | 3.01 | 0.25 | -0.03 | 0.05 | 1.934 | 0.712 | 51.22 | 15.1 |
| 7.2 | 2.94 | 3.77 | 3.31 | 0.16 | 0.03 | -0.06 | 2.34 | 2.88 | 3.08 | 0.22 | -0.01 | -0.07 | 1.959 | 0.706 | 51.51 | 15.3 |
| 7.3 | 3.18 | 3.72 | 3.24 | 0.13 | 0.04 | -0.02 | 2.31 | 3.04 | 2.92 | 0.25 | 0.02 | -0.15 | 1.967 | 0.701 | 51.84 | 15.3 |
| 7.4 | 3.45 | 3.68 | 3.39 | 0.07 | 0.00 | 0.03 | 2.30 | 3.05 | 2.70 | 0.27 | 0.09 | -0.14 | 1.990 | 0.674 | 50.54 | 15.3 |
| 7.5 | 3.71 | 3.70 | 3.71 | 0.01 | -0.10 | -0.03 | 2.40 | 3.05 | 2.74 | 0.20 | 0.09 | -0.14 | 2.038 | 0.669 | 50.88 | 15.8 |
| 7.6 | 3.99 | 3.88 | 3.82 | 0.10 | -0.17 | -0.02 | 2.57 | 3.02 | 2.89 | 0.15 | 0.02 | -0.20 | 2.087 | 0.677 | 52.18 | 16.4 |
| 7.7 | 4.20 | 4.07 | 3.94 | 0.15 | -0.16 | -0.01 | 2.93 | 3.31 | 3.02 | 0.25 | -0.07 | -0.23 | 2.142 | 0.720 | 56.22 | 17.5 |
| 7.8 | 4.14 | 4.05 | 4.00 | 0.10 | -0.14 | 0.01 | 3.29 | 3.54 | 3.17 | 0.37 | -0.10 | -0.27 | 2.158 | 0.772 | 61.05 | 18.3 |
| 7.9 | 4.11 | 4.03 | 4.10 | -0.04 | -0.14 | 0.05 | 3.49 | 3.90 | 3.37 | 0.44 | -0.12 | -0.33 | 2.181 | 0.822 | 65.80 | 19.2 |
| 8.0 | 4.08 | 3.66 | 4.08 | -0.20 | -0.16 | 0.14 | 3.77 | 4.14 | 3.67 | 0.39 | -0.15 | -0.32 | 2.174 | 0.887 | 71.95 | 20.0 |
| 8.1 | 3.95 | 3.48 | 3.93 | -0.26 | -0.16 | 0.17 | 4.11 | 4.03 | 3.86 | 0.27 | -0.29 | -0.32 | 2.156 | 0.928 | 76.18 | 20.4 |
| 8.2 | 3.61 | 3.46 | 3.86 | -0.26 | 0.01 | 0.24 | 4.35 | 4.14 | 3.98 | 0.21 | -0.36 | -0.29 | 2.141 | 0.970 | 80.64 | 20.8 |
| 8.3 | 3.28 | 3.32 | 3.75 | -0.29 | 0.10 | 0.22 | 4.40 | 4.24 | 4.28 | 0.19 | -0.29 | -0.24 | 2.117 | 1.017 | 85.55 | 21.3 |
| 8.4 | 3.03 | 3.12 | 3.36 | -0.32 | 0.15 | 0.25 | 4.27 | 4.30 | 4.41 | 0.08 | -0.28 | -0.31 | 2.066 | 1.048 | 89.18 | 21.4 |
| 8.5 | 2.98 | 3.00 | 3.17 | -0.25 | 0.22 | 0.39 | 4.22 | 4.27 | 4.31 | 0.05 | -0.23 | -0.29 | 2.037 | 1.048 | 90.26 | 21.2 |
| 8.6 | 2.87 | 2.90 | 3.01 | -0.32 | 0.30 | 0.46 | 4.22 | 4.27 | 4.31 | 0.05 | -0.13 | -0.15 | 2.012 | 1.059 | 92.35 | 21.2 |
| 8.7 | 2.81 | 2.87 | 2.90 | -0.31 | 0.22 | 0.40 | 4.16 | 4.31 | 4.17 | -0.07 | 0.02 | -0.05 | 1.994 | 1.057 | 93.16 | 21.0 |
| 8.8 | 2.80 | 2.73 | 2.93 | -0.26 | 0.10 | 0.41 | 4.17 | 4.40 | 4.16 | -0.13 | 0.03 | -0.04 | 1.989 | 1.066 | 95.10 | 21.1 |
| 8.9 | 2.77 | 2.53 | 2.94 | -0.19 | 0.07 | 0.41 | 4.22 | 4.40 | 4.21 | -0.15 | -0.05 | 0.06 | 1.978 | 1.080 | 97.46 | 21.2 |
| 9.0 | 2.76 | 2.47 | 2.88 | -0.16 | 0.09 | 0.33 | 4.29 | 4.26 | 4.41 | -0.16 | -0.06 | 0.15 | 1.975 | 1.094 | 99.78 | 21.4 |
| 9.1 | 2.61 | 2.47 | 2.54 | -0.12 | 0.09 | 0.23 | 4.48 | 4.38 | 4.47 | -0.16 | -0.12 | 0.14 | 1.957 | 1.135 | 104.69 | 22.0 |
| 9.2 | 2.40 | 2.25 | 2.44 | -0.09 | 0.19 | 0.21 | 4.41 | 4.41 | 4.27 | -0.20 | -0.11 | 0.12 | 1.914 | 1.140 | 106.32 | 21.8 |
| 9.3 | 2.35 | 2.14 | 2.39 | 0.03 | 0.21 | 0.21 | 4.39 | 4.30 | 4.26 | -0.19 | -0.02 | 0.12 | 1.895 | 1.139 | 107.38 | 21.7 |
| 9.4 | 2.29 | 2.12 | 2.33 | 0.04 | 0.16 | 0.18 | 4.38 | 4.28 | 4.17 | -0.04 | 0.00 | 0.18 | 1.881 | 1.136 | 108.28 | 21.6 |
| 9.5 | 2.25 | 2.04 | 2.38 | -0.08 | 0.15 | 0.07 | 4.44 | 4.25 | 4.13 | -0.07 | 0.01 | 0.19 | 1.876 | 1.139 | 109.67 | 21.6 |
| 9.6 | 2.11 | 2.01 | 2.39 | 0.00 | 0.14 | 0.00 | 4.51 | 4.23 | 4.16 | -0.12 | 0.02 | 0.13 | 1.869 | 1.150 | 111.91 | 21.8 |
| 9.7 | 1.99 | 1.96 | 2.43 | -0.03 | 0.15 | -0.03 | 4.43 | 4.23 | 4.20 | -0.07 | 0.04 | 0.03 | 1.859 | 1.154 | 113.41 | 21.8 |
| 9.8 | 2.04 | 1.93 | 2.42 | -0.01 | 0.09 | 0.03 | 4.45 | 4.25 | 4.35 | -0.14 | 0.06 | 0.00 | 1.867 | 1.164 | 115.66 | 22.0 |
| 9.9 | 1.91 | 1.86 | 2.34 | 0.06 | 0.08 | 0.00 | 4.62 | 4.27 | 4.45 | -0.12 | 0.00 | -0.04 | 1.861 | 1.195 | 119.89 | 22.6 |
| 10.0 | 1.70 | 1.82 | 2.27 | 0.10 | 0.11 | 0.06 | 4.58 | 4.28 | 4.61 | -0.07 | 0.00 | -0.10 | 1.847 | 1.216 | 123.23 | 23.0 |
| 10.1 | 1.69 | 1.77 | 2.04 | 0.07 | 0.11 | 0.10 | 4.55 | 4.32 | 4.74 | 0.00 | 0.01 | -0.06 | 1.834 | 1.237 | 126.58 | 23.3 |
| 10.2 | 1.58 | 1.68 | 1.82 | 0.05 | 0.12 | 0.08 | 4.71 | 4.40 | 4.75 | -0.02 | 0.00 | -0.10 | 1.818 | 1.270 | 131.32 | 23.9 |
| 10.3 | 1.27 | 1.55 | 1.62 | 0.08 | 0.13 | 0.15 | 4.69 | 4.39 | 4.68 | 0.01 | 0.01 | -0.13 | 1.774 | 1.292 | 134.90 | 24.3 |
| 10.4 | 1.16 | 1.50 | 1.53 | 0.05 | 0.16 | 0.21 | 4.53 | 4.40 | 4.59 | 0.07 | 0.02 | -0.09 | 1.748 | 1.289 | 135.82 | 24.1 |
| 10.5 | 1.11 | 1.37 | 1.46 | -0.03 | 0.16 | 0.22 | 4.51 | 4.46 | 4.57 | 0.10 | 0.09 | -0.05 | 1.734 | 1.301 | 138.44 | 24.4 |
| 10.6 | 0.98 | 1.25 | 1.36 | -0.09 | 0.10 | 0.21 | 4.48 | 4.42 | 4.56 | 0.03 | 0.09 | -0.04 | 1.709 | 1.313 | 141.03 | 24.6 |
| 10.7 | 0.87 | 1.16 | 1.25 | -0.04 | 0.11 | 0.24 | 4.42 | 4.45 | 4.52 | -0.03 | 0.04 | -0.05 | 1.687 | 1.323 | 143.49 | 24.8 |
| 10.8 | 0.77 | 0.97 | 1.18 | 0.02 | 0.15 | 0.28 | 4.32 | 4.47 | 4.47 | 0.01 | 0.05 | 0.00 | 1.658 | 1.333 | 145.87 | 25.1 |
| 10.9 | 0.74 | 0.79 | 1.12 | -0.04 | 0.18 | 0.27 | 4.24 | 4.32 | 4.44 | 0.07 | 0.12 | 0.02 | 1.629 | 1.330 | 146.92 | 25.0 |
| 11.0 | 0.68 | 0.84 | 1.08 | -0.10 | 0.12 | 0.31 | 4.16 | 4.19 | 4.42 | 0.01 | 0.18 | 0.05 | 1.615 | 1.318 | 146.97 | 24.8 |
| 11.1 | 0.75 | 0.82 | 1.03 | -0.05 | 0.08 | 0.34 | 4.11 | 4.31 | 4.44 | -0.02 | 0.18 | 0.12 | 1.618 | 1.324 | 148.98 | 24.9 |
| 11.2 | 0.73 | 0.60 | 0.95 | -0.07 | 0.05 | 0.30 | 4.24 | 4.31 | 4.46 | 0.01 | 0.21 | 0.21 | 1.606 | 1.350 | 153.22 | 25.5 |
| 11.3 | 0.57 | 0.46 | 0.84 | -0.08 | -0.05 | 0.25 | 4.27 | 4.17 | 4.50 | -0.04 | 0.19 | 0.25 | 1.578 | 1.366 | 156.48 | 25.9 |
| 11.5 | 0.22 | 0.38 | 0.68 | -0.09 | -0.02 | 0.08 | 4.23 | 4.01 | 4.38 | 0.02 | 0.07 | 0.27 | 1.526 | 1.379 | 160.76 | 26.3 |
| 12.0 | 0.08 | 0.13 | -0.01 | -0.02 | 0.05 | 0.02 | 3.82 | 3.98 | 4.37 | -0.13 | 0.07 | 0.23 | 1.436 | 1.411 | 171.66 | 27.5 |
| 12.5 | -0.32 | -0.25 | -0.45 | 0.04 | -0.03 | -0.11 | 3.60 | 3.70 | 3.89 | -0.12 | 0.13 | 0.20 | 1.305 | 1.430 | 181.19 | 29.0 |
| 13.0 | -0.64 | -0.56 | -0.90 | 0.09 | -0.07 | -0.11 | 3.38 | 3.34 | 3.55 | -0.09 | 0.06 | 0.13 | 1.181 | 1.448 | 190.78 | 31.0 |
| 13.5 | -0.80 | -0.91 | -1.03 | 0.08 | -0.08 | -0.12 | 3.10 | 3.01 | 2.99 | -0.05 | 0.00 | 0.04 | 1.061 | 1.428 | 195.43 | 32.5 |
| 14.0 | -1.10 | -0.93 | -1.13 | 0.08 | -0.01 | -0.05 | 2.53 | 2.50 | 2.56 | 0.01 | -0.03 | -0.04 | 0.918 | 1.377 | 195.44 | 34.1 |
| 14.5 | -1.14 | -1.01 | -1.09 | 0.05 | -0.07 | -0.05 | 2.10 | 2.18 | 2.03 | 0.06 | -0.05 | 0.02 | 0.801 | 1.313 | 192.93 | 35.5 |
| 15.0 | -1.00 | -0.99 | -1.07 | 0.00 | 0.02 | -0.06 | 1.68 | 1.83 | 1.86 | 0.05 | -0.01 | -0.06 | 0.720 | 1.241 | 188.60 | 36.0 |
| 15.5 | -0.84 | -0.88 | -0.96 | 0.00 | -0.01 | 0.01 | 1.50 | 1.47 | 1.48 | 0.03 | 0.02 | -0.06 | 0.647 | 1.146 | 180.02 | 35.7 |
| 16.0 | -0.81 | -0.75 | -0.83 | 0.01 | -0.03 | 0.06 | 1.29 | 1.27 | 1.26 | -0.02 | 0.01 | -0.04 | 0.593 | 1.072 | 173.80 | 35.6 |
| 16.5 | -0.68 | -0.67 | -0.65 | 0.00 | 0.02 | 0.08 | 1.11 | 1.13 | 1.03 | -0.01 | -0.03 | 0.02 | 0.552 | 0.986 | 164.92 | 34.7 |
| 17.0 | -0.59 | -0.48 | -0.52 | 0.03 | 0.03 | 0.03 | 0.93 | 0.96 | 0.96 | 0.00 | -0.01 | 0.04 | 0.528 | 0.898 | 154.71 | 32.8 |
| 17.5 | -0.40 | -0.45 | -0.40 | -0.02 | 0.01 | 0.01 | 0.84 | 0.91 | 0.85 | 0.02 | 0.01 | 0.04 | 0.522 | 0.831 | 147.39 | 30.6 |
| 18.0 | -0.37 | -0.35 | -0.31 | 0.01 | -0.02 | 0.01 | 0.78 | 0.79 | 0.78 | 0.00 | 0.00 | 0.04 | 0.507 | 0.775 | 141.31 | 29.4 |
| 18.5 | -0.27 | -0.24 | -0.24 | 0.01 | 0.00 | 0.00 | 0.70 | 0.73 | 0.75 | 0.00 | -0.02 | 0.02 | 0.508 | 0.715 | 134.06 | 27.1 |
| 19.0 | -0.19 | -0.18 | -0.20 | 0.01 | 0.00 | 0.01 | 0.64 | 0.70 | 0.73 | 0.00 | 0.00 | 0.04 | 0.513 | 0.673 | 129.53 | 25.2 |
| 19.5 | -0.15 | -0.16 | -0.20 | 0.00 | 0.01 | -0.02 | 0.62 | 0.67 | 0.65 | 0.01 | -0.01 | 0.04 | 0.501 | 0.648 | 128.14 | 25.1 |
| 20.0 | -0.15 | -0.12 | -0.16 | 0.00 | 0.00 | -0.02 | 0.56 | 0.58 | 0.59 | 0.00 | -0.01 | 0.01 | 0.477 | 0.608 | 123.22 | 25.2 |
| 20.5 | -0.09 | -0.10 | -0.10 | 0.00 | 0.01 | -0.01 | 0.50 | 0.55 | 0.51 | 0.02 | 0.01 | 0.00 | 0.465 | 0.559 | 116.15 | 24.4 |
| 21.0 | -0.04 | -0.05 | -0.05 | 0.01 | 0.00 | -0.01 | 0.45 | 0.46 | 0.45 | 0.01 | -0.01 | -0.01 | 0.454 | 0.501 | 106.73 | 23.3 |
| 21.5 | 0.01 | 0.00 | 0.01 | -0.01 | 0.01 | 0.00 | 0.43 | 0.44 | 0.42 | 0.01 | -0.01 | -0.01 | 0.468 | 0.459 | 99.95 | 20.9 |
| 22.0 | 0.05 | 0.06 | 0.05 | 0.00 | 0.00 | 0.01 | 0.37 | 0.38 | 0.37 | 0.01 | -0.01 | 0.00 | 0.465 | 0.406 | 90.49 | 19.5 |
| 22.5 | 0.10 | 0.10 | 0.11 | 0.00 | 0.00 | 0.00 | 0.36 | 0.37 | 0.37 | 0.01 | 0.00 | 0.00 | 0.491 | 0.372 | 84.75 | 16.8 |
| 23.0 | 0.12 | 0.12 | 0.12 | -0.01 | 0.01 | 0.01 | 0.33 | 0.35 | 0.34 | 0.01 | 0.00 | 0.00 | 0.489 | 0.346 | 80.69 | 16.3 |
| 23.5 | 0.15 | 0.14 | 0.15 | 0.00 | 0.00 | 0.00 | 0.29 | 0.32 | 0.31 | 0.01 | 0.01 | 0.01 | 0.497 | 0.311 | 74.06 | 15.0 |
| 24.0 | 0.19 | 0.17 | 0.18 | -0.01 | 0.00 | 0.00 | 0.27 | 0.28 | 0.28 | 0.00 | 0.00 | 0.01 | 0.507 | 0.277 | 67.28 | 13.6 |
| 24.5 | 0.22 | 0.20 | 0.21 | -0.01 | 0.00 | -0.01 | 0.26 | 0.26 | 0.26 | -0.01 | 0.01 | 0.01 | 0.521 | 0.248 | 61.51 | 12.2 |
| 25.0 | 0.24 | 0.23 | 0.23 | 0.00 | 0.00 | -0.01 | 0.23 | 0.23 | 0.24 | 0.00 | 0.00 | 0.00 | 0.530 | 0.220 | 55.83 | 11.3 |

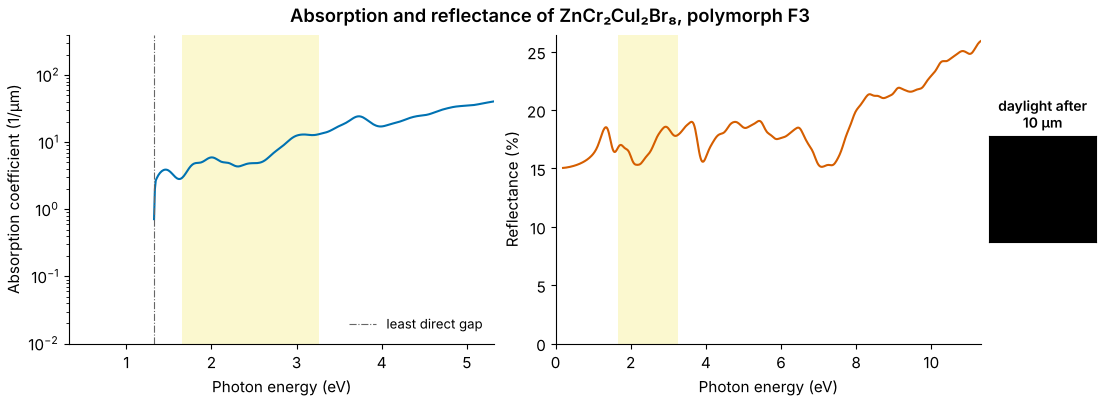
Ordering F3-566 (P1). The absorption coefficient of the mean permittivity (left), and the reflectance face on as a mean over polarisations, smoothed by 0.05 eV (middle), moved up by 1.00 eV to HSE06's gap. Yellow marks the visible range. The square is the colour of daylight after 10 µm of the crystal, with no loss to reflection.

Daylight that has passed 10 µm of the crystal has the CIELAB coordinates L* 0, a* 0, b* 0, which is black. With no shift it has L* 0, a* 0, b* 0, which is black. Daylight and the eye are the CIE's standards, D65 and the observer of 1931.

These are the most prominent peaks of the mean ε₂ between bands below 11 eV, after smoothing by 0.1 eV. The shares are those of the transitions within 0.25 eV of each, by the shells on which they start and end.

| Energy (eV) | ε₂ | Largest shares |
| --- | --- | --- |
| 1.94 | 1.25 | I p → Cu d 22%, Br p → Cu d 20% and Cu d → Cu d 10% |
| 3.68 | 2.69 | Br p → Cr d 34% and Br p → Br p 13% |
| 6.46 | 3.49 | Br p → Cr d 29% and Cu d → Cr d 13% |

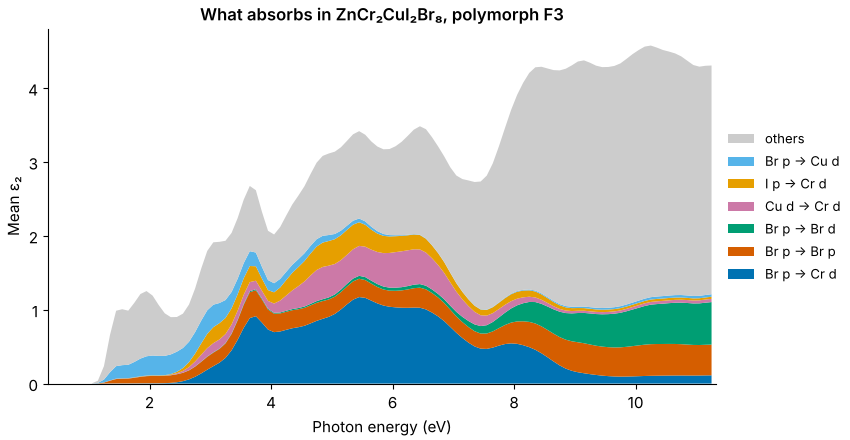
Ordering F3-566 (P1). The mean ε₂, moved up by 1.00 eV to HSE06's gap, smoothed by 0.1 eV and split by the shells on which its transitions start and end. The shares are those at the coarser mesh's points, by the states' weights in the atoms' spheres.

#### Energy loss and films

A fast electron loses energy in proportion to −Im(1/ε), which peaks at a plasmon, where ε₁ passes through zero. A peak at which ε₁ stays far from zero comes from transitions between bands, and the main plasmon can lie above the range shown. Local fields, which are left out, move such peaks, and transitions above 30 eV count here only by their static part. The curve is highest near the end of its range, and isn't reliable there, since local fields can damp such a rise strongly and the calculated bands are running out.

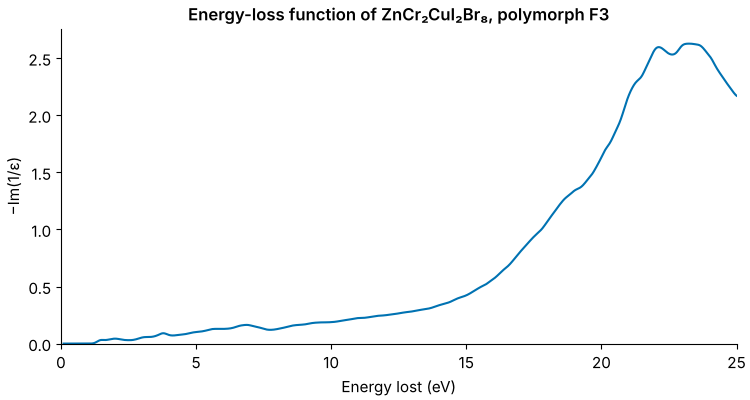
Ordering F3-566 (P1). The loss function of the mean permittivity, as fast electrons would see it at small angles, moved up by 1.00 eV to HSE06's gap, smoothed by 0.1 eV.

| Peak (eV) | −Im(1/ε) | ε₁ there | ε₂ there |
| --- | --- | --- | --- |
| 23.24 | 2.63 | 0.14 | 0.32 |

A free-standing film of thickness d passes the share |(1 − r²) e^(iδ) / (1 − r² e^(2iδ))|² of the light, with r = (√ε − 1)/(√ε + 1) and δ = 2π √ε d/λ. The table gives it in %, for the mean permittivity.

| Wavelength (nm) | 50 nm | 200 nm | 1000 nm |
| --- | --- | --- | --- |
| 193 | 4.9 | 0.0 | 0.0 |
| 248 | 13.5 | 0.1 | 0.0 |
| 355 | 28.6 | 2.2 | 0.0 |
| 405 | 32.2 | 5.1 | 0.0 |
| 486 | 42.9 | 29.7 | 0.5 |
| 589 | 45.8 | 23.3 | 0.4 |
| 656 | 44.9 | 22.8 | 0.4 |
| 1064 | 69.6 | 93.0 | 50.6 |
| 1550 | 84.7 | 55.4 | 99.8 |
| 2500 | 93.6 | 58.6 | 81.2 |

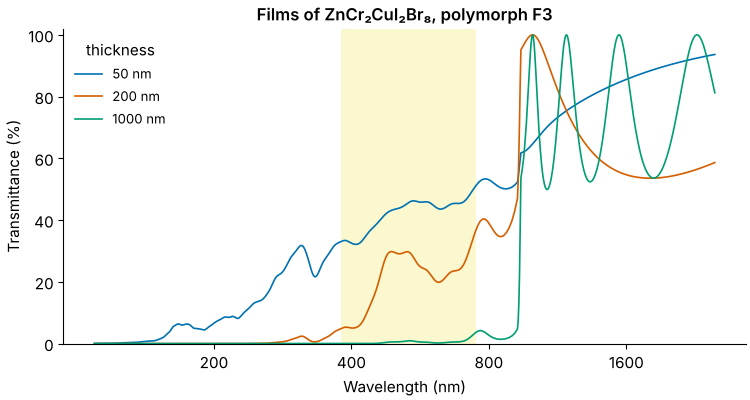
Ordering F3-566 (P1). The transmittance of free-standing films of fine grains, with their interference fringes, moved up by 1.00 eV to HSE06's gap. Yellow marks the visible range.

#### Refractive index

Under the gap the principal indices are the roots of the tensor's eigenvalues, and the birefringence is the greatest less the least. The lattice's part, which lowers the index in the infrared, is left out.

| Wavelength (nm) | Least | Middle | Greatest | Mean | Birefringence |
| --- | --- | --- | --- | --- | --- |
| 1064 | 2.285 | 2.371 | 2.611 | 2.422 | 0.326 |
| 1550 | 2.216 | 2.303 | 2.414 | 2.311 | 0.199 |
| 2500 | 2.192 | 2.278 | 2.371 | 2.281 | 0.179 |
| 5000 | 2.183 | 2.268 | 2.355 | 2.269 | 0.172 |

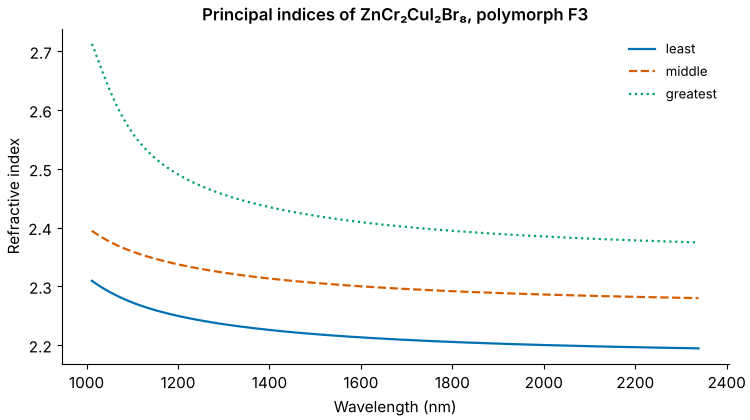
Ordering F3-566 (P1). The three principal refractive indices where the crystal doesn't absorb by direct transitions, moved up by 1.00 eV to HSE06's gap. The lattice's part is left out.

Up to 0.99 eV the mean permittivity fits Sellmeier's form n² = 4.3749 + 0.7614 λ²/(λ² − 0.52091), with λ in µm, and misses by 6.9e-04 as a root mean square. From it come the group index, n − λ dn/dλ, and the dispersion of the group velocity, λ³/(2πc²) d²n/dλ². The lattice's part, which turns the dispersion negative in the infrared, is left out.

| Wavelength (nm) | Index | Group index | Dispersion (fs²/mm) |
| --- | --- | --- | --- |
| 1550 | 2.312 | 2.429 | 1296 |
| 2500 | 2.282 | 2.315 | 491 |

#### As a solar absorber

A film of thickness d with a mirror behind it absorbs the share 1 − exp(−2αd) of each energy in the standard spectrum AM1.5G (ASTM G173, 1000 W/m²), which gives its short-circuit current J. Its dark current is taken as the emission of a perfect absorber with its gap of 1.2986 eV, without spin–orbit coupling, at 300 K: J₀ = 2πq (kT)³ (x² + 2x + 2) exp(−x)/(h³c²) = 1.10e-16 mA/cm², with q the electron's charge and x the gap over kT. So a weak edge lowers the current, and isn't allowed to raise the open-circuit voltage, V = kT ln(J/J₀ + 1)/q. The efficiency is the greatest power on the diode's curve, J × V × the fill factor, over the sunlight's. All the sunlight above the gap would give 35.9 mA/cm² and 33.1%, which is Shockley and Queisser's limit. Defects, reflection and transport are left out.

| Thickness (nm) | J (mA/cm²) | Share of the light above the gap (%) | V (V) | Fill factor | Efficiency (%) |
| --- | --- | --- | --- | --- | --- |
| 50 | 13.53 | 38 | 1.017 | 0.884 | 12.2 |
| 100 | 21.32 | 59 | 1.029 | 0.885 | 19.4 |
| 200 | 29.18 | 81 | 1.037 | 0.885 | 26.8 |
| 500 | 34.63 | 97 | 1.042 | 0.886 | 31.9 |
| 1000 | 35.28 | 98 | 1.042 | 0.886 | 32.6 |
| 2000 | 35.32 | 99 | 1.042 | 0.886 | 32.6 |
| 5000 | 35.32 | 99 | 1.042 | 0.886 | 32.6 |

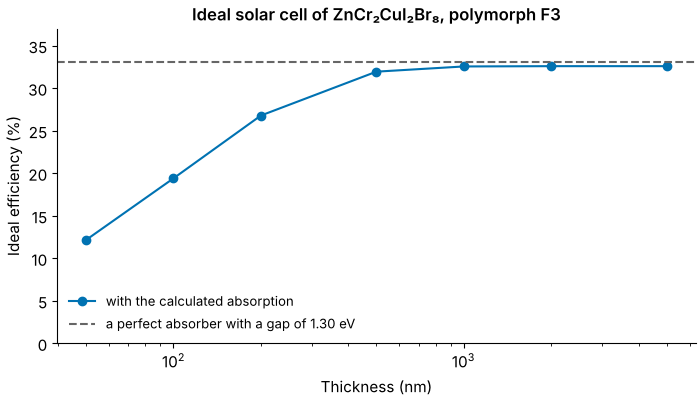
Ordering F3-566 (P1). An ideal solar cell's efficiency against the film's thickness, with two passes of the light and a perfect absorber's dark current.

#### Error bars

Each value was found again from the coarser mesh's spectrum, and with the gap raised by its own error bar. Its error bar is the root of the sum of the two changes' squares. That covers the sampling of the Brillouin zone alone. The last column has each value with r²SCAN+rVV10+U's own gap, and so shows how much it hangs on the functional. Neither covers excitons, local fields or the lattice's motion.

|  | Finer mesh | Coarser mesh | Gap raised by its error bar | ± | Shifted by 0.77 eV | With no shift |
| --- | --- | --- | --- | --- | --- | --- |
| Mean electronic permittivity after the shift | 5.135 | 5.190 | 5.128 | 0.056 | 5.342 | 6.541 |
| Least principal permittivity | 4.754 | 4.784 | 4.747 | 0.031 | 4.923 | 5.825 |
| Greatest principal permittivity | 5.525 | 5.631 | 5.516 | 0.107 | 5.780 | 7.446 |
| Mean index at 1064 nm | 2.4222 | 2.4833 | 2.4147 | 0.0616 | – | – |
| Birefringence at 1064 nm without local fields | 0.3260 | 0.5037 | 0.3158 | 0.1781 | – | – |
| Energy at which absorption first reaches 1 per µm (eV) | 1.328 | 1.326 | 1.335 | 0.008 | 1.096 | 0.410 |
| Absorption 0.5 eV above the least direct gap (1/µm) | 4.91 | 5.02 | 4.93 | 0.11 | 4.25 | 2.11 |
| Absorption 1 eV above the least direct gap (1/µm) | 4.37 | 3.77 | 4.40 | 0.60 | 3.91 | 2.39 |
| Ideal solar efficiency of a 500 nm film (%) | 31.94 | 31.59 | 32.10 | 0.39 | 30.75 | – |
| Ideal solar efficiency of a 2 µm film (%) | 32.59 | 32.59 | 32.71 | 0.12 | 31.67 | – |
| Solar limit of a perfect absorber with the same gap (%) | 33.10 | 33.10 | 33.24 | 0.14 | 32.14 | – |
| Reflectance at 589 nm (%) | 15.28 | 14.78 | 15.28 | 0.50 | 15.93 | 18.80 |

The error bar of HSE06's gaps is the 0.0095 eV between its two meshes, and covers the mesh alone.

### Means over the orderings

The weights are scaled to add to one: 0.504, 0.335 and 0.161. The spread is the weighted standard deviation, and the error bar is the weighted mean of the orderings' own.

|  | F3-15 (P1) | F3-262 (P1) | F3-566 (P1) | Weighted mean | Spread |
| --- | --- | --- | --- | --- | --- |
| Gap in r²SCAN+rVV10+U (eV) | 0.42 | 0.41 | 0.30 | 0.39 | 0.04 |
| Least direct gap in r²SCAN+rVV10+U (eV) | 0.52 | 0.54 | 0.33 | 0.50 | 0.08 |
| Gap in HSE06 (eV) | 1.25 | 1.32 | 1.30 | 1.28 ± 0.01 | 0.03 |
| Least direct gap after the shift (eV) | 1.36 | 1.45 | 1.33 | 1.38 ± 0.01 | 0.05 |
| Change of the gap by spin–orbit coupling (eV) | -0.30 | 0.04 | 0.10 | -0.12 | 0.18 |
| Gap in HSE06 with r²SCAN+U's spin–orbit change (eV) | 0.95 | 1.36 | 1.40 | 1.16 ± 0.01 | 0.21 |
| Mean electronic permittivity after the shift | 5.11 | 5.05 | 5.14 | 5.09 ± 0.02 | 0.03 |
| Most that the missing bands could add to it, by the sum rule | 0.19 | 0.19 | 0.19 | 0.19 | 0.00 |
| Least principal permittivity | 4.71 | 4.63 | 4.75 | 4.69 ± 0.03 | 0.05 |
| Greatest principal permittivity | 5.49 | 5.38 | 5.53 | 5.46 ± 0.03 | 0.06 |
| Mean permittivity with no shift | 6.01 | 6.00 | 6.54 | 6.09 | 0.20 |
| Mean index at 1064 nm | 2.361 | 2.331 | 2.422 | 2.361 ± 0.013 | 0.030 |
| Birefringence at 1064 nm without local fields | 0.236 | 0.209 | 0.326 | 0.241 ± 0.043 | 0.039 |
| Energy at which absorption first reaches 1 per µm (eV) | 1.38 | 1.47 | 1.33 | 1.40 ± 0.01 | 0.05 |
| Absorption 0.5 eV above the least direct gap (1/µm) | 3.0 | 3.4 | 4.9 | 3.4 ± 0.3 | 0.7 |
| Absorption 1 eV above the least direct gap (1/µm) | 5.1 | 6.3 | 4.4 | 5.4 ± 0.4 | 0.7 |
| Ideal solar efficiency of a 500 nm film (%) | 28.3 | 27.2 | 31.9 | 28.5 ± 0.2 | 1.6 |
| Ideal solar efficiency of a 2 µm film (%) | 30.1 | 28.8 | 32.6 | 30.1 ± 0.1 | 1.2 |
| Solar limit of a perfect absorber with the same gap (%) | 33.0 | 33.4 | 33.1 | 33.2 ± 0.1 | 0.1 |
| Reflectance at 589 nm (%) | 17.6 | 16.3 | 15.3 | 16.8 ± 0.5 | 0.9 |

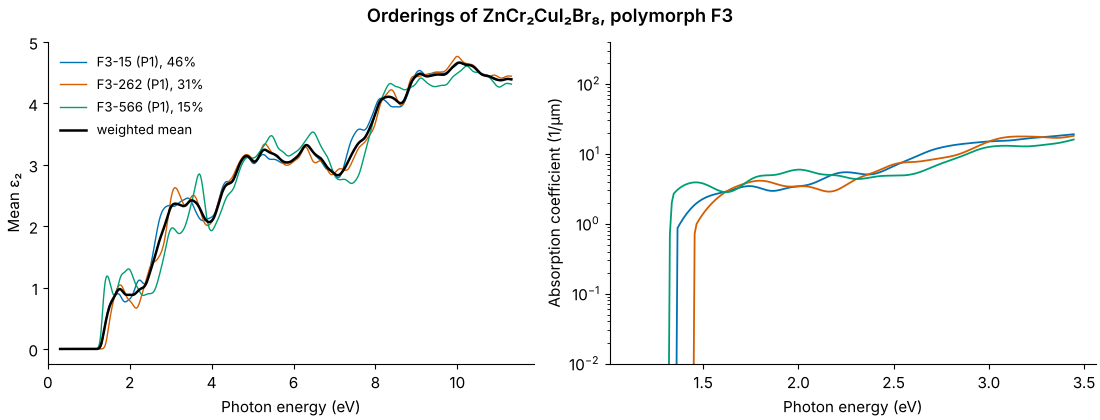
The mean ε₂ of each ordering, with the weight that it stands for at 300 K, and their weighted mean, smoothed by 0.05 eV (left), and each one's absorption near its edge (right). Any shift is each ordering's own.

### Limits

The least gap is 0.11 eV under the least direct one, and absorption between the two, which needs a phonon, a turned spin or both, is left out.

The shift rests on HSE06. Another hybrid can give another gap, which the error bars don't cover.

Local fields differ between the axes, so they can change the birefringence by far more than its error bar here. A self-consistent response to a field includes them, and this spectrum doesn't.

Gaussians at a few k-points give the absorption just above the edge as separate bumps, and what they spill under the least direct gap is cut from ε₂ but kept in ε₁. So the onset and any thin film's efficiency are rough.

Transitions within an open shell (d–d or f–f), which are weak but can set a crystal's colour, aren't described by independent electrons. Nor are the multiplets and the pull of a hole left in such a shell, so an edge that starts on one is rough.

```

mean index at 1064 nm: 2.368, not 2.361 (0.3% more)
local fields are still left out, and the other values, tables and pictures keep the first bands
wall time: 2181 s on 16 CPU cores (AMD EPYC)
```

Not in the ±: the run with spin–orbit coupling ended with another net spin moment than the run without it (18.9 μB against 21.0 in F3-15; 18.9 μB against 21.0 in F3-262; 18.3 μB against 21.0 in F3-566), so the gap's change includes a change of the spins, and is unreliable.

Further known sources of error: the limited number of empty bands.

